# Simulated properties of La2Cr5O18, polymorph S2 (part 1 of 2)

The nominal charges in La2Cr5O18 are La +3, Cr +6 and O -2. A structure search gave the polymorphs and their orderings their names. “The learned potential” is the interatomic potential of that search. PET-MAD and PET-OMat are open learned potentials, and are named wherever they're used. Our DFT code, like VASP, is a plane-wave DFT code. These logs supplement a report on the compound, whose other calculations supply the inputs that aren't derived here.

S2, an ordered state, as relaxed in r²SCAN+rVV10 with no U, in fractional coordinates:
Cm; a 12.793, b 12.456, c 5.123, α 90.0, β 112.4, γ 90.0
La 4b 0.883 0.695 0.175
Cr 4b 0.212 0.627 0.529
Cr 4b 0.052 0.871 0.832
Cr 2a 0.827 0.500 0.556
O 4b 0.078 0.371 0.474
O 4b 0.683 0.638 0.886
O 4b 0.880 0.613 0.727
O 4b 0.286 0.349 0.857
O 4b 0.975 0.159 0.510
O 2a 0.694 0.500 0.460
O 4b 0.240 0.286 0.336
O 4b 0.023 0.790 0.039
O 2a 0.246 0.500 0.440
O 2a 0.516 0.500 0.897
O 2a 0.858 0.500 0.265
La has 8 O at 2.46–2.53 Å; Cr has 4 O at 1.58–1.75 Å.
By those neighbours, the La polyhedra share corners with one another and form isolated groups; the Cr polyhedra share corners with one another and form isolated groups. All the bonds between cations and anions together form a three-dimensional network.

A calculation below may use another cell or other axes, or relax the structure again.

## Elastic constants of La2Cr5O18, polymorph S2

The elastic tensor says how hard the crystal is to deform in each way, and so whether it is mechanically stable, how stiff a polycrystal or a film of it would be, and how fast sound travels in it. It is found here by straining the cell a little, relaxing the atoms and reading the stress.

### The set-up

The calculations are in VASP, with the projector augmented-wave method, plane waves up to 600 eV and r²SCAN+rVV10. The cell has 25 atoms, and its k-mesh is 4×2×2, centred on Γ. There is no spin polarisation or spin–orbit coupling. Every distorted cell keeps that mesh and the same Fourier grids, of which the finer is 80×128×128, so that the errors of the grids cancel between cells. VASP calculates one fixed geometry at a time, which is called a point, and a quasi-Newton optimiser outside it moves the atoms between points, with a first guess at the curvatures that it corrects as it goes. The first point of a run starts from rough orbitals in PBE.

These settings move the minimum a little, so the cell was relaxed again, from where an earlier relaxation had ended, and then the atoms alone. The points' volumes were 377.46, 369.95, 377.53, 377.25, 377.25, 377.25, 377.25, 377.25, 377.25, 377.25, 377.25, 377.25, 377.25, 377.25 and 377.25 Å³. The second is a deliberate change, which tests the stress against the energy. A soft crystal's stress depends strongly on where its atoms sit, so the limit on forces is 3 meV/Å, or 6 after eight points. A relaxation that never meets its limits ends by calculating its best geometry again. VASP's input for the last of these points was:

```
ENCUT = 600
PREC = Normal
LASPH = True
GGA_COMPAT = False
LMAXMIX = 6
LREAL = False
ISIF = 2
ALGO = Normal
EDIFF = 1.25e-06
NELM = 100
NELMIN = 14
NBANDS = 123
ISMEAR = 0
SIGMA = 0.03
NGXF = 80
NGYF = 128
NGZF = 128
NGX = 32
NGY = 60
NGZ = 60
AMIX = 0.4
AMIX_MAG = 0.6
BMIX_MAG = 0.3
AMIN = 0.1
METAGGA = R2SCAN
LUSE_VDW = True
IVDW_NL = 2
BPARAM = 11.95
CPARAM = 0.0093
```

At the first point the electrons settled in these cycles, whose columns are the step, the energy in eV, its change, the change of the band energy, the number of evaluations, and the residuals of the orbitals and of the density:

```
DAV:   1    -0.302097145241E+03   -0.30210E+03   -0.76697E+00  4056   0.501E+01    0.839E+00
DAV:   2    -0.303400048454E+03   -0.13029E+01   -0.66237E+00  3528   0.714E+01    0.147E+01
DAV:   3    -0.301237133695E+03    0.21629E+01   -0.22092E+00  3168   0.551E+01    0.394E+00
DAV:   4    -0.301343669981E+03   -0.10654E+00   -0.14216E+00  4432   0.136E+01    0.424E+00
DAV:   5    -0.301396487162E+03   -0.52817E-01   -0.31491E-01  4464   0.613E+00    0.523E+00
DAV:   6    -0.301312611949E+03    0.83875E-01   -0.11430E-01  3816   0.684E+00    0.204E+00
DAV:   7    -0.301305550993E+03    0.70610E-02   -0.12087E-01  4464   0.312E+00    0.796E-01
DAV:   8    -0.301306894467E+03   -0.13435E-02   -0.24517E-02  4448   0.228E+00    0.553E-01
DAV:   9    -0.301307668621E+03   -0.77415E-03   -0.70628E-03  4464   0.972E-01    0.510E-01
DAV:  10    -0.301308471034E+03   -0.80241E-03   -0.22734E-03  4424   0.734E-01    0.546E-01
DAV:  11    -0.301310998368E+03   -0.25273E-02   -0.29164E-03  4232   0.747E-01    0.102E+00
DAV:  12    -0.301315570383E+03   -0.45720E-02   -0.12498E-02  4384   0.129E+00    0.243E+00
DAV:  13    -0.301310355933E+03    0.52144E-02   -0.64318E-03  4240   0.132E+00    0.191E+00
DAV:  14    -0.301310207936E+03    0.14800E-03   -0.19371E-03  4464   0.433E-01    0.179E+00
DAV:  15    -0.301310916802E+03   -0.70887E-03   -0.82144E-04  4376   0.335E-01    0.194E+00
DAV:  16    -0.301309420869E+03    0.14959E-02   -0.63697E-04  4256   0.429E-01    0.171E+00
DAV:  17    -0.301306532905E+03    0.28880E-02   -0.80088E-03  4272   0.112E+00    0.977E-01
DAV:  18    -0.301306682118E+03   -0.14921E-03   -0.35980E-03  4344   0.795E-01    0.920E-01
DAV:  19    -0.301306595920E+03    0.86198E-04   -0.76701E-04  4032   0.309E-01    0.845E-01
DAV:  20    -0.301306654264E+03   -0.58344E-04   -0.41577E-04  4024   0.246E-01    0.781E-01
DAV:  21    -0.301306630179E+03    0.24085E-04   -0.11467E-04  3880   0.139E-01    0.783E-01
DAV:  22    -0.301306634757E+03   -0.45780E-05   -0.39163E-05  3344   0.685E-02    0.780E-01
DAV:  23    -0.301306543126E+03    0.91631E-04   -0.36371E-05  3384   0.826E-02    0.753E-01
DAV:  24    -0.301306047070E+03    0.49606E-03   -0.17695E-03  4384   0.472E-01    0.402E-01
DAV:  25    -0.301305938342E+03    0.10873E-03   -0.90761E-04  4384   0.409E-01    0.120E-01
DAV:  26    -0.301305951714E+03   -0.13372E-04   -0.63376E-04  4296   0.260E-01    0.456E-02
DAV:  27    -0.301305996289E+03   -0.44574E-04   -0.22375E-04  4216   0.175E-01    0.696E-02
DAV:  28    -0.301306010457E+03   -0.14168E-04   -0.62623E-05  3864   0.101E-01    0.714E-02
DAV:  29    -0.301305978725E+03    0.31732E-04   -0.38146E-05  3432   0.100E-01    0.472E-02
DAV:  30    -0.301305959756E+03    0.18969E-04   -0.59245E-05  3792   0.901E-02    0.452E-02
DAV:  31    -0.301305961085E+03   -0.13291E-05   -0.32766E-05  3768   0.740E-02    0.559E-02
DAV:  32    -0.301305962386E+03   -0.13015E-05   -0.30136E-06  2056   0.376E-02    0.519E-02
DAV:  33    -0.301305965017E+03   -0.26310E-05   -0.39529E-06  2104   0.426E-02    0.250E-02
DAV:  34    -0.301305964931E+03    0.85704E-07   -0.10443E-05  2792   0.324E-02
```

For each point the next listing has VASP's last cycle, its energy in eV and its stress, and then the largest force. The stress is in kbar, in the order xx, yy, zz, xy, yz, zx, and is positive in compression. Below, stresses are multiplied by −0.1, to be in GPa and positive in tension, and are put in the order xx, yy, zz, yz, xz, xy.

```
point 1
DAV:  34    -0.301305964931E+03    0.85704E-07   -0.10443E-05  2792   0.324E-02
   1 F= -.30130596E+03 E0= -.30130596E+03  d E =-.753229E-27
  in kB      -4.69109    -4.90820    -4.67860    -0.00000    -0.00000    -0.19656
  largest force 32.9 meV/Å
point 2
DAV:  18    -0.301289493764E+03    0.35224E-06   -0.11397E-05  2660   0.529E-02
   1 F= -.30128949E+03 E0= -.30128949E+03  d E =-.298441E-22
  in kB       0.46114    -0.48737    -1.07853     0.00000    -0.00000    -0.16259
  largest force 46.7 meV/Å
point 3
DAV:  18    -0.301306513290E+03   -0.62825E-06   -0.60644E-06  2348   0.329E-02
   1 F= -.30130651E+03 E0= -.30130651E+03  d E =-.529939E-15
  in kB      -7.47167    -7.23757    -7.56771    -0.00000    -0.00000     0.02504
  largest force 29.6 meV/Å
point 4
DAV:  15    -0.301307179763E+03   -0.54525E-06   -0.53106E-06  2208   0.336E-02
   1 F= -.30130718E+03 E0= -.30130718E+03  d E =-.949559E-15
  in kB      -6.95543    -7.00074    -7.03134    -0.00000    -0.00000     0.01714
  largest force 7.1 meV/Å
point 5
DAV:   5    -0.301307180504E+03   -0.66546E-07   -0.52476E-07  1592   0.180E-02
   1 F= -.30130718E+03 E0= -.30130718E+03  d E =-.181714E-14
  in kB      -6.95897    -7.00725    -7.03224    -0.00000     0.00000     0.01748
  largest force 7.4 meV/Å
point 6
DAV:  18    -0.301307111481E+03    0.16757E-06   -0.10071E-06  1444   0.249E-02
   1 F= -.30130711E+03 E0= -.30130711E+03  d E =-.384303E-14
  in kB      -6.56975    -6.39987    -6.24933    -0.00000     0.00000    -0.03825
  largest force 15.4 meV/Å
point 7
DAV:  17    -0.301307250647E+03   -0.91822E-06   -0.78926E-06  2632   0.615E-02
   1 F= -.30130725E+03 E0= -.30130725E+03  d E =-.466053E-13
  in kB      -6.82826    -6.76427    -6.80531    -0.00000     0.00000     0.03725
  largest force 15.0 meV/Å
point 8
DAV:  11    -0.301307223784E+03   -0.42444E-07   -0.85783E-06  2808   0.470E-02
   1 F= -.30130722E+03 E0= -.30130722E+03  d E =-.425135E-13
  in kB      -6.96261    -6.92101    -6.94142    -0.00000     0.00000    -0.00551
  largest force 19.2 meV/Å
point 9
DAV:  14    -0.301307263765E+03    0.79650E-07   -0.54781E-07  1528   0.179E-02
   1 F= -.30130726E+03 E0= -.30130726E+03  d E =-.474622E-13
  in kB      -6.78285    -6.67938    -6.66239    -0.00000     0.00000    -0.03176
  largest force 6.2 meV/Å
point 10
DAV:  14    -0.301307242701E+03   -0.18843E-06   -0.96573E-07  1648   0.242E-02
   1 F= -.30130724E+03 E0= -.30130724E+03  d E =-.165306E-12
  in kB      -6.61383    -6.59919    -6.65311    -0.00000     0.00000     0.04814
  largest force 10.5 meV/Å
point 11
DAV:  14    -0.301307274431E+03   -0.23625E-07   -0.61095E-07  1464   0.194E-02
   1 F= -.30130727E+03 E0= -.30130727E+03  d E =-.119231E-12
  in kB      -6.72311    -6.65986    -6.64748    -0.00000     0.00000    -0.00904
  largest force 6.5 meV/Å
point 12
DAV:  14    -0.301307265134E+03   -0.46221E-07   -0.47620E-07  1320   0.172E-02
   1 F= -.30130727E+03 E0= -.30130727E+03  d E =-.279008E-12
  in kB      -6.68020    -6.77478    -6.69080    -0.00000     0.00000     0.02108
  largest force 9.7 meV/Å
point 13
DAV:  14    -0.301307259272E+03    0.29049E-07   -0.77268E-07  1464   0.228E-02
   1 F= -.30130726E+03 E0= -.30130726E+03  d E =-.114733E-12
  in kB      -6.69700    -6.57054    -6.62255    -0.00000     0.00000     0.01578
  largest force 7.1 meV/Å
point 14
DAV:  14    -0.301307261068E+03    0.12551E-07   -0.87024E-07  1520   0.217E-02
   1 F= -.30130726E+03 E0= -.30130726E+03  d E =-.282925E-12
  in kB      -6.66222    -6.71469    -6.67466    -0.00000     0.00000     0.03109
  largest force 3.3 meV/Å
point 15
DAV:  14    -0.301307261454E+03   -0.14406E-07   -0.18475E-07  1200   0.102E-02
   1 F= -.30130726E+03 E0= -.30130726E+03  d E =-.300645E-12
  in kB      -6.66309    -6.71431    -6.67095    -0.00000     0.00000     0.03040
  largest force 2.4 meV/Å
```

The last point's cell, and its atoms' positions in Å and forces in eV/Å, follow. The atoms are in the order 18 O, 5 Cr and 2 La.

```
  volume of cell :      377.25
      direct lattice vectors                 reciprocal lattice vectors
     1.948648333  0.000000000 -4.732751083     0.000076950 -0.000000000 -0.211261914
    -6.399999409 -6.226413409 -0.002331128    -0.078113293 -0.080303052 -0.032162126
    -6.399999409  6.226413409 -0.002331128    -0.078113293  0.080303052 -0.032162126

 POSITION                                       TOTAL-FORCE (eV/Angst)
 -----------------------------------------------------------------------------------
     -4.37497     -1.61311     -2.48345        -0.000249     -0.000125     -0.000119
    -10.22649      1.73730     -0.55595        -0.000751     -0.001497     -0.001403
     -7.39053      1.40341     -1.29632         0.000389      0.000114      0.000069
     -2.45794     -1.87627     -0.67426        -0.000593      0.001205      0.000412
     -2.45794      1.87627     -0.67426        -0.000593     -0.001205      0.000412
    -10.22649     -1.73730     -0.55595        -0.000751      0.001497     -0.001403
     -5.76940     -4.25728     -2.32816         0.000586      0.000951      0.001438
     -9.25950     -0.00000     -2.54348        -0.000908     -0.000000      0.000759
     -2.03800     -2.67110     -3.14091         0.000887     -0.002005      0.000979
     -4.22936      3.59808     -4.55495         0.000785      0.000674      0.002153
     -2.03800      2.67110     -3.14091         0.000887      0.002005      0.000979
     -4.22936     -3.59808     -4.55495         0.000785     -0.000674      0.002153
     -7.39053     -1.40341     -1.29632         0.000389     -0.000114      0.000069
     -2.17454     -0.00000     -2.65982         0.000574      0.000000     -0.001206
     -4.37497      1.61311     -2.48345        -0.000249      0.000125     -0.000119
     -5.76940      4.25728     -2.32816         0.000586     -0.000951      0.001438
    -12.37789     -0.00000     -0.46665         0.000215      0.000000     -0.001256
     -6.78944     -0.00000     -3.49524        -0.000490     -0.000000     -0.000114
     -2.77952      1.58489     -2.22676         0.000857     -0.000954     -0.000911
     -5.40983      4.61350     -0.79736        -0.000795      0.001249      0.000749
     -2.77952     -1.58489     -2.22676         0.000857      0.000954     -0.000911
     -5.40983     -4.61350     -0.79736        -0.000795     -0.001249      0.000749
     -7.74632     -0.00000     -2.10227         0.000181      0.000000     -0.000772
     -6.29829      2.42972     -3.90391        -0.000902     -0.000959     -0.002072
     -6.29829     -2.42972     -3.90391        -0.000902      0.000959     -0.002072
 -----------------------------------------------------------------------------------
    total drift:                               -0.005500      0.000012     -0.011087
```

This is the unstrained structure of polymorph S2. Reduced by its symmetry, with the conventional cell in Å and degrees and one atom of each site, it is:

```
Cm; a 12.800, b 12.453, c 5.118, α 90.0, β 112.4, γ 90.0
La 4b 0.882 0.695 0.176
Cr 4b 0.211 0.627 0.530
Cr 4b 0.052 0.870 0.832
Cr 2a 0.827 0.500 0.556
O 4b 0.078 0.370 0.476
O 4b 0.683 0.640 0.883
O 4b 0.881 0.613 0.727
O 4b 0.286 0.349 0.858
O 4b 0.974 0.158 0.509
O 2a 0.695 0.500 0.463
O 4b 0.240 0.286 0.337
O 4b 0.023 0.789 0.038
O 2a 0.245 0.500 0.438
O 2a 0.518 0.500 0.902
O 2a 0.857 0.500 0.262
La has 8 O at 2.46–2.53 Å; Cr has 4 O at 1.58–1.75 Å.
```

Tensors and directions refer to the frame that has x along a and y along b. In it the conventional cell's vectors, in Å, are:

```
a = 12.8000 0.0000 0.0047
b = 0.0000 12.4528 0.0000
c = -1.9486 0.0000 4.7328
```

### The strained cells

Hooke's law in Voigt's notation is σ = C ε, where the indices 1 to 6 stand for xx, yy, zz, yz, xz and xy, and a shear is the engineering strain, twice the tensor's entry. The symmetry of this cell leaves 13 independent constants. Each strain gives six stresses, and 4 strains fix them all. Each is taken with both signs, and half the difference of the two stresses is used, which cancels the stress at rest and the term of second order. In each run the first point has the atoms carried along by the strain, and the later ones relax them at a fixed cell. The last geometry is calculated again, from its own orbitals, since the stress settles later than the energy. The forces' change between such repeats is their noise, and can take them a little over the limit.

Strain 1 is ε₁ = 1%.

```
point 1
DAV:  23    -0.301269220865E+03   -0.53909E-06   -0.88034E-06  2848   0.485E-02
   1 F= -.30126922E+03 E0= -.30126922E+03  d E =-.452859E-19
  in kB     -38.56063   -13.55525   -14.21965     0.00000     0.00000    -3.14544
  largest force 724.3 meV/Å
point 2
DAV:  16    -0.301297237814E+03    0.60609E-08   -0.96460E-06  2544   0.411E-02
   1 F= -.30129724E+03 E0= -.30129724E+03  d E =-.272306E-36
  in kB     -13.67964    -8.23954    -7.20428     0.00000     0.00000    -1.44046
  largest force 18.9 meV/Å
point 3
DAV:  19    -0.301296932261E+03   -0.20656E-06   -0.48621E-06  2384   0.449E-02
   1 F= -.30129693E+03 E0= -.30129693E+03  d E =-.424485E-21
  in kB     -14.28228   -10.01138    -9.19520     0.00000     0.00000    -1.18498
  largest force 29.9 meV/Å
point 4
DAV:  20    -0.301297696830E+03   -0.39945E-08   -0.10274E-06  1600   0.254E-02
   1 F= -.30129770E+03 E0= -.30129770E+03  d E =-.985151E-21
  in kB     -14.82260    -9.28904    -8.29196     0.00000     0.00000    -1.43215
  largest force 8.1 meV/Å
point 5
DAV:  14    -0.301297557890E+03   -0.56136E-06   -0.96601E-06  2832   0.527E-02
   1 F= -.30129756E+03 E0= -.30129756E+03  d E =-.448971E-18
  in kB     -15.10622    -9.98198    -9.10432     0.00000     0.00000    -1.31376
  largest force 22.1 meV/Å
point 6
DAV:  14    -0.301297708610E+03    0.20560E-06   -0.23009E-06  1832   0.354E-02
   1 F= -.30129771E+03 E0= -.30129771E+03  d E =-.498174E-18
  in kB     -14.82638    -9.47059    -8.52546     0.00000     0.00000    -1.39711
  largest force 16.2 meV/Å
point 7
DAV:  14    -0.301297595896E+03    0.12906E-06   -0.81129E-07  1552   0.237E-02
   1 F= -.30129760E+03 E0= -.30129760E+03  d E =-.400879E-16
  in kB     -14.61547    -9.59107    -8.71943     0.00000     0.00000    -1.31753
  largest force 17.9 meV/Å
point 8
DAV:  14    -0.301297683997E+03    0.59357E-07   -0.11646E-06  1464   0.285E-02
   1 F= -.30129768E+03 E0= -.30129768E+03  d E =-.241496E-15
  in kB     -14.67388    -9.54520    -8.62280     0.00000     0.00000    -1.33973
  largest force 16.9 meV/Å
point 9
DAV:  14    -0.301297672715E+03    0.81840E-07   -0.66445E-07  1440   0.212E-02
   1 F= -.30129767E+03 E0= -.30129767E+03  d E =-.152852E-14
  in kB     -14.74206    -9.56259    -8.57489     0.00000     0.00000    -1.36831
  largest force 15.5 meV/Å
point 10
DAV:  14    -0.301297703711E+03    0.13938E-06   -0.84949E-07  1384   0.245E-02
   1 F= -.30129770E+03 E0= -.30129770E+03  d E =-.340150E-14
  in kB     -14.76099    -9.42698    -8.43702     0.00000     0.00000    -1.37787
  largest force 10.1 meV/Å
point 11
DAV:  14    -0.301297703670E+03   -0.61729E-07   -0.43030E-07  1248   0.169E-02
   1 F= -.30129770E+03 E0= -.30129770E+03  d E =-.879423E-14
  in kB     -14.76029    -9.43673    -8.45060     0.00000     0.00000    -1.38190
  largest force 8.7 meV/Å
point 12
DAV:  14    -0.301297711173E+03   -0.37857E-07   -0.49150E-07  1256   0.169E-02
   1 F= -.30129771E+03 E0= -.30129771E+03  d E =-.217281E-13
  in kB     -14.76015    -9.48520    -8.52476     0.00000     0.00000    -1.38382
  largest force 11.1 meV/Å
point 13
DAV:  14    -0.301297694758E+03    0.15340E-06   -0.98987E-07  1456   0.271E-02
   1 F= -.30129769E+03 E0= -.30129769E+03  d E =-.480063E-13
  in kB     -14.82719    -9.51499    -8.47796     0.00000     0.00000    -1.39549
  largest force 15.6 meV/Å
point 14
DAV:  14    -0.301297703719E+03   -0.18364E-06   -0.10106E-06  1500   0.233E-02
   1 F= -.30129770E+03 E0= -.30129770E+03  d E =-.189460E-13
  in kB     -14.79933    -9.37109    -8.45366     0.00000     0.00000    -1.36761
  largest force 11.0 meV/Å
point 15
DAV:  14    -0.301297704051E+03    0.71825E-07   -0.75573E-07  1488   0.210E-02
   1 F= -.30129770E+03 E0= -.30129770E+03  d E =-.317071E-13
  in kB     -14.77300    -9.44804    -8.45491     0.00000     0.00000    -1.43632
  largest force 10.9 meV/Å
point 16
DAV:  14    -0.301297694701E+03   -0.14599E-06   -0.53906E-07  1480   0.195E-02
   1 F= -.30129769E+03 E0= -.30129769E+03  d E =-.593848E-13
  in kB     -14.79861    -9.53262    -8.54929     0.00000     0.00000    -1.38455
  largest force 10.3 meV/Å
point 17
DAV:  14    -0.301297716529E+03   -0.43383E-07   -0.99098E-07  1336   0.231E-02
   1 F= -.30129772E+03 E0= -.30129772E+03  d E =-.263523E-13
  in kB     -14.77615    -9.36739    -8.40204     0.00000     0.00000    -1.38151
  largest force 13.8 meV/Å
point 18
DAV:  14    -0.301297702628E+03    0.24025E-07   -0.58889E-07  1320   0.189E-02
   1 F= -.30129770E+03 E0= -.30129770E+03  d E =-.397831E-13
  in kB     -14.78681    -9.52070    -8.51718     0.00000     0.00000    -1.42077
  largest force 8.8 meV/Å
point 19
DAV:  14    -0.301297698623E+03    0.49655E-06   -0.10216E-06  1448   0.249E-02
   1 F= -.30129770E+03 E0= -.30129770E+03  d E =-.115938E-13
  in kB     -14.88609    -9.34971    -8.36259     0.00000     0.00000    -1.42714
  largest force 10.5 meV/Å
point 20
DAV:  14    -0.301297697194E+03   -0.20085E-07   -0.18915E-07  1208   0.105E-02
   1 F= -.30129770E+03 E0= -.30129770E+03  d E =-.125219E-13
  in kB     -14.87369    -9.33256    -8.35686     0.00000     0.00000    -1.42909
  largest force 5.4 meV/Å
```

The last point's cell, positions and forces are:

```
  volume of cell :      381.02
      direct lattice vectors                 reciprocal lattice vectors
     1.968134800  0.000000000 -4.732751100     0.000076187 -0.000000000 -0.211261914
    -6.463999400 -6.226413400 -0.002331100    -0.077339894 -0.080303052 -0.032162126
    -6.463999400  6.226413400 -0.002331100    -0.077339894  0.080303052 -0.032162126

 POSITION                                       TOTAL-FORCE (eV/Angst)
 -----------------------------------------------------------------------------------
     -4.40439     -1.62320     -2.50149        -0.001151      0.000984     -0.000040
    -10.34208      1.74247     -0.54251        -0.000328     -0.000079      0.001135
     -7.47208      1.40305     -1.29080        -0.001379     -0.000177      0.000013
     -2.49525     -1.88565     -0.67729         0.000007     -0.000277      0.001199
     -2.49525      1.88565     -0.67729         0.000007      0.000277      0.001199
    -10.34208     -1.74247     -0.54251        -0.000328      0.000079      0.001135
     -5.81548     -4.24427     -2.32517        -0.001618     -0.001754     -0.001088
     -9.33644      0.00000     -2.54400         0.003031      0.000000     -0.000289
     -2.05132     -2.66638     -3.14171         0.002019     -0.000401     -0.001050
     -4.27670      3.60443     -4.55323        -0.001570     -0.000646      0.001857
     -2.05132      2.66638     -3.14171         0.002019      0.000401     -0.001050
     -4.27670     -3.60443     -4.55323        -0.001570      0.000646      0.001857
     -7.47208     -1.40305     -1.29080        -0.001379      0.000177      0.000013
     -2.20902      0.00000     -2.65318        -0.001062     -0.000000      0.001442
     -4.40439      1.62320     -2.50149        -0.001151     -0.000984     -0.000040
     -5.81548      4.24427     -2.32517        -0.001618      0.001754     -0.001088
    -12.48902     -0.00000     -0.47728        -0.001678     -0.000000      0.000020
     -6.86001      0.00000     -3.48879        -0.002119     -0.000000      0.001602
     -2.81063      1.58925     -2.23138        -0.002593      0.002313     -0.004085
     -5.46063      4.60926     -0.79411         0.005302      0.000202     -0.000899
     -2.81063     -1.58925     -2.23138        -0.002593     -0.002313     -0.004085
     -5.46063     -4.60926     -0.79411         0.005302     -0.000202     -0.000899
     -7.82433      0.00000     -2.10028         0.005100     -0.000000      0.000100
     -6.36171      2.43294     -3.90631        -0.000325     -0.004463      0.001521
     -6.36171     -2.43294     -3.90631        -0.000325      0.004463      0.001521
 -----------------------------------------------------------------------------------
    total drift:                               -0.001509      0.000006     -0.009523
```

Strain 1 reversed is ε₁ = −1%.

```
point 1
DAV:  48    -0.301266779233E+03    0.22583E-06   -0.42527E-06  2056   0.358E-02
   1 F= -.30126678E+03 E0= -.30126678E+03  d E =-.590682E-38
  in kB      27.71294     0.72786     1.48750     0.00000    -0.00000     3.63687
  largest force 784.0 meV/Å
point 2
DAV:  39    -0.301294791612E+03   -0.10698E-05   -0.90064E-07  1436   0.216E-02
   1 F= -.30129479E+03 E0= -.30129479E+03  d E =-.230703E-13
  in kB       1.79653    -4.59156    -5.30261    -0.00000     0.00000     1.75645
  largest force 46.7 meV/Å
point 3
DAV:  19    -0.301288519520E+03    0.33993E-06   -0.12074E-05  2264   0.494E-02
   1 F= -.30128852E+03 E0= -.30128852E+03  d E =-.309598E-13
  in kB      -1.55690    -5.35877    -6.08405    -0.00000     0.00000     1.42280
  largest force 178.5 meV/Å
point 4
DAV:  19    -0.301296423939E+03   -0.16425E-07   -0.75765E-06  2176   0.413E-02
   1 F= -.30129642E+03 E0= -.30129642E+03  d E =-.203513E-11
  in kB       3.17093    -2.65751    -3.41173     0.00000     0.00000     1.57264
  largest force 30.5 meV/Å
point 5
DAV:  14    -0.301296803701E+03    0.40719E-06   -0.45175E-06  2248   0.377E-02
   1 F= -.30129680E+03 E0= -.30129680E+03  d E =-.199722E-11
  in kB       2.25201    -3.64188    -4.37996    -0.00000     0.00000     1.54937
  largest force 28.1 meV/Å
point 6
DAV:  14    -0.301296760728E+03   -0.25929E-06   -0.26045E-06  2104   0.306E-02
   1 F= -.30129676E+03 E0= -.30129676E+03  d E =-.526582E-74
  in kB       1.66789    -4.38677    -4.98291    -0.00000     0.00000     1.55260
  largest force 22.5 meV/Å
point 7
DAV:  17    -0.301296851027E+03   -0.13500E-06   -0.13970E-06  1536   0.361E-02
   1 F= -.30129685E+03 E0= -.30129685E+03  d E =-.314356E-11
  in kB       1.98373    -3.64532    -4.47210    -0.00000     0.00000     1.50015
  largest force 9.3 meV/Å
point 8
DAV:  17    -0.301296825091E+03   -0.16635E-06   -0.33232E-06  1584   0.280E-02
   1 F= -.30129683E+03 E0= -.30129683E+03  d E =-.126764E-11
  in kB       1.97642    -3.36296    -4.33213    -0.00000     0.00000     1.48624
  largest force 9.4 meV/Å
point 9
DAV:  21    -0.301247033678E+03   -0.53264E-06   -0.75425E-06  2256   0.366E-02
   1 F= -.30124703E+03 E0= -.30124703E+03  d E =-.549254E-18
  in kB      -2.18937     1.02563    -4.20425    -0.00000     0.00000     0.17151
  largest force 201.0 meV/Å
point 10
DAV:  45    -0.301296714705E+03   -0.46040E-06   -0.23035E-06  1780   0.376E-02
   1 F= -.30129671E+03 E0= -.30129671E+03  d E =-.685954E-12
  in kB       1.93630    -3.33849    -4.35198    -0.00000     0.00000     1.45885
  largest force 13.6 meV/Å
point 11
DAV:  14    -0.301296818164E+03   -0.46814E-07   -0.96602E-07  1440   0.228E-02
   1 F= -.30129682E+03 E0= -.30129682E+03  d E =-.177536E-11
  in kB       1.84049    -3.54107    -4.49725    -0.00000     0.00000     1.46358
  largest force 9.5 meV/Å
point 12
DAV:  14    -0.301296710996E+03    0.17000E-07   -0.51896E-07  1440   0.170E-02
   1 F= -.30129671E+03 E0= -.30129671E+03  d E =-.623829E-12
  in kB       1.80149    -3.47177    -4.49796    -0.00000     0.00000     1.36297
  largest force 12.1 meV/Å
point 13
DAV:  14    -0.301296789696E+03   -0.50542E-07   -0.40314E-07  1352   0.160E-02
   1 F= -.30129679E+03 E0= -.30129679E+03  d E =-.719553E-12
  in kB       1.87618    -3.37980    -4.38431    -0.00000     0.00000     1.39772
  largest force 7.2 meV/Å
point 14
DAV:  14    -0.301296658959E+03    0.41728E-08   -0.57543E-07  1436   0.178E-02
   1 F= -.30129666E+03 E0= -.30129666E+03  d E =-.245106E-12
  in kB       1.81653    -3.38970    -4.44565     0.00000     0.00000     1.27420
  largest force 11.7 meV/Å
point 15
DAV:  14    -0.301296775674E+03   -0.39352E-07   -0.45383E-07  1256   0.153E-02
   1 F= -.30129678E+03 E0= -.30129678E+03  d E =-.601680E-12
  in kB       1.87842    -3.42127    -4.43463    -0.00000     0.00000     1.38007
  largest force 3.7 meV/Å
point 16
DAV:  14    -0.301296756224E+03    0.25510E-07   -0.41856E-07  1212   0.159E-02
   1 F= -.30129676E+03 E0= -.30129676E+03  d E =-.558242E-12
  in kB       1.86554    -3.47701    -4.42618     0.00000     0.00000     1.33885
  largest force 14.7 meV/Å
point 17
DAV:  14    -0.301296789727E+03   -0.19416E-06   -0.87702E-07  1292   0.235E-02
   1 F= -.30129679E+03 E0= -.30129679E+03  d E =-.671808E-12
  in kB       1.85869    -3.48058    -4.51022    -0.00000     0.00000     1.39937
  largest force 12.1 meV/Å
point 18
DAV:  14    -0.301296712672E+03    0.18725E-07   -0.54012E-07  1344   0.192E-02
   1 F= -.30129671E+03 E0= -.30129671E+03  d E =-.103096E-11
  in kB       1.89100    -3.68703    -4.58703     0.00000     0.00000     1.33859
  largest force 16.4 meV/Å
point 19
DAV:  14    -0.301296789542E+03   -0.12462E-06   -0.75291E-07  1440   0.234E-02
   1 F= -.30129679E+03 E0= -.30129679E+03  d E =-.719970E-12
  in kB       1.87091    -3.38981    -4.38894    -0.00000     0.00000     1.40228
  largest force 5.5 meV/Å
point 20
DAV:  14    -0.301296789946E+03   -0.19558E-07   -0.17827E-07  1132   0.103E-02
   1 F= -.30129679E+03 E0= -.30129679E+03  d E =-.721344E-12
  in kB       1.87247    -3.38500    -4.38663    -0.00000     0.00000     1.40186
  largest force 5.2 meV/Å
```

The last point's cell, positions and forces are:

```
  volume of cell :      373.48
      direct lattice vectors                 reciprocal lattice vectors
     1.929161800  0.000000000 -4.732751100     0.000077726 -0.000000000 -0.211261914
    -6.335999400 -6.226413400 -0.002331100    -0.078902316 -0.080303052 -0.032162125
    -6.335999400  6.226413400 -0.002331100    -0.078902316  0.080303052 -0.032162125

 POSITION                                       TOTAL-FORCE (eV/Angst)
 -----------------------------------------------------------------------------------
     -4.34242     -1.59408     -2.47238         0.000006     -0.003385      0.003883
    -10.11289      1.72962     -0.57017        -0.002057     -0.001274     -0.002148
     -7.30429      1.40360     -1.30391        -0.002861      0.000475     -0.000326
     -2.42428     -1.87061     -0.67203         0.000830      0.003118     -0.000905
     -2.42428      1.87061     -0.67203         0.000830     -0.003118     -0.000905
    -10.11289     -1.72962     -0.57017        -0.002057      0.001274     -0.002148
     -5.72867     -4.25769     -2.32535         0.003238     -0.002384     -0.000269
     -9.18162     -0.00000     -2.54071         0.000467      0.000000     -0.002986
     -2.02515     -2.67605     -3.14107         0.000479     -0.002247      0.000920
     -4.18101      3.59650     -4.54646        -0.000156     -0.000767      0.000263
     -2.02515      2.67605     -3.14107         0.000479      0.002247      0.000920
     -4.18101     -3.59650     -4.54646        -0.000156      0.000767      0.000263
     -7.30429     -1.40360     -1.30391        -0.002861     -0.000475     -0.000326
     -2.13088      0.00000     -2.66286        -0.001849      0.000000     -0.002414
     -4.34242      1.59408     -2.47238         0.000006      0.003385      0.003883
     -5.72867      4.25769     -2.32535         0.003238      0.002384     -0.000269
    -12.27111     -0.00000     -0.46313         0.001902      0.000000     -0.000188
     -6.72061      0.00000     -3.50527         0.001517     -0.000000      0.001399
     -2.74636      1.57934     -2.22350         0.002902      0.000974     -0.003035
     -5.36153      4.61679     -0.79838        -0.001071      0.000459      0.003242
     -2.74636     -1.57934     -2.22350         0.002902     -0.000974     -0.003035
     -5.36153     -4.61679     -0.79838        -0.001071     -0.000459      0.003242
     -7.66632     -0.00000     -2.10539        -0.003686      0.000000     -0.001208
     -6.23485      2.42401     -3.90383        -0.000487      0.003990      0.001074
     -6.23485     -2.42401     -3.90383        -0.000487     -0.003990      0.001074
 -----------------------------------------------------------------------------------
    total drift:                                0.000648      0.000013     -0.001122
```

Strain 2 is ε₂ = 1%.

```
point 1
DAV:  20    -0.301277562966E+03   -0.12253E-06   -0.89123E-06  2688   0.404E-02
   1 F= -.30127756E+03 E0= -.30127756E+03  d E =-.698570E-18
  in kB     -13.64584   -31.42928   -17.04501    -0.00000     0.00000     2.29881
  largest force 349.2 meV/Å
point 2
DAV:  19    -0.301295608338E+03    0.14406E-06   -0.85409E-06  2344   0.395E-02
   1 F= -.30129561E+03 E0= -.30129561E+03  d E =-.242910E-18
  in kB      -9.09208   -12.93768    -8.82201    -0.00000     0.00000    -0.74918
  largest force 67.5 meV/Å
point 3
DAV:  32    -0.301295363874E+03    0.13581E-07   -0.15632E-06  1504   0.340E-02
   1 F= -.30129536E+03 E0= -.30129536E+03  d E =-.349767E-12
  in kB      -8.58998   -12.05215    -8.12798    -0.00000     0.00000    -0.89555
  largest force 71.7 meV/Å
point 4
DAV:  19    -0.301297545402E+03   -0.30882E-06   -0.36573E-06  2048   0.356E-02
   1 F= -.30129755E+03 E0= -.30129755E+03  d E =-.112886E-13
  in kB      -9.06981   -13.66970    -8.34683    -0.00000     0.00000    -0.90493
  largest force 16.6 meV/Å
point 5
DAV:  14    -0.301297835007E+03    0.51306E-06   -0.82055E-06  2592   0.459E-02
   1 F= -.30129784E+03 E0= -.30129784E+03  d E =-.389901E-12
  in kB      -9.64039   -14.70254    -9.45825    -0.00000     0.00000    -0.62219
  largest force 29.2 meV/Å
point 6
DAV:  14    -0.301297797623E+03    0.23823E-06   -0.32001E-06  2144   0.316E-02
   1 F= -.30129780E+03 E0= -.30129780E+03  d E =-.957682E-13
  in kB      -9.48839   -14.28159    -9.28574    -0.00000     0.00000    -0.74187
  largest force 10.6 meV/Å
point 7
DAV:  14    -0.301297819887E+03   -0.25138E-07   -0.22904E-06  1816   0.258E-02
   1 F= -.30129782E+03 E0= -.30129782E+03  d E =-.431742E-12
  in kB      -9.33438   -14.26291    -9.02886    -0.00000     0.00000    -0.84236
  largest force 10.8 meV/Å
point 8
DAV:  14    -0.301297900995E+03   -0.58030E-06   -0.44188E-06  2144   0.451E-02
   1 F= -.30129790E+03 E0= -.30129790E+03  d E =-.488909E-12
  in kB      -9.51175   -14.35195    -9.28335    -0.00000     0.00000    -0.68035
  largest force 14.2 meV/Å
point 9
DAV:  14    -0.301297872834E+03    0.66801E-07   -0.90004E-07  1560   0.215E-02
   1 F= -.30129787E+03 E0= -.30129787E+03  d E =-.668174E-12
  in kB      -9.52647   -14.42398    -9.23813    -0.00000     0.00000    -0.73297
  largest force 7.4 meV/Å
point 10
DAV:  14    -0.301297897428E+03   -0.83732E-07   -0.64499E-07  1432   0.221E-02
   1 F= -.30129790E+03 E0= -.30129790E+03  d E =-.116329E-11
  in kB      -9.45333   -14.43524    -9.30446    -0.00000     0.00000    -0.66335
  largest force 7.5 meV/Å
point 11
DAV:  14    -0.301297884979E+03    0.73898E-07   -0.67024E-07  1452   0.205E-02
   1 F= -.30129788E+03 E0= -.30129788E+03  d E =-.979275E-12
  in kB      -9.48354   -14.42701    -9.28390    -0.00000     0.00000    -0.71972
  largest force 6.9 meV/Å
point 12
DAV:  14    -0.301297894545E+03   -0.66124E-07   -0.46050E-07  1416   0.172E-02
   1 F= -.30129789E+03 E0= -.30129789E+03  d E =-.116097E-11
  in kB      -9.47682   -14.45811    -9.25061    -0.00000     0.00000    -0.71990
  largest force 6.7 meV/Å
point 13
DAV:  14    -0.301297910649E+03   -0.18154E-07   -0.41036E-07  1272   0.149E-02
   1 F= -.30129791E+03 E0= -.30129791E+03  d E =-.163948E-11
  in kB      -9.42327   -14.43034    -9.25755    -0.00000     0.00000    -0.69986
  largest force 7.8 meV/Å
point 14
DAV:  14    -0.301297915995E+03   -0.55363E-07   -0.52983E-07  1224   0.171E-02
   1 F= -.30129792E+03 E0= -.30129792E+03  d E =-.129197E-11
  in kB      -9.46129   -14.45321    -9.27578    -0.00000     0.00000    -0.69369
  largest force 6.5 meV/Å
point 15
DAV:  14    -0.301297910033E+03   -0.71806E-07   -0.64398E-07  1424   0.212E-02
   1 F= -.30129791E+03 E0= -.30129791E+03  d E =-.145433E-11
  in kB      -9.48732   -14.50050    -9.32759    -0.00000     0.00000    -0.65285
  largest force 12.2 meV/Å
point 16
DAV:  14    -0.301297921019E+03   -0.27085E-07   -0.46735E-07  1272   0.161E-02
   1 F= -.30129792E+03 E0= -.30129792E+03  d E =-.150559E-11
  in kB      -9.46278   -14.44252    -9.27009    -0.00000     0.00000    -0.70193
  largest force 9.1 meV/Å
point 17
DAV:  14    -0.301297917649E+03   -0.38133E-07   -0.36287E-07  1228   0.148E-02
   1 F= -.30129792E+03 E0= -.30129792E+03  d E =-.165701E-11
  in kB      -9.48819   -14.48841    -9.28969    -0.00000     0.00000    -0.67456
  largest force 12.3 meV/Å
point 18
DAV:  14    -0.301297924889E+03   -0.43350E-07   -0.36630E-07  1200   0.146E-02
   1 F= -.30129792E+03 E0= -.30129792E+03  d E =-.187391E-11
  in kB      -9.46522   -14.48192    -9.31329    -0.00000     0.00000    -0.67525
  largest force 5.8 meV/Å
point 19
DAV:  14    -0.301297925178E+03   -0.12333E-07   -0.13016E-07  1200   0.823E-03
   1 F= -.30129793E+03 E0= -.30129793E+03  d E =-.189276E-11
  in kB      -9.46302   -14.47989    -9.31045    -0.00000     0.00000    -0.67565
  largest force 3.5 meV/Å
```

The last point's cell, positions and forces are:

```
  volume of cell :      381.02
      direct lattice vectors                 reciprocal lattice vectors
     1.948648300  0.000000000 -4.732751100     0.000076949 -0.000000000 -0.211261914
    -6.399999400 -6.288677500 -0.002331100    -0.078113293 -0.079507973 -0.032162126
    -6.399999400  6.288677500 -0.002331100    -0.078113293  0.079507973 -0.032162126

 POSITION                                       TOTAL-FORCE (eV/Angst)
 -----------------------------------------------------------------------------------
     -4.36731     -1.62424     -2.50205        -0.000116     -0.000227     -0.000495
    -10.23495      1.74553     -0.54077        -0.000209     -0.000303     -0.001740
     -7.38933      1.40765     -1.29392        -0.000539      0.000189     -0.001398
     -2.45565     -1.92288     -0.69160        -0.001367      0.000091      0.000928
     -2.45565      1.92288     -0.69160        -0.001367     -0.000091      0.000928
    -10.23495     -1.74553     -0.54077        -0.000209      0.000303     -0.001740
     -5.77667     -4.26756     -2.30813        -0.001018      0.001359      0.000689
     -9.25353     -0.00000     -2.54287         0.000055      0.000000     -0.002635
     -2.02817     -2.66785     -3.16865         0.000014     -0.000730      0.002413
     -4.24095      3.66799     -4.52587         0.000782      0.000657      0.000639
     -2.02817      2.66785     -3.16865         0.000014      0.000730      0.002413
     -4.24095     -3.66799     -4.52587         0.000782     -0.000657      0.000639
     -7.38933     -1.40765     -1.29392        -0.000539     -0.000189     -0.001398
     -2.17129      0.00000     -2.63600         0.000395     -0.000000      0.001700
     -4.36731      1.62424     -2.50205        -0.000116      0.000227     -0.000495
     -5.77667      4.26756     -2.30813        -0.001018     -0.001359      0.000689
    -12.38112     -0.00000     -0.49770         0.000546      0.000000     -0.001353
     -6.78355     -0.00000     -3.49018         0.000410      0.000000     -0.000991
     -2.77254      1.59697     -2.23793        -0.000037     -0.000564      0.003282
     -5.41869      4.66407     -0.78734        -0.000488     -0.000090      0.001417
     -2.77254     -1.59697     -2.23793        -0.000037      0.000564      0.003282
     -5.41869     -4.66407     -0.78734        -0.000488      0.000090      0.001417
     -7.74053     -0.00000     -2.09952         0.001414      0.000000     -0.003219
     -6.29892      2.44733     -3.90637         0.001567     -0.000039     -0.002486
     -6.29892     -2.44733     -3.90637         0.001567      0.000039     -0.002486
 -----------------------------------------------------------------------------------
    total drift:                               -0.001559      0.000000     -0.002144
```

Strain 2 reversed is ε₂ = −1%.

```
point 1
DAV:  35    -0.301275856784E+03    0.11417E-06   -0.11425E-05  2984   0.475E-02
   1 F= -.30127586E+03 E0= -.30127586E+03  d E =-.110352E-22
  in kB       0.52974    19.50714     4.12968    -0.00000     0.00000    -2.42747
  largest force 377.8 meV/Å
point 2
DAV:  50    -0.301289886793E+03    0.19304E-06   -0.15425E-06  1760   0.297E-02
   1 F= -.30128989E+03 E0= -.30128989E+03  d E =-.762395E-18
  in kB      -6.27074    -4.51625    -9.20320    -0.00000    -0.00000     0.68799
  largest force 88.6 meV/Å
point 3
DAV:  25    -0.301294850203E+03   -0.80276E-06   -0.51573E-06  2224   0.441E-02
   1 F= -.30129485E+03 E0= -.30129485E+03  d E =-.651700E-17
  in kB      -4.33703     1.14691    -2.51011    -0.00000    -0.00000     0.87951
  largest force 69.1 meV/Å
point 4
DAV:  17    -0.301296728066E+03   -0.54407E-06   -0.49604E-06  2232   0.382E-02
   1 F= -.30129673E+03 E0= -.30129673E+03  d E =-.249879E-14
  in kB      -2.97769     2.66432    -2.91414    -0.00000    -0.00000     0.55151
  largest force 27.5 meV/Å
point 5
DAV:  15    -0.301296785603E+03   -0.61957E-06   -0.97074E-06  2776   0.386E-02
   1 F= -.30129679E+03 E0= -.30129679E+03  d E =-.517000E-13
  in kB      -3.47312     1.42410    -3.89400    -0.00000    -0.00000     0.53170
  largest force 24.9 meV/Å
point 6
DAV:  14    -0.301297089379E+03    0.12482E-05   -0.50552E-06  2192   0.339E-02
   1 F= -.30129709E+03 E0= -.30129709E+03  d E =-.323880E-13
  in kB      -4.07679     1.01530    -3.94472    -0.00000    -0.00000     0.67896
  largest force 8.2 meV/Å
point 7
DAV:  14    -0.301297093705E+03   -0.23851E-06   -0.88409E-07  1392   0.260E-02
   1 F= -.30129709E+03 E0= -.30129709E+03  d E =-.171957E-13
  in kB      -3.68756     1.52970    -3.60966    -0.00000    -0.00000     0.66053
  largest force 17.1 meV/Å
point 8
DAV:  14    -0.301297100610E+03    0.53515E-07   -0.59115E-07  1440   0.188E-02
   1 F= -.30129710E+03 E0= -.30129710E+03  d E =-.126148E-13
  in kB      -3.72962     1.56516    -3.74860    -0.00000    -0.00000     0.58240
  largest force 8.2 meV/Å
point 9
DAV:  14    -0.301297099096E+03   -0.66870E-07   -0.12955E-06  1576   0.248E-02
   1 F= -.30129710E+03 E0= -.30129710E+03  d E =-.644925E-13
  in kB      -3.86053     1.15974    -3.88273    -0.00000    -0.00000     0.64457
  largest force 9.7 meV/Å
point 10
DAV:  14    -0.301297114327E+03   -0.10004E-08   -0.70466E-07  1480   0.220E-02
   1 F= -.30129711E+03 E0= -.30129711E+03  d E =-.203081E-13
  in kB      -3.81411     1.33455    -3.71979    -0.00000    -0.00000     0.63872
  largest force 5.8 meV/Å
point 11
DAV:  14    -0.301297115241E+03    0.80439E-07   -0.10274E-06  1456   0.234E-02
   1 F= -.30129712E+03 E0= -.30129712E+03  d E =-.281910E-13
  in kB      -3.71599     1.39924    -3.86505    -0.00000    -0.00000     0.65248
  largest force 6.9 meV/Å
point 12
DAV:  16    -0.301294349029E+03   -0.12153E-05   -0.12189E-05  2552   0.467E-02
   1 F= -.30129435E+03 E0= -.30129435E+03  d E =-.187913E-12
  in kB      -4.00897     1.16882    -5.22349    -0.00000    -0.00000     0.71219
  largest force 43.7 meV/Å
point 13
DAV:  16    -0.301297075744E+03    0.97126E-06   -0.11007E-05  2640   0.380E-02
   1 F= -.30129708E+03 E0= -.30129708E+03  d E =-.447692E-13
  in kB      -3.91287     1.13091    -4.10327    -0.00000    -0.00000     0.69507
  largest force 8.9 meV/Å
point 14
DAV:  14    -0.301297009039E+03   -0.12291E-06   -0.79917E-07  1480   0.239E-02
   1 F= -.30129701E+03 E0= -.30129701E+03  d E =-.516621E-13
  in kB      -3.79154     1.16377    -4.03313    -0.00000    -0.00000     0.73417
  largest force 10.9 meV/Å
point 15
DAV:  14    -0.301297094748E+03    0.10312E-06   -0.69069E-07  1496   0.198E-02
   1 F= -.30129709E+03 E0= -.30129709E+03  d E =-.371590E-13
  in kB      -3.78229     1.23842    -3.89989    -0.00000    -0.00000     0.68715
  largest force 8.0 meV/Å
point 16
DAV:  14    -0.301296996496E+03   -0.10458E-06   -0.58414E-07  1448   0.187E-02
   1 F= -.30129700E+03 E0= -.30129700E+03  d E =-.378720E-13
  in kB      -3.73139     1.14885    -3.67953    -0.00000    -0.00000     0.71344
  largest force 23.1 meV/Å
point 17
DAV:  14    -0.301297090526E+03   -0.60900E-08   -0.35985E-07  1252   0.148E-02
   1 F= -.30129709E+03 E0= -.30129709E+03  d E =-.320380E-13
  in kB      -3.72941     1.29004    -3.80709    -0.00000    -0.00000     0.69321
  largest force 7.9 meV/Å
point 18
DAV:  14    -0.301297071960E+03   -0.53235E-07   -0.41258E-07  1316   0.153E-02
   1 F= -.30129707E+03 E0= -.30129707E+03  d E =-.456681E-13
  in kB      -3.77939     1.12115    -3.81189    -0.00000    -0.00000     0.71118
  largest force 16.6 meV/Å
point 19
DAV:  14    -0.301297114424E+03    0.64236E-07   -0.98899E-07  1816   0.207E-02
   1 F= -.30129711E+03 E0= -.30129711E+03  d E =-.205446E-13
  in kB      -3.80910     1.32471    -3.71579    -0.00000    -0.00000     0.63901
  largest force 6.5 meV/Å
point 20
DAV:  14    -0.301297114662E+03   -0.18808E-07   -0.18529E-07  1224   0.990E-03
   1 F= -.30129711E+03 E0= -.30129711E+03  d E =-.209663E-13
  in kB      -3.81931     1.32174    -3.72428    -0.00000    -0.00000     0.63996
  largest force 4.6 meV/Å
```

The last point's cell, positions and forces are:

```
  volume of cell :      373.48
      direct lattice vectors                 reciprocal lattice vectors
     1.948648300 -0.000000000 -4.732751100     0.000076949  0.000000000 -0.211261914
    -6.399999400 -6.164149300 -0.002331100    -0.078113293 -0.081114194 -0.032162126
    -6.399999400  6.164149300 -0.002331100    -0.078113293  0.081114194 -0.032162126

 POSITION                                       TOTAL-FORCE (eV/Angst)
 -----------------------------------------------------------------------------------
     -4.38134     -1.60224     -2.46569        -0.001993     -0.000032     -0.002843
    -10.21947      1.72745     -0.57122        -0.000249     -0.000660      0.000765
     -7.39071      1.39885     -1.29803        -0.000319      0.000413     -0.001107
     -2.45396     -1.83019     -0.66326        -0.000224     -0.000074     -0.000241
     -2.45396      1.83019     -0.66326        -0.000224      0.000074     -0.000241
    -10.21947     -1.72745     -0.57122        -0.000249      0.000660      0.000765
     -5.76960     -4.23892     -2.33954        -0.000180     -0.002561     -0.002300
     -9.26459     -0.00000     -2.54427         0.000915      0.000000      0.002118
     -2.04780     -2.67286     -3.12053         0.000433      0.000124      0.002331
     -4.21630      3.53277     -4.57205        -0.000622      0.001903     -0.001421
     -2.04780      2.67286     -3.12053         0.000433     -0.000124      0.002331
     -4.21630     -3.53277     -4.57205        -0.000622     -0.001903     -0.001421
     -7.39071     -1.39885     -1.29803        -0.000319     -0.000413     -0.001107
     -2.17902     -0.00000     -2.69022         0.001602      0.000000      0.003703
     -4.38134      1.60224     -2.46569        -0.001993      0.000032     -0.002843
     -5.76960      4.23892     -2.33954        -0.000180      0.002561     -0.002300
    -12.37734     -0.00000     -0.43767         0.003921      0.000000      0.002468
     -6.79421     -0.00000     -3.49971        -0.004173     -0.000000     -0.001607
     -2.78477      1.57273     -2.22031        -0.001814     -0.001390     -0.001887
     -5.40333      4.56272     -0.80277         0.001825     -0.002868      0.000275
     -2.78477     -1.57273     -2.22031        -0.001814      0.001390     -0.001887
     -5.40333     -4.56272     -0.80277         0.001825      0.002868      0.000275
     -7.75128     -0.00000     -2.10486         0.003062      0.000000     -0.000988
     -6.29768      2.41269     -3.90402         0.000480     -0.002390      0.003581
     -6.29768     -2.41269     -3.90402         0.000480      0.002390      0.003581
 -----------------------------------------------------------------------------------
    total drift:                                0.002998      0.000007     -0.006337
```

Strain 3 is ε₃ = 1%, ε₄ = 1.5%.

```
point 1
DAV:  18    -0.301251352172E+03    0.11456E-06   -0.11645E-05  3912   0.536E-02
   1 F= -.30125135E+03 E0= -.30125135E+03  d E =-.375203E-16
  in kB     -14.21500   -16.94127   -32.73650     3.11615   -13.78616    -0.98435
  largest force 838.6 meV/Å
point 2
DAV:  20    -0.301290295510E+03    0.73525E-06   -0.90349E-06  3172   0.411E-02
   1 F= -.30129030E+03 E0= -.30129030E+03  d E =-.402792E-16
  in kB      -8.91520    -8.79383    -8.73720     0.30269    -2.86510    -2.13198
  largest force 209.4 meV/Å
point 3
DAV:  25    -0.301288456324E+03    0.40567E-06   -0.21968E-06  2592   0.350E-02
   1 F= -.30128846E+03 E0= -.30128846E+03  d E =-.266028E-20
  in kB      -6.30951    -8.57966    -6.20198    -0.34184    -1.49321     0.11793
  largest force 225.6 meV/Å
point 4
DAV:  19    -0.301295823914E+03   -0.13828E-06   -0.94955E-06  3032   0.466E-02
   1 F= -.30129582E+03 E0= -.30129582E+03  d E =-.893844E-19
  in kB      -8.00023    -8.25582    -8.76016     0.42089    -3.65078    -1.22335
  largest force 28.8 meV/Å
point 5
DAV:  18    -0.301296824614E+03   -0.20487E-06   -0.23915E-06  2448   0.480E-02
   1 F= -.30129682E+03 E0= -.30129682E+03  d E =-.969517E-15
  in kB      -8.63185    -9.55500   -10.58729     0.27580    -3.08038    -0.97704
  largest force 39.1 meV/Å
point 6
DAV:  14    -0.301296733434E+03   -0.57123E-06   -0.10099E-05  3872   0.559E-02
   1 F= -.30129673E+03 E0= -.30129673E+03  d E =-.298238E-13
  in kB      -8.41039    -9.22383   -10.03481     0.41200    -3.46507    -1.07750
  largest force 25.5 meV/Å
point 7
DAV:  14    -0.301296908278E+03    0.18551E-06   -0.41973E-06  2864   0.411E-02
   1 F= -.30129691E+03 E0= -.30129691E+03  d E =-.444101E-13
  in kB      -8.58155    -9.33278   -10.14814     0.28557    -3.22778    -1.04262
  largest force 22.5 meV/Å
point 8
DAV:  14    -0.301296825596E+03   -0.13543E-06   -0.90313E-07  1992   0.251E-02
   1 F= -.30129683E+03 E0= -.30129683E+03  d E =-.137423E-12
  in kB      -8.66131    -9.30991    -9.98316     0.32982    -3.47370    -1.06351
  largest force 50.6 meV/Å
point 9
DAV:  14    -0.301296910301E+03   -0.50131E-08   -0.64157E-07  1936   0.202E-02
   1 F= -.30129691E+03 E0= -.30129691E+03  d E =-.148416E-12
  in kB      -8.55657    -9.33221   -10.15965     0.30087    -3.29677    -1.03138
  largest force 9.2 meV/Å
point 10
DAV:  14    -0.301296913584E+03   -0.60394E-07   -0.83780E-07  1720   0.226E-02
   1 F= -.30129691E+03 E0= -.30129691E+03  d E =-.266247E-12
  in kB      -8.55354    -9.36373   -10.21330     0.32710    -3.33538    -1.02717
  largest force 20.7 meV/Å
point 11
DAV:  14    -0.301296914249E+03   -0.27634E-07   -0.43624E-07  1640   0.170E-02
   1 F= -.30129691E+03 E0= -.30129691E+03  d E =-.300381E-12
  in kB      -8.57666    -9.38134   -10.25316     0.32599    -3.29338    -1.06493
  largest force 11.4 meV/Å
point 12
DAV:  14    -0.301296921439E+03   -0.15663E-06   -0.10346E-06  2048   0.241E-02
   1 F= -.30129692E+03 E0= -.30129692E+03  d E =-.492382E-12
  in kB      -8.57643    -9.42534   -10.26496     0.28063    -3.22131    -0.99346
  largest force 11.5 meV/Å
point 13
DAV:  14    -0.301296921940E+03    0.97905E-07   -0.79282E-07  1968   0.224E-02
   1 F= -.30129692E+03 E0= -.30129692E+03  d E =-.352055E-12
  in kB      -8.52736    -9.33670   -10.14109     0.30664    -3.29346    -1.00965
  largest force 10.3 meV/Å
point 14
DAV:  14    -0.301296936127E+03   -0.46741E-07   -0.51180E-07  1648   0.186E-02
   1 F= -.30129694E+03 E0= -.30129694E+03  d E =-.625871E-12
  in kB      -8.55764    -9.43297   -10.21965     0.32538    -3.27494    -1.02310
  largest force 9.0 meV/Å
point 15
DAV:  14    -0.301296937653E+03   -0.49615E-07   -0.54623E-07  1920   0.185E-02
   1 F= -.30129694E+03 E0= -.30129694E+03  d E =-.604974E-12
  in kB      -8.54929    -9.43777   -10.27672     0.27956    -3.23878    -1.00884
  largest force 9.1 meV/Å
point 16
DAV:  14    -0.301296927819E+03    0.46235E-07   -0.74111E-07  1888   0.222E-02
   1 F= -.30129693E+03 E0= -.30129693E+03  d E =-.458802E-12
  in kB      -8.57139    -9.40741   -10.24793     0.33383    -3.27608    -1.00691
  largest force 8.9 meV/Å
point 17
DAV:  14    -0.301296926249E+03   -0.48745E-07   -0.42657E-07  1680   0.163E-02
   1 F= -.30129693E+03 E0= -.30129693E+03  d E =-.495052E-12
  in kB      -8.59358    -9.44827   -10.29416     0.33055    -3.25884    -0.98198
  largest force 17.1 meV/Å
point 18
DAV:  14    -0.301296940575E+03   -0.12442E-07   -0.62569E-07  1720   0.200E-02
   1 F= -.30129694E+03 E0= -.30129694E+03  d E =-.492810E-12
  in kB      -8.58386    -9.41925   -10.30157     0.31833    -3.25583    -1.01065
  largest force 11.6 meV/Å
point 19
DAV:  14    -0.301296927979E+03    0.12715E-07   -0.51079E-07  1640   0.193E-02
   1 F= -.30129693E+03 E0= -.30129693E+03  d E =-.473655E-12
  in kB      -8.56172    -9.39871   -10.23843     0.33143    -3.27235    -1.00501
  largest force 11.5 meV/Å
point 20
DAV:  14    -0.301296928267E+03   -0.15050E-07   -0.15665E-07  1560   0.985E-03
   1 F= -.30129693E+03 E0= -.30129693E+03  d E =-.477137E-12
  in kB      -8.56830    -9.40431   -10.24365     0.33073    -3.27158    -1.00552
  largest force 8.9 meV/Å
```

The last point's cell, positions and forces are:

```
  volume of cell :      381.00
      direct lattice vectors                 reciprocal lattice vectors
     1.948648300 -0.035495600 -4.780078600     0.000076948  0.001568864 -0.209181862
    -6.399999400 -6.226430900 -0.049052500    -0.078113293 -0.080068684 -0.031249120
    -6.399999400  6.226395900  0.044343700    -0.078113293  0.080546366 -0.032441805

 POSITION                                       TOTAL-FORCE (eV/Angst)
 -----------------------------------------------------------------------------------
     -4.35590     -1.61436     -2.57575        -0.000947      0.000983      0.000103
    -10.24192      1.70447     -0.51137         0.000378      0.001890      0.000679
     -7.41175      1.39614     -1.31711        -0.001085      0.000652     -0.000025
     -2.45475     -1.92911     -0.75640         0.000449     -0.000051      0.001837
     -2.47322      1.88383     -0.66060         0.001245      0.000497      0.000366
    -10.22461     -1.74179     -0.58095        -0.000720     -0.003257      0.000664
     -5.78868     -4.21355     -2.31405        -0.000454     -0.000674      0.001302
     -9.25926     -0.02559     -2.56892        -0.001929     -0.001714      0.002037
     -2.00962     -2.64048     -3.24585        -0.000491     -0.000301     -0.000032
     -4.22390      3.52385     -4.61358        -0.002958     -0.001542     -0.000475
     -2.04354      2.68830     -3.12396         0.000728      0.001099     -0.000341
     -4.24640     -3.69814     -4.56232         0.000920     -0.001383     -0.002378
     -7.39184     -1.40213     -1.28264         0.000591     -0.000011      0.000941
     -2.16161      0.01504     -2.66238         0.002181      0.001372     -0.000414
     -4.37398      1.60435     -2.48565        -0.000663     -0.000456     -0.001337
     -5.74009      4.22099     -2.33602         0.000000      0.001519      0.000237
    -12.39298     -0.03778     -0.50629         0.003335      0.000141      0.002161
     -6.78298     -0.02638     -3.50452        -0.003102     -0.000190     -0.000906
     -2.78083      1.59197     -2.21666         0.001669      0.003496      0.000218
     -5.40530      4.58508     -0.80059         0.002310     -0.004714      0.001027
     -2.76415     -1.58861     -2.30138        -0.000088      0.008623     -0.002112
     -5.42581     -4.63453     -0.80087         0.003141     -0.002488      0.001352
     -7.74913     -0.01474     -2.11528        -0.004044     -0.000776     -0.003935
     -6.29532      2.39472     -3.93677        -0.001110     -0.000637     -0.000179
     -6.29880     -2.45548     -3.96350         0.000645     -0.002078     -0.000789
 -----------------------------------------------------------------------------------
    total drift:                                0.006650      0.013678     -0.006671
```

Strain 3 reversed is ε₃ = −1%, ε₄ = −1.5%.

```
point 1
DAV:  23    -0.301248845363E+03    0.21793E-06   -0.11607E-06  2488   0.281E-02
   1 F= -.30124885E+03 E0= -.30124885E+03  d E =-.257508E-16
  in kB       1.85077     4.83722    21.96904    -3.30640    14.62247     1.09945
  largest force 931.2 meV/Å
point 2
DAV:  21    -0.301288393222E+03    0.58434E-06   -0.50718E-06  2964   0.344E-02
   1 F= -.30128839E+03 E0= -.30128839E+03  d E =-.441581E-30
  in kB      -7.47803    -9.02401    -7.54034    -1.47422     3.85627     0.84972
  largest force 144.9 meV/Å
point 3
DAV:  22    -0.301287760804E+03   -0.24977E-06   -0.74810E-06  3584   0.458E-02
   1 F= -.30128776E+03 E0= -.30128776E+03  d E =-.520935E-23
  in kB      -5.29426    -1.59982    -3.83749     0.35439     2.28577     0.73600
  largest force 185.4 meV/Å
point 4
DAV:  30    -0.301294021816E+03    0.69508E-06   -0.76424E-07  1940   0.246E-02
   1 F= -.30129402E+03 E0= -.30129402E+03  d E =-.148618E-11
  in kB      -4.79609    -5.29445    -4.04107    -1.04004     3.63839     1.17295
  largest force 30.8 meV/Å
point 5
DAV:  18    -0.301296582840E+03   -0.56493E-06   -0.93017E-06  3736   0.453E-02
   1 F= -.30129658E+03 E0= -.30129658E+03  d E =-.101852E-14
  in kB      -4.24791    -3.54395    -2.27330    -0.45512     3.59990     1.03964
  largest force 32.3 meV/Å
point 6
DAV:  15    -0.301296408334E+03    0.41586E-06   -0.55057E-06  3176   0.398E-02
   1 F= -.30129641E+03 E0= -.30129641E+03  d E =-.358543E-15
  in kB      -4.83562    -3.89164    -2.75892    -0.49716     3.68204     0.99264
  largest force 19.6 meV/Å
point 7
DAV:  14    -0.301296775262E+03    0.55847E-07   -0.83353E-06  3464   0.551E-02
   1 F= -.30129678E+03 E0= -.30129678E+03  d E =-.650899E-14
  in kB      -4.79793    -4.16904    -2.96479    -0.53701     3.76892     0.95290
  largest force 24.3 meV/Å
point 8
DAV:  14    -0.301296667912E+03    0.91695E-07   -0.18265E-06  2464   0.311E-02
   1 F= -.30129667E+03 E0= -.30129667E+03  d E =-.147419E-13
  in kB      -5.28303    -4.54435    -3.41650    -0.61789     3.93825     0.77431
  largest force 47.0 meV/Å
point 9
DAV:  14    -0.301296842777E+03    0.11216E-07   -0.74832E-07  2016   0.222E-02
   1 F= -.30129684E+03 E0= -.30129684E+03  d E =-.763359E-14
  in kB      -4.81758    -4.11631    -2.96276    -0.55077     3.77283     0.90555
  largest force 10.0 meV/Å
point 10
DAV:  14    -0.301296900630E+03    0.93969E-08   -0.52616E-07  1880   0.187E-02
   1 F= -.30129690E+03 E0= -.30129690E+03  d E =-.745799E-14
  in kB      -4.84734    -4.17589    -3.02319    -0.50876     3.65234     0.93176
  largest force 9.4 meV/Å
point 11
DAV:  14    -0.301296892272E+03   -0.31207E-07   -0.51432E-07  1656   0.190E-02
   1 F= -.30129689E+03 E0= -.30129689E+03  d E =-.510870E-14
  in kB      -4.75539    -4.08306    -2.87670    -0.52310     3.68301     0.94893
  largest force 12.8 meV/Å
point 12
DAV:  14    -0.301296888955E+03   -0.68259E-07   -0.67882E-07  1848   0.215E-02
   1 F= -.30129689E+03 E0= -.30129689E+03  d E =-.434678E-14
  in kB      -4.75247    -3.99842    -2.80167    -0.51278     3.71797     0.93290
  largest force 9.7 meV/Å
point 13
DAV:  14    -0.301296921657E+03    0.12264E-06   -0.73101E-07  1908   0.250E-02
   1 F= -.30129692E+03 E0= -.30129692E+03  d E =-.815383E-14
  in kB      -4.77772    -4.16164    -3.02165    -0.48585     3.61977     0.93196
  largest force 9.6 meV/Å
point 14
DAV:  14    -0.301296905713E+03    0.10286E-06   -0.95796E-07  2104   0.244E-02
   1 F= -.30129691E+03 E0= -.30129691E+03  d E =-.369708E-14
  in kB      -4.80091    -4.07544    -2.84898    -0.51318     3.62515     0.91416
  largest force 11.9 meV/Å
point 15
DAV:  14    -0.301296916791E+03   -0.15501E-06   -0.12664E-06  1928   0.291E-02
   1 F= -.30129692E+03 E0= -.30129692E+03  d E =-.310130E-14
  in kB      -4.74930    -3.99180    -2.78897    -0.45541     3.64078     0.95242
  largest force 15.8 meV/Å
point 16
DAV:  14    -0.301296897895E+03    0.21869E-06   -0.17973E-06  2472   0.304E-02
   1 F= -.30129690E+03 E0= -.30129690E+03  d E =-.444943E-14
  in kB      -4.82264    -4.08513    -3.00771    -0.49718     3.63105     0.91532
  largest force 14.4 meV/Å
point 17
DAV:  14    -0.301296904211E+03    0.42420E-06   -0.12928E-06  2352   0.284E-02
   1 F= -.30129690E+03 E0= -.30129690E+03  d E =-.498314E-14
  in kB      -4.70167    -4.08431    -2.76645    -0.51371     3.54552     0.88723
  largest force 14.4 meV/Å
point 18
DAV:  14    -0.301296950947E+03   -0.12580E-06   -0.88047E-07  1976   0.249E-02
   1 F= -.30129695E+03 E0= -.30129695E+03  d E =-.280912E-14
  in kB      -4.81992    -3.97932    -2.86600    -0.46173     3.61818     0.93715
  largest force 15.8 meV/Å
point 19
DAV:  14    -0.301296900552E+03    0.22697E-07   -0.89916E-07  1912   0.252E-02
   1 F= -.30129690E+03 E0= -.30129690E+03  d E =-.822806E-14
  in kB      -4.84985    -4.18617    -3.03140    -0.50851     3.65085     0.93495
  largest force 14.7 meV/Å
point 20
DAV:  14    -0.301296900896E+03   -0.17659E-07   -0.18078E-07  1596   0.103E-02
   1 F= -.30129690E+03 E0= -.30129690E+03  d E =-.817300E-14
  in kB      -4.85705    -4.19189    -3.03639    -0.50789     3.65014     0.93533
  largest force 8.0 meV/Å
```

The last point's cell, positions and forces are:

```
  volume of cell :      373.45
      direct lattice vectors                 reciprocal lattice vectors
     1.948648300  0.035495600 -4.685423600     0.000076949 -0.001600560 -0.213407997
    -6.399999400 -6.226395900  0.044390300    -0.078113293 -0.080551281 -0.033097232
    -6.399999400  6.226430900 -0.049005900    -0.078113293  0.080063949 -0.031880451

 POSITION                                       TOTAL-FORCE (eV/Angst)
 -----------------------------------------------------------------------------------
     -4.39154     -1.61042     -2.40001         0.003413     -0.000383     -0.000316
    -10.21271      1.77139     -0.59906        -0.002042      0.000997     -0.001029
     -7.36592      1.41419     -1.28007         0.003400     -0.002423      0.000505
     -2.45964     -1.82579     -0.60166        -0.002566     -0.000690     -0.006538
     -2.44413      1.86427     -0.68892         0.000340      0.002385     -0.000968
    -10.22923     -1.73673     -0.53567        -0.004279      0.001005     -0.000004
     -5.75756     -4.29015     -2.32958         0.002140      0.000793      0.002971
     -9.25655      0.02177     -2.51463         0.000939      0.003292      0.000552
     -2.06328     -2.69807     -3.04355         0.000908     -0.001683     -0.000205
     -4.23325      3.67545     -4.48711         0.002508      0.005511      0.003491
     -2.03368      2.65760     -3.15604        -0.002042     -0.003272     -0.001359
     -4.21499     -3.50836     -4.53334        -0.000011      0.002284     -0.000726
     -7.38263     -1.40096     -1.30648        -0.002184      0.000693     -0.001190
     -2.18835     -0.01445     -2.66160        -0.000040     -0.003344      0.002249
     -4.37636      1.62080     -2.48398         0.003599     -0.000288      0.001026
     -5.80749      4.28890     -2.31414        -0.001392     -0.004989      0.004329
    -12.36096      0.03849     -0.43057         0.001370      0.003138     -0.001352
     -6.79515      0.02541     -3.48739         0.000137     -0.000029      0.000515
     -2.77898      1.57773     -2.23882         0.002702     -0.006109      0.004469
     -5.41533      4.64089     -0.79141        -0.001370      0.001213     -0.001879
     -2.79289     -1.58010     -2.15961         0.000657      0.000949      0.002841
     -5.39617     -4.59241     -0.78746        -0.002252      0.002874     -0.004996
     -7.73954      0.01554     -2.08889        -0.002691     -0.003441     -0.003067
     -6.30123      2.46508     -3.87422        -0.003945      0.002865      0.004101
     -6.29888     -2.40611     -3.84541         0.002702     -0.001347     -0.003420
 -----------------------------------------------------------------------------------
    total drift:                                0.002013     -0.004945      0.001850
```

Strain 4 is ε₅ = 1.5%, ε₆ = 1.5%.

```
point 1
DAV:  92    -0.301268081845E+03   -0.89183E-06   -0.16955E-06  2124   0.259E-02
   1 F= -.30126808E+03 E0= -.30126808E+03  d E =-.131777E-19
  in kB     -10.95472    -2.34304    -7.62240   -10.57122     3.38632   -11.98649
  largest force 827.7 meV/Å
point 2
DAV:  19    -0.301294409043E+03   -0.68830E-06   -0.57924E-06  2960   0.349E-02
   1 F= -.30129441E+03 E0= -.30129441E+03  d E =-.424568E-19
  in kB      -9.47843    -7.92512    -8.76247    -1.75031     0.98439    -4.00046
  largest force 72.5 meV/Å
point 3
DAV:  19    -0.301293823178E+03   -0.17649E-06   -0.43064E-06  2820   0.380E-02
   1 F= -.30129382E+03 E0= -.30129382E+03  d E =-.118584E-17
  in kB      -7.20058    -7.16564    -6.36354    -2.57461     0.01603    -3.36683
  largest force 79.1 meV/Å
point 4
DAV:  18    -0.301295965389E+03    0.57677E-06   -0.95317E-06  3184   0.482E-02
   1 F= -.30129597E+03 E0= -.30129597E+03  d E =-.179273E-14
  in kB      -8.52665    -7.63634    -7.99524    -2.36346     0.41289    -3.92394
  largest force 9.8 meV/Å
point 5
DAV:  14    -0.301296061374E+03   -0.41735E-06   -0.53540E-06  3144   0.403E-02
   1 F= -.30129606E+03 E0= -.30129606E+03  d E =-.870229E-13
  in kB      -8.50093    -7.79437    -7.94175    -2.41063     0.28934    -3.95409
  largest force 24.5 meV/Å
point 6
DAV:  14    -0.301296103989E+03    0.65767E-07   -0.28689E-06  2712   0.344E-02
   1 F= -.30129610E+03 E0= -.30129610E+03  d E =-.503931E-13
  in kB      -8.66209    -7.63610    -7.96878    -2.54052     0.40907    -3.93867
  largest force 17.4 meV/Å
point 7
DAV:  14    -0.301296137401E+03   -0.11447E-06   -0.12776E-06  1984   0.307E-02
   1 F= -.30129614E+03 E0= -.30129614E+03  d E =-.723810E-13
  in kB      -8.66243    -7.83880    -8.12120    -2.45589     0.26838    -3.97383
  largest force 14.4 meV/Å
point 8
DAV:  14    -0.301296116341E+03    0.15943E-06   -0.34103E-06  2748   0.410E-02
   1 F= -.30129612E+03 E0= -.30129612E+03  d E =-.133001E-13
  in kB      -8.59440    -7.51254    -7.76537    -2.50289     0.43509    -4.03827
  largest force 16.8 meV/Å
point 9
DAV:  14    -0.301296103091E+03    0.15414E-06   -0.11966E-06  2016   0.319E-02
   1 F= -.30129610E+03 E0= -.30129610E+03  d E =-.118171E-12
  in kB      -8.59616    -7.69344    -7.91867    -2.58914     0.23631    -3.92486
  largest force 17.2 meV/Å
point 10
DAV:  14    -0.301296133040E+03    0.29147E-06   -0.19014E-06  2304   0.338E-02
   1 F= -.30129613E+03 E0= -.30129613E+03  d E =-.395139E-13
  in kB      -8.66861    -7.71494    -7.99642    -2.54035     0.33600    -3.97962
  largest force 15.5 meV/Å
point 11
DAV:  14    -0.301296093043E+03    0.12042E-06   -0.28453E-06  2520   0.385E-02
   1 F= -.30129609E+03 E0= -.30129609E+03  d E =-.391067E-13
  in kB      -8.60026    -7.69732    -7.79001    -2.44280     0.36536    -4.05935
  largest force 15.9 meV/Å
point 12
DAV:  14    -0.301296139354E+03    0.22188E-06   -0.15872E-06  2448   0.279E-02
   1 F= -.30129614E+03 E0= -.30129614E+03  d E =-.545116E-13
  in kB      -8.60505    -7.61881    -7.98120    -2.58631     0.33512    -3.96616
  largest force 13.7 meV/Å
point 13
DAV:  14    -0.301296147516E+03    0.55967E-07   -0.11705E-06  2240   0.283E-02
   1 F= -.30129615E+03 E0= -.30129615E+03  d E =-.266247E-13
  in kB      -8.63846    -7.60434    -7.83713    -2.53750     0.26535    -4.01904
  largest force 8.2 meV/Å
point 14
DAV:  14    -0.301296134722E+03    0.14916E-08   -0.13637E-06  2088   0.333E-02
   1 F= -.30129613E+03 E0= -.30129613E+03  d E =-.158274E-12
  in kB      -8.58675    -7.85389    -8.01997    -2.51037     0.40099    -3.98428
  largest force 12.3 meV/Å
point 15
DAV:  14    -0.301296144782E+03    0.26376E-06   -0.12122E-06  2120   0.279E-02
   1 F= -.30129614E+03 E0= -.30129614E+03  d E =-.257902E-13
  in kB      -8.63255    -7.53530    -7.88169    -2.53387     0.31193    -4.01151
  largest force 8.1 meV/Å
point 16
DAV:  14    -0.301296161375E+03    0.14923E-06   -0.90722E-07  1920   0.268E-02
   1 F= -.30129616E+03 E0= -.30129616E+03  d E =-.340839E-13
  in kB      -8.63965    -7.65246    -7.91630    -2.57712     0.30820    -4.02466
  largest force 11.4 meV/Å
point 17
DAV:  14    -0.301296157230E+03    0.50397E-07   -0.89410E-07  1920   0.268E-02
   1 F= -.30129616E+03 E0= -.30129616E+03  d E =-.331109E-13
  in kB      -8.64979    -7.66440    -7.92469    -2.51527     0.33040    -4.02593
  largest force 15.4 meV/Å
point 18
DAV:  14    -0.301296154469E+03    0.12065E-06   -0.87899E-07  1904   0.258E-02
   1 F= -.30129615E+03 E0= -.30129615E+03  d E =-.470571E-13
  in kB      -8.61971    -7.62878    -7.89774    -2.52054     0.32772    -4.00963
  largest force 13.3 meV/Å
point 19
DAV:  14    -0.301296144964E+03   -0.13908E-07   -0.76759E-07  1920   0.232E-02
   1 F= -.30129614E+03 E0= -.30129614E+03  d E =-.255655E-13
  in kB      -8.63278    -7.52415    -7.88816    -2.53603     0.30719    -4.00975
  largest force 9.1 meV/Å
point 20
DAV:  14    -0.301296145399E+03   -0.18525E-07   -0.18620E-07  1572   0.108E-02
   1 F= -.30129615E+03 E0= -.30129615E+03  d E =-.254791E-13
  in kB      -8.63099    -7.52317    -7.88603    -2.53560     0.30470    -4.01061
  largest force 6.1 meV/Å
```

The last point's cell, positions and forces are:

```
  volume of cell :      377.21
      direct lattice vectors                 reciprocal lattice vectors
     1.913152700  0.014614900 -4.718136200     0.001661600 -0.000012462 -0.211274377
    -6.446715000 -6.274413400 -0.050331100    -0.077278497 -0.079723463 -0.031582538
    -6.353318800  6.178413400 -0.050331100    -0.078483179  0.080891676 -0.031573502

 POSITION                                       TOTAL-FORCE (eV/Angst)
 -----------------------------------------------------------------------------------
     -4.42806     -1.63714     -2.50933         0.001506     -0.000963      0.000294
    -10.20118      1.66154     -0.62710        -0.000501      0.000230     -0.001760
     -7.37735      1.33498     -1.34545        -0.000919     -0.000878      0.002762
     -2.52672     -1.89428     -0.67628        -0.000388      0.000929      0.001395
     -2.42920      1.85020     -0.70317         0.000300     -0.001239      0.000014
    -10.24495     -1.84114     -0.66190        -0.000660      0.001243      0.000695
     -5.78221     -4.29163     -2.36732        -0.001224     -0.000429      0.001526
     -9.27393     -0.03154     -2.60121        -0.000926      0.001955     -0.003087
     -2.09449     -2.71817     -3.12998         0.002952     -0.001056      0.001554
     -4.24515      3.58107     -4.58727         0.000728     -0.000785     -0.003723
     -2.03351      2.62695     -3.17749        -0.002520      0.000228      0.002536
     -4.28210     -3.60799     -4.58474         0.000945      0.001542      0.000936
     -7.41759     -1.47651     -1.38824        -0.002888     -0.002429     -0.000498
     -2.21045     -0.04140     -2.67866        -0.001294      0.000056     -0.002348
     -4.37917      1.60597     -2.48944        -0.000387      0.000331      0.002234
     -5.76580      4.23139     -2.37324         0.003278      0.001797      0.000179
    -12.36092     -0.07664     -0.54826        -0.000454      0.000850     -0.000910
     -6.81174     -0.04925     -3.56533         0.002863      0.000610      0.001926
     -2.78101      1.55655     -2.24827         0.001163     -0.000477      0.001105
     -5.38234      4.57645     -0.84569         0.003237      0.000681     -0.001814
     -2.83688     -1.61576     -2.23449         0.002012     -0.000236     -0.000521
     -5.42717     -4.64562     -0.83471        -0.000499     -0.000387      0.000374
     -7.75937     -0.05384     -2.16649        -0.005666     -0.002233     -0.000383
     -6.30216      2.38759     -3.94487        -0.001554      0.002241     -0.000137
     -6.35690     -2.48400     -3.95481         0.000895     -0.001579     -0.002348
 -----------------------------------------------------------------------------------
    total drift:                               -0.008743     -0.003929     -0.002163
```

Strain 4 reversed is ε₅ = −1.5%, ε₆ = −1.5%.

```
point 1
DAV:  68    -0.301267536169E+03    0.17150E-05   -0.63240E-06  2028   0.699E-02
   1 F= -.30126754E+03 E0= -.30126754E+03  d E =-.903780E-27
  in kB      -1.60462   -10.13470    -5.11770    10.20549    -3.05263    11.81474
  largest force 789.8 meV/Å
point 2
DAV:  19    -0.301292920140E+03   -0.20369E-06   -0.71599E-06  2976   0.392E-02
   1 F= -.30129292E+03 E0= -.30129292E+03  d E =-.195315E-14
  in kB      -4.86780    -6.27908    -5.08816     1.59847    -0.68491     3.59226
  largest force 57.3 meV/Å
point 3
DAV:  19    -0.301293209683E+03   -0.63342E-06   -0.93472E-06  3440   0.427E-02
   1 F= -.30129321E+03 E0= -.30129321E+03  d E =-.615302E-13
  in kB      -4.23865    -5.16612    -5.11123     2.11571     0.13541     3.35726
  largest force 87.7 meV/Å
point 4
DAV:  17    -0.301294822368E+03   -0.69684E-06   -0.73903E-06  2936   0.392E-02
   1 F= -.30129482E+03 E0= -.30129482E+03  d E =-.114545E-13
  in kB      -4.07636    -5.20961    -4.69371     2.74093    -0.23103     3.97348
  largest force 23.0 meV/Å
point 5
DAV:  17    -0.301293080260E+03    0.41745E-06   -0.68633E-06  3032   0.376E-02
   1 F= -.30129308E+03 E0= -.30129308E+03  d E =-.109539E-12
  in kB      -4.78270    -6.32334    -5.66127     2.46138    -0.67903     4.23051
  largest force 57.6 meV/Å
point 6
DAV:  16    -0.301295007470E+03   -0.34303E-07   -0.54106E-06  2968   0.351E-02
   1 F= -.30129501E+03 E0= -.30129501E+03  d E =-.224526E-12
  in kB      -4.31457    -5.74893    -5.16089     2.47028    -0.44196     4.06607
  largest force 15.5 meV/Å
point 7
DAV:  14    -0.301294248197E+03    0.85446E-06   -0.86694E-06  3432   0.405E-02
   1 F= -.30129425E+03 E0= -.30129425E+03  d E =-.103468E-11
  in kB      -4.68117    -6.11574    -5.61849     2.23118    -0.49511     4.01170
  largest force 37.3 meV/Å
point 8
DAV:  14    -0.301294977482E+03    0.67904E-06   -0.43122E-06  2936   0.328E-02
   1 F= -.30129498E+03 E0= -.30129498E+03  d E =-.357909E-12
  in kB      -4.38720    -5.67562    -5.16695     2.42107    -0.38062     3.96987
  largest force 11.0 meV/Å
point 9
DAV:  14    -0.301294983940E+03   -0.17426E-06   -0.98655E-07  2088   0.275E-02
   1 F= -.30129498E+03 E0= -.30129498E+03  d E =-.576327E-12
  in kB      -4.37672    -5.72581    -5.29935     2.40904    -0.44123     4.00925
  largest force 15.8 meV/Å
point 10
DAV:  14    -0.301295025400E+03    0.19827E-06   -0.12644E-06  1956   0.306E-02
   1 F= -.30129503E+03 E0= -.30129503E+03  d E =-.650421E-12
  in kB      -4.41599    -5.73771    -5.25745     2.44246    -0.39677     3.97407
  largest force 15.6 meV/Å
point 11
DAV:  14    -0.301295017799E+03    0.16705E-06   -0.86202E-07  1920   0.290E-02
   1 F= -.30129502E+03 E0= -.30129502E+03  d E =-.251948E-12
  in kB      -4.20502    -5.51970    -4.96496     2.48806    -0.38540     3.98319
  largest force 15.8 meV/Å
point 12
DAV:  14    -0.301295087483E+03   -0.16772E-06   -0.15798E-06  1976   0.319E-02
   1 F= -.30129509E+03 E0= -.30129509E+03  d E =-.846773E-12
  in kB      -4.31899    -5.73400    -5.24471     2.42664    -0.35490     4.02051
  largest force 21.0 meV/Å
point 13
DAV:  14    -0.301295053427E+03    0.30554E-06   -0.10800E-06  2168   0.298E-02
   1 F= -.30129505E+03 E0= -.30129505E+03  d E =-.470118E-12
  in kB      -4.38384    -5.60951    -5.16131     2.50735    -0.49896     3.93887
  largest force 15.0 meV/Å
point 14
DAV:  14    -0.301295053350E+03    0.15573E-06   -0.90661E-07  1992   0.272E-02
   1 F= -.30129505E+03 E0= -.30129505E+03  d E =-.360021E-12
  in kB      -4.29678    -5.59828    -5.06151     2.47328    -0.33156     3.96742
  largest force 9.7 meV/Å
point 15
DAV:  14    -0.301295093354E+03   -0.15354E-06   -0.12745E-06  2040   0.294E-02
   1 F= -.30129509E+03 E0= -.30129509E+03  d E =-.920352E-12
  in kB      -4.26874    -5.73113    -5.20087     2.47965    -0.40992     3.99169
  largest force 14.3 meV/Å
point 16
DAV:  14    -0.301295013558E+03    0.41501E-06   -0.18613E-06  2248   0.352E-02
   1 F= -.30129501E+03 E0= -.30129501E+03  d E =-.185518E-12
  in kB      -4.42615    -5.51391    -4.98413     2.48277    -0.41008     3.91585
  largest force 17.9 meV/Å
point 17
DAV:  14    -0.301295108098E+03    0.20684E-06   -0.12500E-06  2048   0.322E-02
   1 F= -.30129511E+03 E0= -.30129511E+03  d E =-.762904E-12
  in kB      -4.28210    -5.69185    -5.16562     2.49497    -0.38018     3.99622
  largest force 15.2 meV/Å
point 18
DAV:  14    -0.301295087210E+03    0.72614E-08   -0.57140E-07  1860   0.208E-02
   1 F= -.30129509E+03 E0= -.30129509E+03  d E =-.308142E-12
  in kB      -4.37599    -5.59448    -5.10400     2.49880    -0.38000     3.90078
  largest force 18.3 meV/Å
point 19
DAV:  14    -0.301295053447E+03   -0.10381E-06   -0.63500E-07  1944   0.215E-02
   1 F= -.30129505E+03 E0= -.30129505E+03  d E =-.368876E-12
  in kB      -4.27343    -5.57744    -5.02664     2.47507    -0.32670     3.97130
  largest force 9.9 meV/Å
point 20
DAV:  14    -0.301295054075E+03   -0.16331E-07   -0.17756E-07  1548   0.106E-02
   1 F= -.30129505E+03 E0= -.30129505E+03  d E =-.367960E-12
  in kB      -4.28475    -5.59090    -5.03879     2.47438    -0.32631     3.97077
  largest force 7.7 meV/Å
```

The last point's cell, positions and forces are:

```
  volume of cell :      377.21
      direct lattice vectors                 reciprocal lattice vectors
     1.984143900 -0.014614900 -4.747366000    -0.001507685 -0.000011308 -0.211273220
    -6.353283800 -6.178413400  0.045668900    -0.078965666 -0.080895295 -0.032754367
    -6.446680000  6.274413400  0.045668900    -0.077760984  0.079719845 -0.032745333

 POSITION                                       TOTAL-FORCE (eV/Angst)
 -----------------------------------------------------------------------------------
     -4.32190     -1.58774     -2.46155         0.000188      0.002173      0.003352
    -10.24941      1.81167     -0.48512        -0.001316      0.000536      0.002555
     -7.40367      1.47777     -1.25603         0.002574     -0.000294      0.002347
     -2.38967     -1.86393     -0.67686         0.003634     -0.000909      0.001653
     -2.48904      1.89705     -0.64446        -0.002611      0.002800     -0.001403
    -10.21234     -1.63277     -0.45067        -0.000777      0.000778     -0.002635
     -5.75062     -4.21688     -2.29184         0.001702     -0.005794     -0.000024
     -9.24289      0.02611     -2.48664         0.000321      0.003094      0.001608
     -1.98436     -2.62475     -3.15797         0.000164     -0.000895     -0.002757
     -4.21466      3.62690     -4.49924         0.001081     -0.002996      0.000597
     -2.03908      2.71508     -3.09978         0.000844     -0.002888     -0.000991
     -4.17369     -3.58498     -4.52866        -0.002687      0.001356     -0.000822
     -7.35838     -1.32264     -1.19991        -0.002615     -0.000510     -0.001631
     -2.13633      0.03978     -2.64108         0.001008     -0.000558      0.000837
     -4.36744      1.61587     -2.48243         0.002796     -0.000218     -0.001801
     -5.78804      4.26920     -2.26764        -0.000913      0.004522      0.001388
    -12.39638      0.08087     -0.38995        -0.001065      0.000314      0.002078
     -6.76659      0.04793     -3.42726        -0.000808     -0.000239     -0.000031
     -2.77615      1.61034     -2.20524         0.003177     -0.000411     -0.004154
     -5.44293      4.65171     -0.74007         0.003605     -0.000597     -0.005003
     -2.72262     -1.55600     -2.22284         0.000588      0.002538     -0.002752
     -5.38971     -4.57848     -0.76295        -0.006818     -0.001897     -0.000533
     -7.73121      0.05576     -2.03975        -0.001265     -0.000337      0.007547
     -6.29431      2.47022     -3.86262        -0.000051      0.001603     -0.003563
     -6.24101     -2.37585     -3.85873        -0.000755     -0.001172      0.004139
 -----------------------------------------------------------------------------------
    total drift:                                0.003301     -0.004647     -0.001359
```

### From the stresses to their changes

With a finite basis, VASP's normal stresses carry an offset, which its energies don't, and which falls as one over the volume. It can be read from any strain that changes the volume, provided that both its cells settled and stayed in the same state. Between the two signs, Simpson's rule gives the work per volume as (σ₊ + 4σ₀ + σ₋)·ε/3, and the excess of that over the rise in energy per volume, divided by the change in relative volume, is the offset.

| strain | work (MPa) | rise in energy (MPa) | change in relative volume | offset (GPa) |
| --- | --- | --- | --- | --- |
| 1 | 13.22 | -0.39 | 0.020 | 0.680 |
| 2 | 13.34 | -0.34 | 0.020 | 0.684 |
| 3 | 13.13 | -0.01 | 0.020 | 0.657 |

Their median, 0.680 GPa, times the unstrained volume over the cell's own, is taken off every normal stress from here on. The values span 0.027 GPa. That leaves the unstrained cell with a stress of -0.014 -0.009 -0.013 0.000 -0.003 0.000 GPa.

Strain 1. Less the offset, the relaxed stress is 0.814 0.260 0.162 0.000 0.143 0.000 GPa, and the opposite strain's -0.874 -0.349 -0.248 0.000 -0.140 0.000. Half their difference is 0.844 0.304 0.205 0.000 0.142 0.000 GPa. From the first points, with the atoms clamped, it is 3.320 0.721 0.792 0.000 0.339 0.000 GPa. The atoms relaxed away from where the strain put them. Taking half the difference between the two signs, the root mean square and the largest shift of each element are, in mÅ: O 15.4 and 24.2; Cr 6.4 and 7.7; La 4.7 and 4.7.

Strain 2. Less the offset, the relaxed stress is 0.273 0.775 0.258 0.000 0.068 0.000 GPa, and the opposite strain's -0.305 -0.819 -0.315 0.000 -0.064 0.000. Half their difference is 0.289 0.797 0.286 0.000 0.066 0.000 GPa. From the first points, with the atoms clamped, it is 0.716 2.554 1.066 0.000 -0.236 0.000 GPa. The atoms relaxed away from where the strain put them. Taking half the difference between the two signs, the root mean square and the largest shift of each element are, in mÅ: O 27.8 and 41.1; Cr 10.7 and 11.8; La 7.1 and 7.1.

Strain 3. Less the offset, the relaxed stress is 0.183 0.267 0.351 0.327 0.101 -0.033 GPa, and the opposite strain's -0.201 -0.268 -0.383 -0.365 -0.094 0.051. Half their difference is 0.192 0.267 0.367 0.346 0.097 -0.042 GPa. From the first points, with the atoms clamped, it is 0.810 1.096 2.742 1.420 0.104 -0.321 GPa. The atoms relaxed away from where the strain put them. Taking half the difference between the two signs, the root mean square and the largest shift of each element are, in mÅ: O 51.4 and 85.5; Cr 34.8 and 41.6; La 9.4 and 12.4.

Strain 4. Less the offset, the relaxed stress is 0.183 0.072 0.108 -0.030 0.401 0.254 GPa, and the opposite strain's -0.252 -0.121 -0.176 0.033 -0.397 -0.247. Half their difference is 0.217 0.097 0.142 -0.032 0.399 0.250 GPa. From the first points, with the atoms clamped, it is 0.468 -0.390 0.125 -0.322 1.190 1.039 GPa. The atoms relaxed away from where the strain put them. Taking half the difference between the two signs, the root mean square and the largest shift of each element are, in mÅ: O 33.4 and 52.9; Cr 19.6 and 33.5; La 11.8 and 12.5.

### Checks

The energies give a second estimate of each strain's stiffness, ε·Cε/|ε|², which owes nothing to the stresses. It can be much noisier, since the number of plane waves changes in steps with the cell, and so is only a check against gross errors. The sag is the work done on a cell, by the trapezoid rule, less its rise in energy, as a mean over the two signs. It is near zero if the response is linear, and large if the atoms or electrons fell into another state.

| strain | stiffness from the stresses (GPa) | from the energies (GPa) | mean sag (meV/atom) | largest shift of an atom (mÅ) | largest stress that the fit misses (GPa) |
| --- | --- | --- | --- | --- | --- |
| 1 | 84.4 | 85.1 | -0.003 | 25.2 | 0.008 |
| 2 | 79.7 | 82.7 | -0.014 | 46.2 | 0.009 |
| 3 | 27.3 | 27.0 | 0.004 | 94.5 | 0.009 |
| 4 | 21.7 | 22.0 | -0.008 | 53.8 | 0.005 |

To test the k-mesh, strain 1's relaxed cells were calculated again on a 5×3×3 mesh, without relaxing further. Less the offset, the stress came out, in GPa, as:

```
strain 1          0.8171 0.2623 0.1632 0.0000 0.1421 0.0000
strain 1 reversed -0.8715 -0.3478 -0.2482 0.0000 -0.1393 0.0000
```

Divided by the strain's smallest component, 1%, the change in half their difference moves a constant by at most 0.09 GPa.

To test the strain's size, strain 4 was repeated at half of it.

For ε₅ = 0.75%, ε₆ = 0.75%, the points were:

```
point 1
DAV:  40    -0.301297686319E+03    0.30858E-06   -0.88543E-06  3904   0.384E-02
   1 F= -.30129769E+03 E0= -.30129769E+03  d E =-.154613E-17
  in kB      -8.95945    -4.74446    -7.22024    -5.21742     1.63815    -5.95334
  largest force 409.6 meV/Å
point 2
DAV:  17    -0.301304337622E+03   -0.33536E-06   -0.48732E-06  3088   0.414E-02
   1 F= -.30130434E+03 E0= -.30130434E+03  d E =-.171341E-16
  in kB      -7.92658    -7.08816    -7.56077    -0.93942     0.42782    -2.02660
  largest force 25.8 meV/Å
point 3
DAV:  15    -0.301304351606E+03    0.78064E-06   -0.67861E-06  3056   0.445E-02
   1 F= -.30130435E+03 E0= -.30130435E+03  d E =-.172434E-15
  in kB      -7.35793    -7.16148    -6.91889    -1.33174     0.06047    -1.75484
  largest force 29.8 meV/Å
point 4
DAV:  15    -0.301304605150E+03    0.81232E-06   -0.26881E-06  2608   0.340E-02
   1 F= -.30130461E+03 E0= -.30130461E+03  d E =-.641235E-15
  in kB      -7.71042    -7.16668    -7.30987    -1.26859     0.12473    -1.99511
  largest force 9.4 meV/Å
point 5
DAV:  14    -0.301304580310E+03   -0.19529E-06   -0.90164E-07  2008   0.248E-02
   1 F= -.30130458E+03 E0= -.30130458E+03  d E =-.188413E-14
  in kB      -7.76111    -7.24420    -7.47076    -1.23051     0.23614    -2.01345
  largest force 11.4 meV/Å
point 6
DAV:  14    -0.301304600693E+03    0.33615E-08   -0.13711E-06  1944   0.312E-02
   1 F= -.30130460E+03 E0= -.30130460E+03  d E =-.269503E-14
  in kB      -7.75413    -7.09060    -7.28432    -1.24926     0.17612    -2.02565
  largest force 16.5 meV/Å
point 7
DAV:  14    -0.301304587172E+03   -0.85343E-07   -0.11649E-06  2004   0.286E-02
   1 F= -.30130459E+03 E0= -.30130459E+03  d E =-.734263E-14
  in kB      -7.64980    -7.30615    -7.39210    -1.26816     0.11096    -1.91853
  largest force 15.1 meV/Å
point 8
DAV:  14    -0.301304589094E+03   -0.87661E-07   -0.11360E-06  2008   0.299E-02
   1 F= -.30130459E+03 E0= -.30130459E+03  d E =-.690381E-14
  in kB      -7.73017    -7.13054    -7.26803    -1.19363     0.25410    -2.00608
  largest force 14.1 meV/Å
point 9
DAV:  14    -0.301304558292E+03    0.83670E-07   -0.16139E-06  2136   0.322E-02
   1 F= -.30130456E+03 E0= -.30130456E+03  d E =-.513528E-13
  in kB      -7.82729    -7.33069    -7.57828    -1.27188     0.17941    -1.96832
  largest force 14.2 meV/Å
point 10
DAV:  14    -0.301304601789E+03    0.20090E-06   -0.14295E-06  2080   0.314E-02
   1 F= -.30130460E+03 E0= -.30130460E+03  d E =-.318675E-13
  in kB      -7.73381    -7.16552    -7.31281    -1.29498     0.13612    -2.01248
  largest force 14.4 meV/Å
point 11
DAV:  14    -0.301304594429E+03   -0.46111E-07   -0.10689E-06  2104   0.270E-02
   1 F= -.30130459E+03 E0= -.30130459E+03  d E =-.128101E-12
  in kB      -7.71756    -7.29302    -7.36565    -1.21279     0.21506    -1.96568
  largest force 9.7 meV/Å
point 12
DAV:  14    -0.301304584416E+03    0.48618E-07   -0.13347E-06  2192   0.277E-02
   1 F= -.30130458E+03 E0= -.30130458E+03  d E =-.527450E-13
  in kB      -7.77016    -7.14006    -7.41736    -1.28296     0.17923    -1.94214
  largest force 12.2 meV/Å
point 13
DAV:  14    -0.301304617422E+03    0.39584E-06   -0.10963E-06  2064   0.267E-02
   1 F= -.30130462E+03 E0= -.30130462E+03  d E =-.128712E-12
  in kB      -7.66544    -7.21384    -7.29631    -1.26475     0.16236    -1.98579
  largest force 9.5 meV/Å
point 14
DAV:  14    -0.301304607430E+03   -0.11667E-06   -0.93944E-07  1936   0.264E-02
   1 F= -.30130461E+03 E0= -.30130461E+03  d E =-.880243E-13
  in kB      -7.72535    -7.21553    -7.34876    -1.24843     0.21568    -1.98352
  largest force 11.8 meV/Å
point 15
DAV:  14    -0.301304615548E+03    0.66753E-07   -0.79572E-07  1944   0.239E-02
   1 F= -.30130462E+03 E0= -.30130462E+03  d E =-.102568E-12
  in kB      -7.75787    -7.20970    -7.37381    -1.23790     0.08100    -1.98024
  largest force 6.3 meV/Å
point 16
DAV:  14    -0.301304603973E+03    0.18549E-06   -0.99466E-07  1940   0.259E-02
   1 F= -.30130460E+03 E0= -.30130460E+03  d E =-.102258E-12
  in kB      -7.68994    -7.14516    -7.30198    -1.31359     0.22151    -2.00081
  largest force 5.8 meV/Å
point 17
DAV:  14    -0.301304604457E+03   -0.22381E-07   -0.22254E-07  1628   0.116E-02
   1 F= -.30130460E+03 E0= -.30130460E+03  d E =-.104336E-12
  in kB      -7.69712    -7.14769    -7.30529    -1.30974     0.22426    -2.00125
  largest force 4.7 meV/Å
```

For ε₅ = −0.75%, ε₆ = −0.75%, the points were:

```
point 1
DAV:  68    -0.301297155795E+03   -0.87093E-06   -0.89835E-06  3120   0.359E-02
   1 F= -.30129716E+03 E0= -.30129716E+03  d E =-.363008E-59
  in kB      -4.11536    -8.48143    -5.88617     5.15527    -1.56655     5.96363
  largest force 399.8 meV/Å
point 2
DAV:  16    -0.301303504998E+03   -0.95869E-06   -0.11095E-05  3496   0.471E-02
   1 F= -.30130350E+03 E0= -.30130350E+03  d E =-.230028E-35
  in kB      -5.76722    -6.21885    -5.68719     0.87972    -0.36295     1.80485
  largest force 24.2 meV/Å
point 3
DAV:  22    -0.301302777061E+03    0.13620E-06   -0.24894E-06  2400   0.427E-02
   1 F= -.30130278E+03 E0= -.30130278E+03  d E =-.113924E-30
  in kB      -5.69344    -6.21385    -6.63683     1.10686     0.12844     1.51683
  largest force 83.6 meV/Å
point 4
DAV:  18    -0.301304088682E+03   -0.29213E-06   -0.21973E-06  2456   0.361E-02
   1 F= -.30130409E+03 E0= -.30130409E+03  d E =-.494034E-32
  in kB      -5.49020    -6.08211    -5.75801     1.29734    -0.23972     2.07276
  largest force 10.1 meV/Å
point 5
DAV:  16    -0.301303815686E+03   -0.34322E-06   -0.28715E-06  2520   0.343E-02
   1 F= -.30130382E+03 E0= -.30130382E+03  d E =-.137275E-28
  in kB      -5.54444    -6.59670    -6.38229     1.39694    -0.34276     2.09897
  largest force 10.1 meV/Å
point 6
DAV:  15    -0.301304121272E+03   -0.61968E-06   -0.21475E-06  2528   0.333E-02
   1 F= -.30130412E+03 E0= -.30130412E+03  d E =-.108181E-27
  in kB      -5.58314    -6.22456    -5.93664     1.32717    -0.22034     2.03824
  largest force 27.1 meV/Å
point 7
DAV:  14    -0.301303994460E+03   -0.10732E-07   -0.94034E-07  1920   0.274E-02
   1 F= -.30130399E+03 E0= -.30130399E+03  d E =-.570471E-24
  in kB      -5.66919    -6.37288    -6.25028     1.31707    -0.23745     1.98879
  largest force 17.2 meV/Å
point 8
DAV:  14    -0.301304080492E+03    0.38268E-07   -0.92495E-07  1824   0.266E-02
   1 F= -.30130408E+03 E0= -.30130408E+03  d E =-.168945E-21
  in kB      -5.59436    -6.30142    -6.13781     1.28668    -0.26743     2.04291
  largest force 11.5 meV/Å
point 9
DAV:  14    -0.301304051011E+03   -0.27925E-07   -0.59419E-07  1696   0.219E-02
   1 F= -.30130405E+03 E0= -.30130405E+03  d E =-.568778E-19
  in kB      -5.59472    -6.33143    -6.06374     1.37049    -0.25611     2.04566
  largest force 13.6 meV/Å
point 10
DAV:  14    -0.301304076440E+03   -0.44380E-07   -0.46193E-07  1628   0.178E-02
   1 F= -.30130408E+03 E0= -.30130408E+03  d E =-.714932E-17
  in kB      -5.57337    -6.32334    -6.06274     1.36075    -0.28104     2.06000
  largest force 9.8 meV/Å
point 11
DAV:  14    -0.301304048252E+03    0.32440E-06   -0.11620E-06  1920   0.317E-02
   1 F= -.30130405E+03 E0= -.30130405E+03  d E =-.175954E-15
  in kB      -5.51511    -6.15632    -5.87365     1.32145    -0.23357     2.03492
  largest force 11.6 meV/Å
point 12
DAV:  14    -0.301303810625E+03   -0.24102E-07   -0.80936E-06  3520   0.526E-02
   1 F= -.30130381E+03 E0= -.30130381E+03  d E =-.189880E-14
  in kB      -5.50290    -5.94273    -5.70837     1.18321    -0.27826     1.93865
  largest force 37.1 meV/Å
point 13
DAV:  15    -0.301304053861E+03   -0.53824E-07   -0.75971E-06  3584   0.528E-02
   1 F= -.30130405E+03 E0= -.30130405E+03  d E =-.273900E-13
  in kB      -5.56816    -6.08523    -5.87981     1.29612    -0.24822     1.98135
  largest force 26.1 meV/Å
point 14
DAV:  14    -0.301304041694E+03    0.97065E-07   -0.73224E-07  1928   0.230E-02
   1 F= -.30130404E+03 E0= -.30130404E+03  d E =-.507973E-13
  in kB      -5.58686    -6.17218    -5.96437     1.27735    -0.26840     1.97351
  largest force 31.8 meV/Å
point 15
DAV:  14    -0.301304084215E+03   -0.10717E-06   -0.96983E-07  1912   0.275E-02
   1 F= -.30130408E+03 E0= -.30130408E+03  d E =-.808720E-13
  in kB      -5.46616    -6.08222    -5.79885     1.32789    -0.23094     2.01482
  largest force 11.4 meV/Å
point 16
DAV:  14    -0.301304068463E+03    0.87526E-07   -0.79792E-07  1944   0.238E-02
   1 F= -.30130407E+03 E0= -.30130407E+03  d E =-.912668E-13
  in kB      -5.48684    -6.06845    -5.84756     1.30234    -0.23262     1.98644
  largest force 31.4 meV/Å
point 17
DAV:  14    -0.301304106556E+03   -0.46297E-07   -0.44404E-07  1816   0.167E-02
   1 F= -.30130411E+03 E0= -.30130411E+03  d E =-.255681E-12
  in kB      -5.59408    -6.19516    -5.98655     1.27020    -0.24347     1.97803
  largest force 11.8 meV/Å
point 18
DAV:  14    -0.301304091816E+03    0.17626E-06   -0.80999E-07  2096   0.262E-02
   1 F= -.30130409E+03 E0= -.30130409E+03  d E =-.301143E-12
  in kB      -5.57112    -6.21889    -5.93307     1.30471    -0.25705     2.00254
  largest force 7.7 meV/Å
point 19
DAV:  14    -0.301304092282E+03   -0.18983E-07   -0.17958E-07  1596   0.106E-02
   1 F= -.30130409E+03 E0= -.30130409E+03  d E =-.345174E-12
  in kB      -5.57414    -6.21525    -5.93208     1.30766    -0.25750     2.00179
  largest force 5.7 meV/Å
```

Less the offset, the relaxed stress is 0.090 0.035 0.050 -0.022 0.200 0.131 GPa, and the opposite strain's -0.123 -0.059 -0.087 0.026 -0.200 -0.131. Half their difference is 0.106 0.047 0.069 -0.024 0.200 0.131 GPa. Doubled, that is 0.212 0.093 0.137 -0.048 0.400 0.262 GPa, against the whole strain's 0.217 0.097 0.142 -0.032 0.399 0.250. The difference has a part of 0.0045 GPa that is common to the three normal stresses, and at most 0.0166 GPa besides. The first is read as noise in the pressure, which any strain would have, and over a normal strain of 1% it is 0.45 GPa in a constant. The second holds noise as well as any curvature, and over the whole strain's smallest component, 1.5%, it is 1.11 GPa.

### The tensor

A least-squares fit of a tensor with the crystal's symmetry to all these stresses has 7 to spare. It leaves at most 0.93 GPa unexplained in a constant, and a standard deviation of 0.78 GPa. With the atoms relaxed it is, in GPa:

```
    84.4     29.7     19.9      0.0     14.4      0.0
    29.7     79.7     27.7      0.0      6.5      0.0
    19.9     27.7     36.7      0.0      9.6      0.0
     0.0      0.0      0.0     23.1      0.0     -2.4
    14.4      6.5      9.6      0.0     26.6      0.0
     0.0      0.0      0.0     -2.4      0.0     16.7
```

With the atoms clamped it is:

```
   332.0     71.8     80.1      0.0     32.0      0.0
    71.8    255.4    108.1      0.0    -25.3      0.0
    80.1    108.1    274.2      0.0      9.0      0.0
     0.0      0.0      0.0     94.7      0.0    -21.4
    32.0    -25.3      9.0      0.0     79.3      0.0
     0.0      0.0      0.0    -21.4      0.0     69.3
```

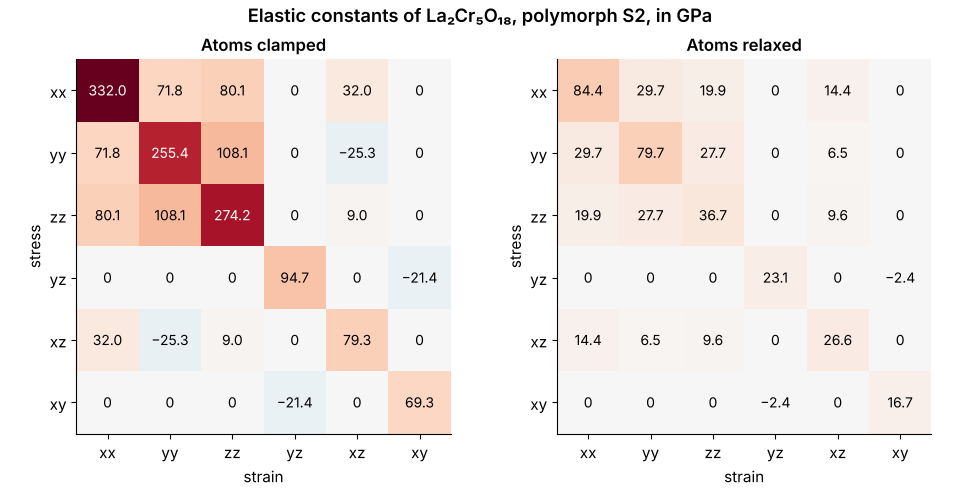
The elastic constants of polymorph S2 in GPa, with the atoms carried along by the strain (left) and after they relax (right). The atoms' own relaxation lowers the six diagonal constants by 66 to 87%.

The error bar of a constant is taken as the root of the summed squares of the fit's scatter, the change with the mesh and the change with the size of the strain, which is √(0.78² + 0.09² + 1.11²) = 1.36 GPa. A constant with an index of 1, 2 or 3 also has the noise in the pressure, which makes √(1.36² + 0.45²) = 1.43 GPa. It covers those alone, as far as the runs here test them. It leaves out the cutoff, the Fourier grids, the limit on forces, the stress left in the unstrained cell, the functional's error and the effect of temperature.

A crystal is mechanically stable if every strain costs energy, which needs all six eigenvalues to be positive in Kelvin's form, where each shear's row and column is multiplied by √2. They are 20.9, 31.7, 43.6, 47.8, 57.4 and 132.2 GPa. It is mechanically stable, since the tensor's least eigenvalue is 20.9 GPa, for a strain in the proportions ε₂ = −0.41, ε₃ = 1, ε₅ = −0.4. This tests uniform strains only. The atoms relax within each strained cell's own size and symmetry, so an unstable vibration need not show.

In 3 of the 11 cells the relaxation stopped above the limit on forces, at up to 9 meV/Å.

### A polycrystal's moduli

The compliance is the tensor's inverse. In 1/TPa it is:

```
   15.08    -3.83    -3.75     0.00    -5.87     0.00
   -3.83    17.98   -12.00     0.00     2.00     0.00
   -3.75   -12.00    40.84     0.00    -9.72     0.00
    0.00     0.00     0.00    44.03     0.00     6.46
   -5.87     2.00    -9.72     0.00    43.77     0.00
    0.00     0.00     0.00     6.46     0.00    60.83
```

Voigt's bound gives every grain the same strain. With A = C₁₁ + C₂₂ + C₃₃ = 200.8, B = C₁₂ + C₁₃ + C₂₃ = 77.2 and D = C₄₄ + C₅₅ + C₆₆ = 66.4 GPa, the bulk modulus is (A + 2B)/9 = 39.5 GPa and the shear modulus (A − B + 3D)/15 = 21.5 GPa. Reuss's bound gives every grain the same stress. The same sums of the compliance are A′ = 73.90, B′ = -19.58 and D′ = 148.62 per TPa, so the bulk modulus is 1/(A′ + 2B′) = 28.8 GPa and the shear modulus 15/(4A′ − 4B′ + 3D′) = 18.3 GPa.

Hill's means of the two bounds are K = 34.1 GPa and G = 19.9 GPa. Young's modulus is then 9KG/(3K + G) = 50.0 GPa, and Poisson's ratio (3K − 2G)/(6K + 2G) = 0.256. The universal index of anisotropy comes from the ratios of the bounds, as 5 × 21.515/18.298 + 39.473/28.786 − 6 = 1.25, where an isotropic solid has 0. The bounds are so far apart that the means are only a rough guide.

Pugh's ratio K/G is 1.71. The larger it is, the more easily the crystal shears for its resistance to compression.

### How it depends on direction

Written with four indices, C_ijkl is the entry of Voigt's matrix, and S_ijkl is that of the compliance above, halved for each of its two pairs of indices that is a shear. Along a unit vector n, Young's modulus is 1/(S_ijkl n_i n_j n_k n_l), and the linear compressibility, by which a pressure shortens that direction, is S_ijkk n_i n_j. The shear modulus and Poisson's ratio also depend on a second direction at right angles, so the table has their ranges. The squares of the three sound speeds are the eigenvalues of C_ijkl n_j n_l over the density. The directions are those of the conventional cell.

| direction | Young's modulus (GPa) | linear compressibility (1/TPa) | shear modulus (GPa) | Poisson's ratio | sound speeds (km/s) |
| --- | --- | --- | --- | --- | --- |
| [1 0 0] | 66.3 | 7.49 | 16.4 to 22.9 | 0.25 | 2.14, 2.53, 4.92 |
| [0 1 0] | 55.6 | 2.15 | 15.9 to 23.9 | 0.21 to 0.67 | 2.09, 2.56, 4.68 |
| [0 0 1] | 24.3 | 27.33 | 20.1 to 23.9 | 0.06 to 0.28 | 2.36, 2.56, 3.02 |
| [1 1 0] | 46.5 | 4.89 | 20.7 to 27.5 | 0.30 to 0.48 | 2.48, 2.78, 4.49 |
| [1 0 1] | 84.7 | 5.33 | 15.9 to 19.8 | 0.18 to 0.37 | 2.09, 2.39, 5.25 |
| [1 0 −1] | 51.4 | 13.09 | 18.0 to 18.5 | 0.06 to 0.27 | 2.27, 2.46, 4.41 |
| [0 1 1] | 61.2 | 5.79 | 15.6 to 17.0 | 0.22 to 0.42 | 2.13, 2.34, 4.60 |
| [1 1 1] | 47.4 | 3.66 | 21.4 to 26.4 | 0.32 to 0.50 | 2.47, 2.75, 4.63 |
| [1 1 −1] | 48.3 | 8.79 | 15.9 to 26.8 | 0.14 to 0.43 | 2.31, 2.75, 4.32 |

Over all directions, given as Cartesian unit vectors, Young's modulus runs from 23.4 GPa along (-0.20, 0.00, 0.98) to 85.0 GPa along (0.90, 0.00, 0.43), and the linear compressibility runs from 2.15 per TPa along (0.00, 1.00, 0.00) to 27.41 per TPa along (-0.32, 0.00, 0.95). The shear modulus runs from 11.8 to 28.0 GPa, and Poisson's ratio from -0.08 to 0.67. For some directions of pull it widens sideways, with a negative Poisson's ratio.

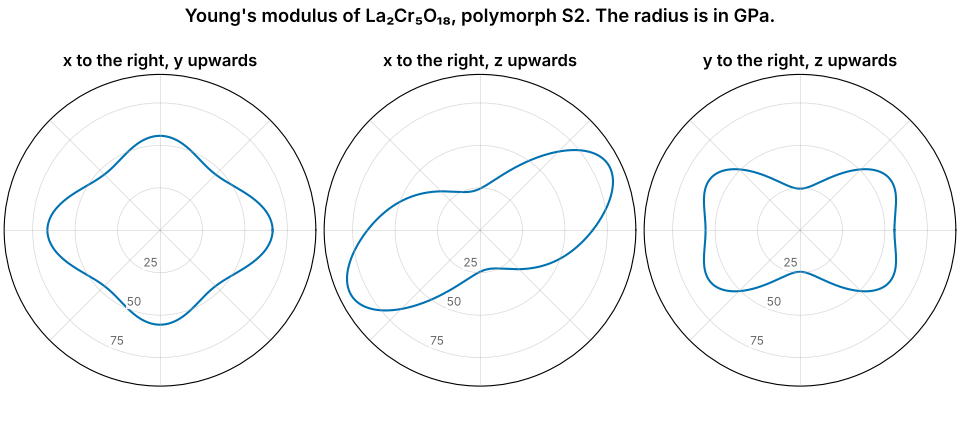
Young's modulus of polymorph S2 along each direction in the three Cartesian planes. An isotropic solid would give three equal circles. Over all directions, in these planes or not, it runs from 23.4 to 85.0 GPa.

### Sound and the Debye temperature

With the standard atomic masses, the cell's 825.77 u in 377.25 Å³ make a density ρ of 3.635 g/cm³. In a polycrystal the longitudinal speed is √((K + 4G/3)/ρ) = 4.086 km/s and the transverse √(G/ρ) = 2.340 km/s. With these as v_l and v_t, Debye's mean speed is v = [(2/v_t³ + 1/v_l³)/3]^(−1/3) = 2.600 km/s. Averaging the single crystal's own 1/v³ over directions gives 2.556 km/s instead. With 25 atoms in the cell, Debye's wave number is k_D = (6π² N/V)^(1/3) = 1.5773 per Å, and the Debye temperature is ħ k_D v/k_B = 313 K. It governs the lattice's heat capacity at low temperatures, and ignores the optical branches.

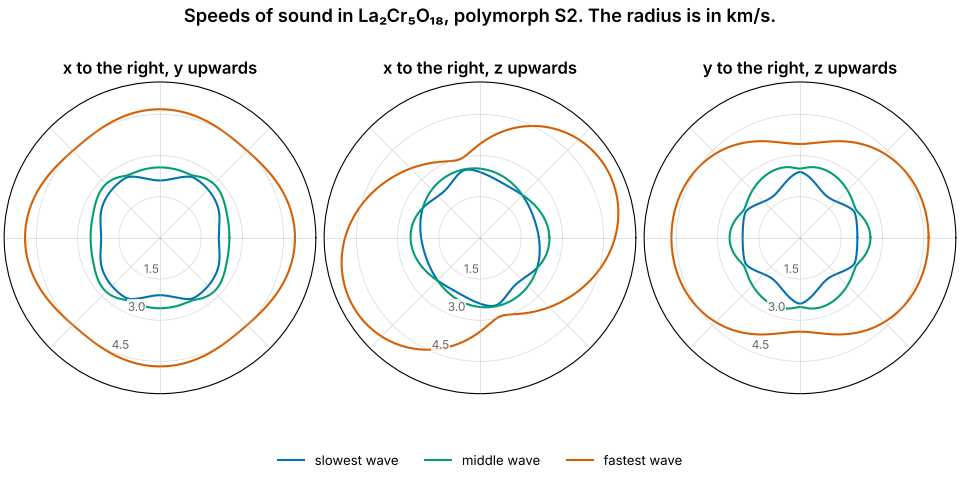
The phase speeds of the three sound waves of polymorph S2 along each direction in the three Cartesian planes. In these planes the slowest falls to 1.80 km/s, and the fastest reaches 5.25 km/s.

For error bars, the working above was repeated on 1,000 tensors. In each, every independent constant was shifted by a Gaussian draw with a standard deviation of 1.36 GPa. The noise in the pressure, 0.45 GPa, was drawn once for all the constants whose indices are both at most 3, and separately for each that has one such index. Half the range that holds the middle 68% of the results gives K = 34.1 ± 0.9 GPa, G = 19.9 ± 0.5 GPa, a Young's modulus of 50.0 ± 1.2 GPa, a Poisson's ratio of 0.256 ± 0.007, a longitudinal speed of 4.09 ± 0.04 km/s, a transverse speed of 2.34 ± 0.03 km/s and a Debye temperature of 313 ± 4 K. These leave out the uncertainty of Hill's mean itself, which the bounds put within ±5.3 GPa for K and ±1.6 GPa for G.

### Films

A film that is held to a substrate has an equal strain e in its plane and no stress on its faces. Its energy per volume is M e², where M is the plane's biaxial modulus, and its strain along the normal is proportional to e. The tensor gives these for the low-index planes:

| plane | biaxial modulus (GPa) | normal strain over e | energy at a misfit of 2% (meV/atom) |
| --- | --- | --- | --- |
| (1 0 0) | 67.7 | -0.48 | 2.6 |
| (0 1 0) | 59.8 | -0.72 | 2.3 |
| (0 0 1) | 79.4 | -1.20 | 3.0 |
| (1 1 0) | 46.7 | -0.84 | 1.8 |
| (1 0 1) | 74.0 | -0.90 | 2.8 |
| (1 0 −1) | 100.1 | -1.20 | 3.8 |
| (0 1 1) | 83.5 | -0.95 | 3.1 |
| (1 1 1) | 73.8 | -0.78 | 2.8 |
| (1 1 −1) | 103.0 | -0.86 | 3.9 |

### How far to trust it

These are the constants of a perfect crystal at 0 K without vibrations. Warming usually softens a crystal, and pores soften a polycrystal much more. No error bar here covers the functional's own error. The cell has no centre of inversion, so a strain may polarise it. These constants are at zero electric field, and the sound speeds leave out the stiffening that such a polarisation would bring.

## Compression and biaxial strain of La2Cr5O18, polymorph S2

The elastic constants hold for small strains. These calculations go further, to see how the crystal stiffens under pressure, which of its bonds give way, and what it would cost to hold it to a substrate. They also follow its gap.

### The set-up

The settings and the unstrained structure are those of the elastic constants: VASP with plane waves up to 600 eV and r²SCAN+rVV10, in a cell of 25 atoms with a 4×2×2 k-mesh. There is no spin polarisation or spin–orbit coupling. Normal stresses first have the finite basis's offset taken off, which the strained cells put at 0.680 GPa, with tension positive, times the unstrained volume over the cell's own. The unstrained cell keeps a stress of -0.014 -0.009 -0.013 0.000 -0.003 0.000 GPa, with tension positive and in the order xx, yy, zz, yz, xz, xy. All pressures, stresses and energies here are counted from the unstrained cell's. A gap is the least over the k-mesh and the two k-points at which an earlier k-mesh had its band edges, so an edge that moved elsewhere, or to another k-point that was equivalent before the strain, would be missed. The k-points are in the calculated cell's reciprocal vectors. A relaxation starts from a guess in the open learned potential PET-OMat, as far as that stays near the start, and DFT takes it to forces under 10 meV/Å, or 20 after eight points. One that doesn't get there may end by repeating its best geometry. For each point the listings have VASP's last cycle, its energy in eV and its stress, and then the largest force. The stress is in kbar, in the order xx, yy, zz, xy, yz, zx, and is positive in compression, so a tenth of the mean of the first three is a pressure in GPa. The unstrained cell's last point was:

```
DAV:  14    -0.301307261454E+03   -0.14406E-07   -0.18475E-07  1200   0.102E-02
   1 F= -.30130726E+03 E0= -.30130726E+03  d E =-.300645E-12
  in kB      -6.66309    -6.71431    -6.67095    -0.00000     0.00000     0.03040
```

The levels, in eV, are:

```
on the mesh  k = 0.0000 0.0000 0.0000  highest filled 0.8362  lowest empty 3.4502
on the mesh  k = 0.5000 0.5000 0.5000  highest filled 0.7860  lowest empty 3.3546
at an edge   k = 0.0000 -0.5000 0.5000  highest filled 0.8360  lowest empty 3.6087
at an edge   k = -0.5000 0.5000 0.5000  highest filled 0.7860  lowest empty 3.3546
```

The gap is 3.3546 − 0.8362 = 2.5184 eV.

### Under pressure

At each pressure the cell and the atoms relax to the least enthalpy, E + PV. The cell keeps its atoms and whatever symmetry it has, so a transition that needs a larger or less symmetric one would not show. Space groups are those found within 0.01 Å.

At a target of -1.50 GPa the points were:

```
point 1
DAV:  25    -0.301307261144E+03   -0.67049E-06   -0.36482E-06  2292   0.383E-02
   1 F= -.30130726E+03 E0= -.30130726E+03  d E =-.535671E-16
  in kB      -6.51989    -6.57086    -6.52677    -0.00000    -0.00000     0.02414
  largest force 2.4 meV/Å
point 2
DAV:  19    -0.301269036239E+03   -0.87299E-06   -0.85186E-06  2440   0.391E-02
   1 F= -.30126904E+03 E0= -.30126904E+03  d E =-.157475E-22
  in kB     -19.13905   -19.97387   -18.39147    -0.00000    -0.00000    -0.25254
  largest force 70.6 meV/Å
point 3
DAV:  19    -0.301231144709E+03   -0.96109E-06   -0.97410E-06  2512   0.355E-02
   1 F= -.30123114E+03 E0= -.30123114E+03  d E =-.432671E-71
  in kB     -23.11642   -24.01749   -23.28693    -0.00000    -0.00000    -1.40775
  largest force 109.5 meV/Å
point 4
DAV:  19    -0.301189862133E+03   -0.85979E-06   -0.87145E-06  2360   0.346E-02
   1 F= -.30118986E+03 E0= -.30118986E+03  d E =-.122982E-17
  in kB     -22.49775   -23.43268   -24.03101    -0.00000    -0.00000     0.45646
  largest force 157.4 meV/Å
point 5
DAV:  19    -0.301187500972E+03   -0.11225E-05   -0.66210E-06  2248   0.337E-02
   1 F= -.30118750E+03 E0= -.30118750E+03  d E =-.784169E-15
  in kB     -22.31739   -22.00629   -22.60147    -0.00000    -0.00000    -0.01688
  largest force 84.1 meV/Å
point 6
DAV:  17    -0.301199974083E+03   -0.95588E-06   -0.98847E-06  2336   0.398E-02
   1 F= -.30119997E+03 E0= -.30119997E+03  d E =-.328509E-13
  in kB     -22.66442   -22.35240   -23.09802    -0.00000    -0.00000    -0.88080
  largest force 142.2 meV/Å
point 7
DAV:  18    -0.301202695304E+03    0.34930E-06   -0.33649E-06  1920   0.303E-02
   1 F= -.30120270E+03 E0= -.30120270E+03  d E =-.796950E-16
  in kB     -20.82278   -21.28156   -21.01328    -0.00000    -0.00000     0.23915
  largest force 36.4 meV/Å
point 8
DAV:  16    -0.301194293514E+03   -0.39217E-06   -0.81702E-06  2312   0.395E-02
   1 F= -.30119429E+03 E0= -.30119429E+03  d E =-.132520E-14
  in kB     -21.65891   -21.58804   -21.96813    -0.00000    -0.00000     0.02743
  largest force 37.4 meV/Å
point 9
DAV:  12    -0.301197046104E+03   -0.32449E-06   -0.68818E-06  2472   0.403E-02
   1 F= -.30119705E+03 E0= -.30119705E+03  d E =-.881163E-15
  in kB     -21.26007   -21.30987   -21.24521    -0.00000    -0.00000     0.03954
  largest force 13.8 meV/Å
```

The last point's cell, positions and forces are:

```
  volume of cell :      399.93
      direct lattice vectors                 reciprocal lattice vectors
     2.043768453 -0.000000000 -4.948160179    -0.002636455  0.000000000 -0.203184268
    -6.501591381 -6.249230602  0.084362607    -0.077318632 -0.080009850 -0.031935381
    -6.501591381  6.249230602  0.084362607    -0.077318632  0.080009850 -0.031935381

 POSITION                                       TOTAL-FORCE (eV/Angst)
 -----------------------------------------------------------------------------------
     -4.32789     -1.60521     -2.69133         0.003751     -0.001418      0.001609
    -10.44141      1.68871     -0.32233         0.003229     -0.000914      0.003860
     -7.56185      1.38209     -1.15289        -0.000810     -0.000105      0.005114
     -2.52694     -2.03087     -0.79111         0.000063      0.003571     -0.009516
     -2.52694      2.03087     -0.79111         0.000063     -0.003571     -0.009516
    -10.44141     -1.68871     -0.32233         0.003229      0.000914      0.003860
     -5.78355     -4.09600     -2.24716         0.001412      0.007755     -0.009698
     -9.36250     -0.00000     -2.50935        -0.003205     -0.000000     -0.004911
     -1.95113     -2.62619     -3.28847        -0.003435      0.004234      0.006824
     -4.28721      3.69354     -4.66022        -0.006515     -0.002975      0.011758
     -1.95113      2.62619     -3.28847        -0.003435     -0.004234      0.006824
     -4.28721     -3.69354     -4.66022        -0.006515      0.002975      0.011758
     -7.56185     -1.38209     -1.15289        -0.000810      0.000105      0.005114
     -2.12588     -0.00000     -2.60108        -0.006764     -0.000000     -0.000497
     -4.32789      1.60521     -2.69133         0.003751      0.001418      0.001609
     -5.78355      4.09600     -2.24716         0.001412     -0.007755     -0.009698
    -12.60469     -0.00000     -0.51562        -0.007061     -0.000000     -0.003192
     -6.85201     -0.00000     -3.37730         0.002521      0.000000      0.004013
     -2.75223      1.61447     -2.33441         0.009529      0.002722     -0.002972
     -5.51171      4.61421     -0.74249         0.003598      0.003281     -0.006949
     -2.75223     -1.61447     -2.33441         0.009529     -0.002722     -0.002972
     -5.51171     -4.61421     -0.74249         0.003598     -0.003281     -0.006949
     -7.86443     -0.00000     -2.01397        -0.004900      0.000000      0.009575
     -6.33918      2.41693     -4.00739        -0.001119     -0.000119     -0.002523
     -6.33918     -2.41693     -4.00739        -0.001119      0.000119     -0.002523
 -----------------------------------------------------------------------------------
    total drift:                               -0.005142     -0.000005      0.000986
```

The levels, in eV, are:

```
on the mesh  k = 0.0000 0.5000 0.5000  highest filled 0.3701  lowest empty 3.1020
on the mesh  k = 0.5000 0.5000 0.5000  highest filled 0.3250  lowest empty 2.8421
at an edge   k = 0.0000 -0.5000 0.5000  highest filled 0.3703  lowest empty 3.1020
at an edge   k = -0.5000 0.5000 0.5000  highest filled 0.3251  lowest empty 2.8421
```

The gap is 2.8421 − 0.3703 = 2.4718 eV.

At a target of 1.50 GPa the points were:

```
point 1
DAV:  27    -0.301062539095E+03    0.20989E-06   -0.37951E-06  2280   0.417E-02
   1 F= -.30106254E+03 E0= -.30106254E+03  d E =-.243867E-43
  in kB      -7.43947    -1.39511     6.47526     0.00000     0.00000    -1.69208
  largest force 333.8 meV/Å
point 2
DAV:  20    -0.301136998734E+03   -0.56987E-06   -0.69524E-06  2372   0.427E-02
   1 F= -.30113700E+03 E0= -.30113700E+03  d E =-.275616E-21
  in kB       3.52876     6.11087     8.56528    -0.00000     0.00000    -0.29591
  largest force 127.5 meV/Å
point 3
DAV:  19    -0.301188214705E+03   -0.96482E-06   -0.11768E-05  2384   0.409E-02
   1 F= -.30118821E+03 E0= -.30118821E+03  d E =-.246267E-14
  in kB      -0.77526     1.99045     3.23552    -0.00000     0.00000    -1.36580
  largest force 261.0 meV/Å
point 4
DAV:  19    -0.301207915520E+03   -0.43167E-06   -0.68267E-06  2320   0.355E-02
   1 F= -.30120792E+03 E0= -.30120792E+03  d E =-.399304E-16
  in kB       9.57181     6.76390     5.10796    -0.00000     0.00000    -0.01063
  largest force 188.7 meV/Å
point 5
DAV:  19    -0.301215784778E+03   -0.24332E-06   -0.62590E-06  2288   0.403E-02
   1 F= -.30121578E+03 E0= -.30121578E+03  d E =-.404423E-17
  in kB      11.78488    10.45883     8.47805    -0.00000     0.00000    -0.35381
  largest force 122.0 meV/Å
point 6
DAV:  17    -0.301224695404E+03   -0.80838E-06   -0.90021E-06  2408   0.382E-02
   1 F= -.30122470E+03 E0= -.30122470E+03  d E =-.464749E-14
  in kB       5.05864     6.55951     7.78947    -0.00000     0.00000    -0.37481
  largest force 101.5 meV/Å
point 7
DAV:  15    -0.301229545649E+03   -0.63048E-06   -0.69552E-06  2376   0.362E-02
   1 F= -.30122955E+03 E0= -.30122955E+03  d E =-.217347E-14
  in kB       6.57732     7.01273     7.04896    -0.00000     0.00000    -0.22951
  largest force 61.3 meV/Å
point 8
DAV:  16    -0.301233933108E+03   -0.50235E-06   -0.75301E-06  2348   0.377E-02
   1 F= -.30123393E+03 E0= -.30123393E+03  d E =-.474280E-14
  in kB       7.52455     7.30512     7.16355    -0.00000     0.00000    -0.01785
  largest force 53.2 meV/Å
point 9
DAV:  12    -0.301231190504E+03   -0.19212E-07   -0.70278E-06  2352   0.388E-02
   1 F= -.30123119E+03 E0= -.30123119E+03  d E =-.250261E-16
  in kB      10.04427     9.16245     9.06109    -0.00000     0.00000     0.57707
  largest force 68.9 meV/Å
point 10
DAV:  12    -0.301233754252E+03   -0.60295E-06   -0.61773E-06  2280   0.378E-02
   1 F= -.30123375E+03 E0= -.30123375E+03  d E =-.184753E-14
  in kB       8.24998     7.93267     8.14398    -0.00000     0.00000     0.09723
  largest force 8.6 meV/Å
```

The last point's cell, positions and forces are:

```
  volume of cell :      361.03
      direct lattice vectors                 reciprocal lattice vectors
     1.897539589 -0.000000000 -4.575107360     0.001624495  0.000000000 -0.217900342
    -6.338720278 -6.205483258 -0.047256542    -0.078637123 -0.080573902 -0.032614984
    -6.338720278  6.205483258 -0.047256542    -0.078637123  0.080573902 -0.032614984

 POSITION                                       TOTAL-FORCE (eV/Angst)
 -----------------------------------------------------------------------------------
     -4.39793     -1.60589     -2.35961        -0.002927     -0.000783      0.002603
    -10.09192      1.81499     -0.69772         0.000561     -0.003322     -0.000794
     -7.27498      1.41460     -1.34797        -0.001472      0.004045      0.000532
     -2.42919     -1.75540     -0.59494         0.002507     -0.000119      0.003887
     -2.42919      1.75540     -0.59494         0.002507      0.000119      0.003887
    -10.09192     -1.81499     -0.69772         0.000561      0.003322     -0.000794
     -5.76508     -4.36061     -2.35763         0.003070      0.000873     -0.001636
     -9.20432      0.00000     -2.48632        -0.001560      0.000000      0.000159
     -2.07881     -2.69494     -3.01783        -0.000049     -0.004983     -0.003368
     -4.20166      3.55588     -4.45869         0.000002     -0.002071      0.001381
     -2.07881      2.69494     -3.01783        -0.000049      0.004983     -0.003368
     -4.20166     -3.55588     -4.45869         0.000002      0.002071      0.001381
     -7.27498     -1.41460     -1.34797        -0.001472     -0.004045      0.000532
     -2.20944     -0.00000     -2.69029         0.002443     -0.000000     -0.003437
     -4.39793      1.60589     -2.35961        -0.002927      0.000783      0.002603
     -5.76508      4.36061     -2.35763         0.003070     -0.000873     -0.001636
    -12.17491      0.00000     -0.42323        -0.003224      0.000000      0.000440
     -6.78289     -0.00000     -3.54118         0.001159     -0.000000     -0.001310
     -2.79567      1.55767     -2.14981         0.001206     -0.003378     -0.007775
     -5.33551      4.60269     -0.82551        -0.003382      0.004715      0.005479
     -2.79567     -1.55767     -2.14981         0.001206      0.003378     -0.007775
     -5.33551     -4.60269     -0.82551        -0.003382     -0.004715      0.005479
     -7.67500      0.00000     -2.11501         0.004105      0.000000      0.003996
     -6.27151      2.44287     -3.81191        -0.000977      0.000519     -0.000232
     -6.27151     -2.44287     -3.81191        -0.000977     -0.000519     -0.000232
 -----------------------------------------------------------------------------------
    total drift:                                0.000989     -0.000001     -0.002024
```

The levels, in eV, are:

```
on the mesh  k = 0.0000 0.0000 0.0000  highest filled 1.2437  lowest empty 3.8646
on the mesh  k = 0.5000 0.5000 0.5000  highest filled 1.2059  lowest empty 3.8038
at an edge   k = 0.0000 -0.5000 0.5000  highest filled 1.2232  lowest empty 3.9801
at an edge   k = -0.5000 0.5000 0.5000  highest filled 1.2058  lowest empty 3.8037
```

The gap is 3.8037 − 1.2437 = 2.5600 eV.

At a target of 3.00 GPa the points were:

```
point 1
DAV:  21    -0.300803721969E+03   -0.48105E-07   -0.54071E-06  2340   0.250E-02
   1 F= -.30080372E+03 E0= -.30080372E+03  d E =-.151923E-13
  in kB       2.57585     8.81323    11.55437    -0.00000     0.00000    -3.61861
  largest force 415.7 meV/Å
point 2
DAV:  19    -0.300924858028E+03   -0.12151E-06   -0.11606E-05  2424   0.472E-02
   1 F= -.30092486E+03 E0= -.30092486E+03  d E =-.211940E-34
  in kB      17.42122    21.10855    22.35258     0.00000     0.00000    -0.42103
  largest force 153.7 meV/Å
point 3
DAV:  19    -0.300998828929E+03   -0.68182E-06   -0.82686E-06  2232   0.370E-02
   1 F= -.30099883E+03 E0= -.30099883E+03  d E =-.255909E-13
  in kB      14.04933    17.53608    17.45089    -0.00000     0.00000    -1.54335
  largest force 281.7 meV/Å
point 4
DAV:  18    -0.301023264298E+03   -0.82844E-06   -0.83268E-06  2460   0.359E-02
   1 F= -.30102326E+03 E0= -.30102326E+03  d E =-.524390E-23
  in kB      26.79665    23.51511    21.14323     0.00000     0.00000     0.71420
  largest force 178.0 meV/Å
point 5
DAV:  18    -0.301036995701E+03   -0.64158E-06   -0.97644E-06  2400   0.421E-02
   1 F= -.30103700E+03 E0= -.30103700E+03  d E =-.271964E-17
  in kB      24.31921    24.00587    23.60592     0.00000     0.00000    -0.46881
  largest force 127.9 meV/Å
point 6
DAV:  16    -0.301040979416E+03   -0.63312E-06   -0.75728E-06  2488   0.387E-02
   1 F= -.30104098E+03 E0= -.30104098E+03  d E =-.851941E-18
  in kB      21.10260    21.91930    22.54314     0.00000     0.00000    -0.08452
  largest force 50.8 meV/Å
point 7
DAV:  13    -0.301041607043E+03   -0.82018E-07   -0.67953E-06  2464   0.396E-02
   1 F= -.30104161E+03 E0= -.30104161E+03  d E =-.857685E-19
  in kB      23.05809    22.76075    22.55017     0.00000     0.00000    -0.01049
  largest force 34.3 meV/Å
point 8
DAV:  11    -0.301042261667E+03    0.74742E-07   -0.52971E-06  2280   0.408E-02
   1 F= -.30104226E+03 E0= -.30104226E+03  d E =-.799102E-19
  in kB      22.83573    22.84127    22.75339     0.00000     0.00000    -0.03556
  largest force 14.6 meV/Å
point 9
DAV:  10    -0.301042410823E+03   -0.11949E-05   -0.96963E-06  2600   0.451E-02
   1 F= -.30104241E+03 E0= -.30104241E+03  d E =-.109136E-18
  in kB      22.72914    22.77049    22.92021     0.00000     0.00000     0.04665
  largest force 22.6 meV/Å
point 10
DAV:  10    -0.301042699410E+03   -0.10362E-05   -0.88979E-06  2656   0.439E-02
   1 F= -.30104270E+03 E0= -.30104270E+03  d E =-.102788E-18
  in kB      22.74586    22.65576    22.74381     0.00000     0.00000     0.04028
  largest force 23.5 meV/Å
point 11
DAV:  11    -0.301043608994E+03    0.30436E-06   -0.66115E-06  2664   0.547E-02
   1 F= -.30104361E+03 E0= -.30104361E+03  d E =-.179644E-18
  in kB      22.66337    22.41094    22.79082     0.00000     0.00000     0.10322
  largest force 27.4 meV/Å
point 12
DAV:  10    -0.301042633195E+03    0.12481E-06   -0.11817E-05  3152   0.560E-02
   1 F= -.30104263E+03 E0= -.30104263E+03  d E =-.132177E-18
  in kB      22.80059    22.79343    22.79112     0.00000     0.00000     0.06502
  largest force 12.2 meV/Å
```

The last point's cell, positions and forces are:

```
  volume of cell :      347.57
      direct lattice vectors                 reciprocal lattice vectors
     1.865187215 -0.000000000 -4.456209068     0.002446370  0.000000000 -0.223382038
    -6.283315824 -6.178396484 -0.068811770    -0.079212719 -0.080927147 -0.033155211
    -6.283315824  6.178396484 -0.068811770    -0.079212719  0.080927147 -0.033155211

 POSITION                                       TOTAL-FORCE (eV/Angst)
 -----------------------------------------------------------------------------------
     -4.40267     -1.57144     -2.28525         0.000578     -0.001453      0.001972
     -9.96695      1.99161     -0.83518         0.002637     -0.002525      0.003705
     -7.17344      1.41699     -1.34814        -0.000553     -0.000527     -0.001216
     -2.39882     -1.64222     -0.54892        -0.000099     -0.000958      0.002448
     -2.39882      1.64222     -0.54892        -0.000099      0.000958      0.002448
     -9.96695     -1.99161     -0.83518         0.002637      0.002525      0.003705
     -5.77916     -4.43607     -2.34816         0.001699     -0.000096     -0.002861
     -9.18988     -0.00000     -2.31378        -0.000120     -0.000000     -0.003283
     -2.09884     -2.70753     -2.92697        -0.000137      0.001351      0.002620
     -4.17948      3.55807     -4.34819         0.003082     -0.000161     -0.005835
     -2.09884      2.70753     -2.92697        -0.000137     -0.001351      0.002620
     -4.17948     -3.55807     -4.34819         0.003082      0.000161     -0.005835
     -7.17344     -1.41699     -1.34814        -0.000553      0.000527     -0.001216
     -2.21823     -0.00000     -2.72843         0.002943     -0.000000      0.000201
     -4.40267      1.57144     -2.28525         0.000578      0.001453      0.001972
     -5.77916      4.43607     -2.34816         0.001699      0.000096     -0.002861
    -11.83575      0.00000     -0.35218        -0.005488      0.000000      0.001080
     -6.86232     -0.00000     -3.56422         0.001062     -0.000000     -0.000717
     -2.79566      1.52682     -2.10197        -0.001845      0.005922      0.010416
     -5.24159      4.56846     -0.84037        -0.002116     -0.002557     -0.002727
     -2.79566     -1.52682     -2.10197        -0.001845     -0.005922      0.010416
     -5.24159     -4.56846     -0.84037        -0.002116      0.002557     -0.002727
     -7.63594     -0.00000     -2.07778        -0.004521     -0.000000     -0.011323
     -6.24079      2.45491     -3.73025        -0.000184      0.004913     -0.001500
     -6.24079     -2.45491     -3.73025        -0.000184     -0.004913     -0.001500
 -----------------------------------------------------------------------------------
    total drift:                                0.002473      0.000000      0.001662
```

The levels, in eV, are:

```
on the mesh  k = 0.5000 0.0000 0.0000  highest filled 1.6023  lowest empty 4.1896
at an edge   k = 0.0000 -0.5000 0.5000  highest filled 1.5795  lowest empty 4.2892
at an edge   k = -0.5000 0.5000 0.5000  highest filled 1.5887  lowest empty 4.2427
```

The gap is 4.1896 − 1.6023 = 2.5873 eV.

At a target of 5.00 GPa the points were:

```
point 1
DAV:  19    -0.300551330866E+03    0.51830E-07   -0.54095E-06  2520   0.372E-02
   1 F= -.30055133E+03 E0= -.30055133E+03  d E =-.966566E-38
  in kB      28.79360    30.34951    36.47556     0.00000     0.00000     1.38572
  largest force 360.4 meV/Å
point 2
DAV:  20    -0.300641204667E+03   -0.70156E-06   -0.68468E-06  2332   0.331E-02
   1 F= -.30064120E+03 E0= -.30064120E+03  d E =-.741359E-26
  in kB      36.70136    40.79590    41.69214     0.00000     0.00000     0.66529
  largest force 196.1 meV/Å
point 3
DAV:  19    -0.300703529849E+03   -0.78161E-06   -0.80124E-06  2368   0.366E-02
   1 F= -.30070353E+03 E0= -.30070353E+03  d E =-.153006E-23
  in kB      34.61865    38.15852    38.01533    -0.00000     0.00000    -0.56594
  largest force 301.1 meV/Å
point 4
DAV:  19    -0.300713844055E+03   -0.70132E-06   -0.76463E-06  2472   0.370E-02
   1 F= -.30071384E+03 E0= -.30071384E+03  d E =-.245909E-24
  in kB      42.73368    40.80654    38.94420     0.00000     0.00000     0.67936
  largest force 244.7 meV/Å
point 5
DAV:  19    -0.300725483649E+03    0.41144E-06   -0.73719E-06  2296   0.452E-02
   1 F= -.30072548E+03 E0= -.30072548E+03  d E =-.267000E-24
  in kB      42.73476    42.65251    43.11609    -0.00000     0.00000    -1.90981
  largest force 247.9 meV/Å
point 6
DAV:  20    -0.300723984691E+03    0.10034E-05   -0.69774E-06  2480   0.542E-02
   1 F= -.30072398E+03 E0= -.30072398E+03  d E =-.192419E-25
  in kB      44.03133    42.75956    42.84880    -0.00000     0.00000    -0.13920
  largest force 34.8 meV/Å
point 7
DAV:  16    -0.300732520495E+03   -0.63891E-06   -0.70887E-06  2296   0.387E-02
   1 F= -.30073252E+03 E0= -.30073252E+03  d E =-.185614E-22
  in kB      40.11085    41.50569    40.78796    -0.00000     0.00000    -0.14227
  largest force 83.6 meV/Å
point 8
DAV:  13    -0.300727904019E+03    0.97278E-06   -0.10079E-05  2512   0.428E-02
   1 F= -.30072790E+03 E0= -.30072790E+03  d E =-.180932E-24
  in kB      42.35112    42.54697    42.62566     0.00000     0.00000    -0.06118
  largest force 20.9 meV/Å
point 9
DAV:  12    -0.300724892557E+03    0.29464E-06   -0.35052E-06  2124   0.367E-02
   1 F= -.30072489E+03 E0= -.30072489E+03  d E =-.213977E-24
  in kB      42.54221    42.49946    42.69286     0.00000     0.00000    -0.00076
  largest force 22.8 meV/Å
point 10
DAV:  11    -0.300727405830E+03   -0.21215E-06   -0.69697E-06  2624   0.549E-02
   1 F= -.30072741E+03 E0= -.30072741E+03  d E =-.185447E-24
  in kB      42.62816    42.52407    42.52791     0.00000     0.00000     0.01875
  largest force 19.0 meV/Å
point 11
DAV:  11    -0.300726390204E+03   -0.15703E-06   -0.48888E-06  2416   0.454E-02
   1 F= -.30072639E+03 E0= -.30072639E+03  d E =-.165252E-24
  in kB      42.58161    42.23215    42.39267     0.00000     0.00000     0.11265
  largest force 32.4 meV/Å
point 12
DAV:   9    -0.300726954012E+03    0.41361E-06   -0.93575E-06  2880   0.525E-02
   1 F= -.30072695E+03 E0= -.30072695E+03  d E =-.282642E-24
  in kB      42.51833    42.45520    42.49903     0.00000     0.00000     0.04280
  largest force 15.5 meV/Å
```

The last point's cell, positions and forces are:

```
  volume of cell :      334.88
      direct lattice vectors                 reciprocal lattice vectors
     1.841512973 -0.000000000 -4.359043465     0.002723229  0.000000000 -0.228257678
    -6.217336829 -6.147210653 -0.074175956    -0.080016988 -0.081337704 -0.033803820
    -6.217336829  6.147210653 -0.074175956    -0.080016988  0.081337704 -0.033803820

 POSITION                                       TOTAL-FORCE (eV/Angst)
 -----------------------------------------------------------------------------------
     -4.37923     -1.52352     -2.22479         0.001301      0.000096      0.000952
     -9.84759      2.07571     -0.90147        -0.000384      0.000456     -0.000582
     -7.07415      1.41747     -1.32336        -0.001140      0.000092      0.001833
     -2.35321     -1.56530     -0.51612         0.000494     -0.001970      0.000405
     -2.35321      1.56530     -0.51612         0.000494      0.001970      0.000405
     -9.84759     -2.07571     -0.90147        -0.000384     -0.000456     -0.000582
     -5.76357     -4.48487     -2.31959         0.001168     -0.001159      0.002185
     -9.13335     -0.00000     -2.19454        -0.000214      0.000000      0.000624
     -2.09800     -2.70927     -2.86410         0.000141      0.001997     -0.000501
     -4.13919      3.55443     -4.24018         0.003103      0.001318     -0.001516
     -2.09800      2.70927     -2.86410         0.000141     -0.001997     -0.000501
     -4.13919     -3.55443     -4.24018         0.003103     -0.001318     -0.001516
     -7.07415     -1.41747     -1.32336        -0.001140     -0.000092      0.001833
     -2.18847     -0.00000     -2.74643         0.000200      0.000000      0.000763
     -4.37923      1.52352     -2.22479         0.001301     -0.000096      0.000952
     -5.76357      4.48487     -2.31959         0.001168      0.001159      0.002185
    -11.58588     -0.00000     -0.29048         0.005083      0.000000      0.000178
     -6.86315     -0.00000     -3.53969        -0.004050     -0.000000     -0.001147
     -2.76994      1.49838     -2.06390        -0.001741      0.002553      0.001154
     -5.16381      4.54728     -0.83403         0.007094     -0.002680     -0.001002
     -2.76994     -1.49838     -2.06390        -0.001741     -0.002553      0.001154
     -5.16381     -4.54728     -0.83403         0.007094      0.002680     -0.001002
     -7.57158     -0.00000     -2.02810        -0.014898      0.000000      0.004407
     -6.18625      2.45679     -3.64681        -0.003097      0.005441     -0.005341
     -6.18625     -2.45679     -3.64681        -0.003097     -0.005441     -0.005341
 -----------------------------------------------------------------------------------
    total drift:                               -0.009725      0.000001      0.007827
```

The levels, in eV, are:

```
on the mesh  k = 0.5000 0.0000 0.0000  highest filled 2.0005  lowest empty 4.5625
at an edge   k = 0.0000 -0.5000 0.5000  highest filled 1.9731  lowest empty 4.6322
at an edge   k = -0.5000 0.5000 0.5000  highest filled 1.9589  lowest empty 4.6763
```

The gap is 4.5625 − 2.0005 = 2.5620 eV.

At a target of 10.00 GPa the points were:

```
point 1
DAV:  56    -0.299585881247E+03    0.40826E-06   -0.48876E-06  2312   0.413E-02
   1 F= -.29958588E+03 E0= -.29958588E+03  d E =-.148507E-39
  in kB      77.08378    78.79458    75.56311     0.00000    -0.00000    -4.27881
  largest force 562.1 meV/Å
point 2
DAV:  26    -0.299750855893E+03    0.42823E-06   -0.32711E-06  2024   0.524E-02
   1 F= -.29975086E+03 E0= -.29975086E+03  d E =-.375331E-34
  in kB      88.74593    90.84539    88.06509     0.00000    -0.00000    -0.07394
  largest force 212.1 meV/Å
point 3
DAV:  19    -0.299717910621E+03    0.52339E-06   -0.40717E-06  2120   0.403E-02
   1 F= -.29971791E+03 E0= -.29971791E+03  d E =-.917983E-37
  in kB      91.93478    93.02734    93.51375     0.00000    -0.00000    -0.24962
  largest force 109.0 meV/Å
point 4
DAV:  24    -0.299728499488E+03    0.49691E-07   -0.86335E-06  2624   0.365E-02
   1 F= -.29972850E+03 E0= -.29972850E+03  d E =-.182662E-31
  in kB      88.28052    90.67482    93.02890     0.00000    -0.00000     0.05813
  largest force 152.9 meV/Å
point 5
DAV:  24    -0.299744424879E+03   -0.32598E-06   -0.57969E-06  2432   0.423E-02
   1 F= -.29974442E+03 E0= -.29974442E+03  d E =-.123486E-23
  in kB      81.17762    84.33039    88.82112     0.00000    -0.00000     0.02266
  largest force 341.3 meV/Å
point 6
DAV:  19    -0.299698567684E+03   -0.89601E-06   -0.10886E-05  2432   0.419E-02
   1 F= -.29969857E+03 E0= -.29969857E+03  d E =-.179214E-19
  in kB      86.55274    81.94428    79.62755     0.00000    -0.00000     0.52853
  largest force 538.9 meV/Å
point 7
DAV:  18    -0.299709064662E+03   -0.84762E-06   -0.10319E-05  2440   0.417E-02
   1 F= -.29970906E+03 E0= -.29970906E+03  d E =-.100544E-24
  in kB      93.13069    90.41735    92.80531     0.00000    -0.00000     0.32073
  largest force 167.2 meV/Å
point 8
DAV:  16    -0.299709282549E+03   -0.19449E-07   -0.10531E-05  2728   0.483E-02
   1 F= -.29970928E+03 E0= -.29970928E+03  d E =-.253917E-23
  in kB      90.09862    89.60114    91.78972     0.00000    -0.00000     0.30127
  largest force 107.8 meV/Å
point 9
DAV:  18    -0.299707368901E+03   -0.75080E-06   -0.79971E-06  2208   0.354E-02
   1 F= -.29970737E+03 E0= -.29970737E+03  d E =-.418923E-25
  in kB      87.64513    89.07624    87.20559     0.00000    -0.00000    -0.88129
  largest force 201.4 meV/Å
point 10
DAV:  14    -0.299723557466E+03   -0.36123E-06   -0.95487E-06  2552   0.469E-02
   1 F= -.29972356E+03 E0= -.29972356E+03  d E =-.984053E-31
  in kB      92.00290    90.57183    89.76357     0.00000    -0.00000     0.82911
  largest force 182.2 meV/Å
point 11
DAV:  14    -0.299740356572E+03   -0.76981E-06   -0.83587E-06  2648   0.411E-02
   1 F= -.29974036E+03 E0= -.29974036E+03  d E =-.333446E-29
  in kB      92.00887    91.82652    91.80411     0.00000    -0.00000    -0.05847
  largest force 63.7 meV/Å
point 12
DAV:  16    -0.299740945650E+03   -0.65634E-06   -0.67366E-06  2296   0.362E-02
   1 F= -.29974095E+03 E0= -.29974095E+03  d E =-.203273E-32
  in kB      91.75922    92.69346    91.61527     0.00000    -0.00000    -0.14173
  largest force 90.3 meV/Å
point 13
DAV:  14    -0.299728997545E+03    0.45307E-06   -0.60612E-06  2512   0.444E-02
   1 F= -.29972900E+03 E0= -.29972900E+03  d E =-.288189E-31
  in kB      91.49404    90.18013    91.32149     0.00000    -0.00000     0.23481
  largest force 87.0 meV/Å
point 14
DAV:  13    -0.299736810549E+03    0.49491E-07   -0.11311E-05  2872   0.501E-02
   1 F= -.29973681E+03 E0= -.29973681E+03  d E =-.112279E-31
  in kB      92.45238    91.99690    92.36932     0.00000    -0.00000     0.15907
  largest force 25.8 meV/Å
point 15
DAV:  12    -0.299732112052E+03   -0.20829E-06   -0.58765E-06  2592   0.414E-02
   1 F= -.29973211E+03 E0= -.29973211E+03  d E =-.387919E-31
  in kB      91.90678    91.67580    92.07499     0.00000    -0.00000     0.09938
  largest force 48.9 meV/Å
point 16
DAV:  11    -0.299736689451E+03   -0.53339E-06   -0.63220E-06  2368   0.395E-02
   1 F= -.29973669E+03 E0= -.29973669E+03  d E =-.207685E-31
  in kB      91.89471    91.76441    91.95492     0.00000    -0.00000     0.05511
  largest force 17.8 meV/Å
```

The last point's cell, positions and forces are:

```
  volume of cell :      313.26
      direct lattice vectors                 reciprocal lattice vectors
     1.803535514  0.000000000 -4.197474637     0.002769390 -0.000000000 -0.237048557
    -6.095197054 -6.091500276 -0.071208935    -0.081622079 -0.082081585 -0.035070687
    -6.095197054  6.091500276 -0.071208935    -0.081622079  0.082081585 -0.035070687

 POSITION                                       TOTAL-FORCE (eV/Angst)
 -----------------------------------------------------------------------------------
     -4.32682     -1.45195     -2.10013         0.003878      0.002559     -0.000522
     -9.63952      2.13449     -0.95465        -0.001756      0.002148     -0.002300
     -6.89787      1.41807     -1.24134        -0.000888      0.000030      0.000819
     -2.25051     -1.46284     -0.47581        -0.000976      0.000339     -0.004099
     -2.25051      1.46284     -0.47581        -0.000976     -0.000339     -0.004099
     -9.63952     -2.13449     -0.95465        -0.001756     -0.002148     -0.002300
     -5.70339     -4.55903     -2.26557        -0.000272      0.000028     -0.002426
     -8.98996      0.00000     -2.02783         0.003294     -0.000000     -0.003646
     -2.09076     -2.70248     -2.78002        -0.002435      0.002295      0.001557
     -4.06128      3.53027     -4.06803        -0.000321     -0.000604     -0.001690
     -2.09076      2.70248     -2.78002        -0.002435     -0.002295      0.001557
     -4.06128     -3.53027     -4.06803        -0.000321      0.000604     -0.001690
     -6.89787     -1.41807     -1.24134        -0.000888     -0.000030      0.000819
     -2.14564      0.00000     -2.77463         0.000381      0.000000      0.001838
     -4.32682      1.45195     -2.10013         0.003878     -0.002559     -0.000522
     -5.70339      4.55903     -2.26557        -0.000272     -0.000028     -0.002426
    -11.27245      0.00000     -0.18574         0.003626     -0.000000     -0.007868
     -6.77411      0.00000     -3.44007        -0.001040     -0.000000      0.004021
     -2.71555      1.45373     -2.00437         0.003046     -0.001401     -0.001760
     -5.04396      4.52481     -0.81040         0.004483      0.010806      0.000685
     -2.71555     -1.45373     -2.00437         0.003046      0.001401     -0.001760
     -5.04396     -4.52481     -0.81040         0.004483     -0.010806      0.000685
     -7.42518      0.00000     -1.91380        -0.015546      0.000000      0.008563
     -6.07870      2.45819     -3.48378        -0.000117     -0.000904      0.008284
     -6.07870     -2.45819     -3.48378        -0.000117      0.000904      0.008284
 -----------------------------------------------------------------------------------
    total drift:                                0.012084     -0.000002      0.012377
```

The levels, in eV, are:

```
on the mesh  k = 0.5000 0.0000 0.0000  highest filled 2.7391  lowest empty 5.2930
on the mesh  k = 0.0000 0.0000 0.0000  highest filled 2.5171  lowest empty 5.2453
at an edge   k = 0.0000 -0.5000 0.5000  highest filled 2.7017  lowest empty 5.3139
at an edge   k = -0.5000 0.5000 0.5000  highest filled 2.7012  lowest empty 5.4760
```

The gap is 5.2453 − 2.7391 = 2.5062 eV.

Together, the points are:

| pressure (GPa) | volume (Å³/atom) | energy (meV/atom) | a, b, c (Å) | space group | gap (eV) | Cr–O (Å) | La–O (Å) |
| --- | --- | --- | --- | --- | --- | --- | --- |
| -1.497 | 15.997 | 4.41 | 13.0043, 12.4985, 5.3536 | Cm | 2.472 | 1.6455 | 2.5214 |
| 0.000 | 15.090 | 0.00 | 12.8000, 12.4528, 5.1182 | Cm | 2.518 | 1.6436 | 2.5058 |
| 1.510 | 14.441 | 2.94 | 12.6778, 12.4110, 4.9530 | Cm | 2.560 | 1.6418 | 2.4953 |
| 3.006 | 13.903 | 10.59 | 12.5674, 12.3568, 4.8308 | Cm | 2.587 | 1.6402 | 2.4890 |
| 5.003 | 13.395 | 23.21 | 12.4356, 12.2944, 4.7321 | Cm | 2.562 | 1.6383 | 2.4785 |
| 9.994 | 12.530 | 62.82 | 12.1912, 12.1830, 4.5685 | Cm | 2.506 | 1.6338 | 2.4536 |

By 9.99 GPa the crystal's lengths have changed by -6.01% on average, and its mean bond lengths by -0.59% for Cr–O and -2.09% for La–O. The columns of bonds follow the same pairs of atoms at every pressure, those that at rest are within 1.2 times an atom's nearest distance and under 1 Å longer than the sum of the covalent radii, or else under 1.1 times that sum, counting only a cation's distances to anions. No kind of bond shortens nearly as much as the cell, so the volume is lost largely by bending or from the spaces between the polyhedra.

The Birch–Murnaghan equation of third order is P = (3K/2)(x⁷ − x⁵)[1 + (3/4)(K′ − 4)(x² − 1)], with x = (V₀/V)^(1/3). With V₀ held at 15.090 Å³/atom, a fit to 6 points gives K = 28.6 ± 1.1 GPa and K′ = 6.92 ± 0.56, where the error bars are the standard errors of the fit. It returns the pressures -1.361 0.000 1.460 3.099 5.106 9.939 GPa, and misses none by more than 0.136. The same equation fitted to the energies, with V₀ free, gives V₀ = 15.087 Å³/atom, K = 29.0 GPa and K′ = 6.63. A single crystal under pressure has the same stress everywhere, so K should equal Reuss's bound from the elastic tensor, which is 28.8 GPa.

The parabola through the three points nearest to zero pressure gives the gap a slope of +29.3 ± 3.6 meV/GPa. Against the logarithm of the volume the slope, which is the gap's deformation potential, is -0.88 ± 0.04 eV. The error bar is the largest change as further points join the fit.

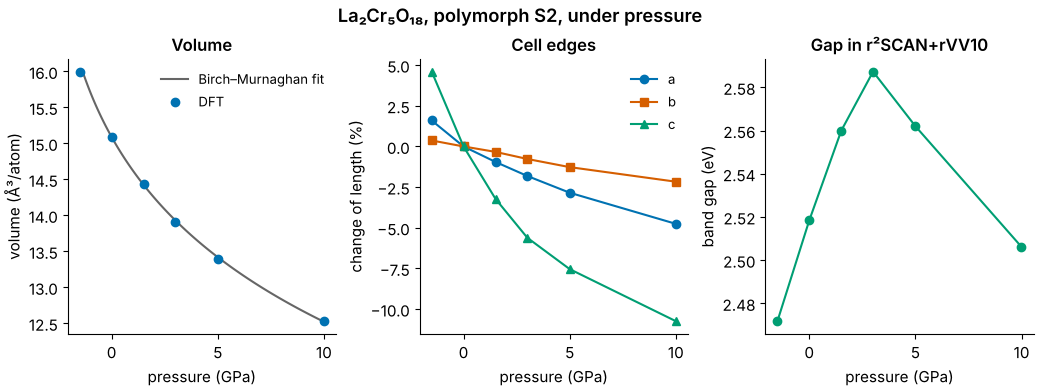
The volume of polymorph S2 against pressure (left), and the change in its cell's edges (middle) and its gap in DFT (right). That is the conventional Cm cell of these runs, whose a, b and c at rest are 12.80, 12.45 and 5.12 Å. At 9.99 GPa the volume is 17.0% smaller than at rest.

### As a strained film

The (1 1 0) planes are the lattice's most widely spaced, with the normal (0.67, 0.69, 0.28), and are the one orientation tried for a film. That plane is stretched or squeezed equally in all directions, as a substrate would hold it, with a positive misfit for a stretch, while the atoms, the thickness and the tilt of the cell's third axis relax. The cell is bulk crystal, with no surface or interface.

At a misfit of -3.0% the points were:

```
point 1
DAV:  36    -0.300516731351E+03    0.14746E-05   -0.64524E-05  3920   0.220E-01
   1 F= -.30051673E+03 E0= -.30051673E+03  d E =-.155473E-29
  in kB      90.88079    92.45981   114.51075   -18.64257    -4.92947    -4.58659
  largest force 2136.0 meV/Å
point 2
DAV:  20    -0.301142590648E+03   -0.86411E-06   -0.86769E-06  3208   0.492E-02
   1 F= -.30114259E+03 E0= -.30114259E+03  d E =-.808909E-16
  in kB       7.63836     6.39730    12.40242    -9.69081    -4.96731    -0.26974
  largest force 300.3 meV/Å
point 3
DAV:  20    -0.301141309725E+03   -0.64883E-07   -0.53030E-06  2944   0.369E-02
   1 F= -.30114131E+03 E0= -.30114131E+03  d E =-.325269E-26
  in kB      -0.73289     3.75423    -0.20438   -11.09804    -3.50686    -4.02638
  largest force 357.0 meV/Å
point 4
DAV:  19    -0.301163698846E+03   -0.34912E-06   -0.66053E-06  3068   0.463E-02
   1 F= -.30116370E+03 E0= -.30116370E+03  d E =-.672082E-26
  in kB       2.19646     1.30367     2.45352    -5.87560    -1.24961    -4.28719
  largest force 416.5 meV/Å
point 5
DAV:  22    -0.301155685652E+03    0.36139E-06   -0.38210E-06  2936   0.473E-02
   1 F= -.30115569E+03 E0= -.30115569E+03  d E =-.241951E-27
  in kB       8.29031     2.85282    11.20080    -9.97609    -5.20694    -0.91357
  largest force 479.5 meV/Å
point 6
DAV:  22    -0.301186269687E+03    0.17331E-06   -0.22835E-06  2568   0.429E-02
   1 F= -.30118627E+03 E0= -.30118627E+03  d E =-.910543E-26
  in kB       3.20734     1.18044     5.65510    -7.88734    -1.57631    -2.84259
  largest force 84.0 meV/Å
point 7
DAV:  18    -0.301195535126E+03    0.20026E-06   -0.45612E-06  2824   0.369E-02
   1 F= -.30119554E+03 E0= -.30119554E+03  d E =-.102513E-24
  in kB       3.06559     2.37381     4.51631    -9.47623    -2.64528    -2.27380
  largest force 49.4 meV/Å
point 8
DAV:  17    -0.301185417428E+03   -0.10841E-05   -0.11776E-05  3512   0.551E-02
   1 F= -.30118542E+03 E0= -.30118542E+03  d E =-.463764E-25
  in kB       2.45181     2.95537     3.82630    -9.85809    -3.13946    -1.80785
  largest force 117.5 meV/Å
point 9
DAV:  24    -0.301196756052E+03    0.12205E-06   -0.26393E-06  2464   0.407E-02
   1 F= -.30119676E+03 E0= -.30119676E+03  d E =-.397044E-22
  in kB       3.31262     2.88347     5.13878    -9.27619    -2.72475    -2.07989
  largest force 26.8 meV/Å
point 10
DAV:  15    -0.301197215423E+03   -0.42763E-06   -0.65716E-06  3072   0.409E-02
   1 F= -.30119722E+03 E0= -.30119722E+03  d E =-.137567E-21
  in kB       3.53228     3.41748     5.50448    -9.21189    -3.04360    -1.89541
  largest force 53.0 meV/Å
point 11
DAV:  15    -0.301198107847E+03   -0.11622E-05   -0.10714E-05  3600   0.417E-02
   1 F= -.30119811E+03 E0= -.30119811E+03  d E =-.756525E-20
  in kB       3.10092     2.97384     4.69991    -9.10994    -2.98174    -2.13439
  largest force 25.1 meV/Å
point 12
DAV:  16    -0.301197794414E+03   -0.88638E-06   -0.54913E-06  3328   0.408E-02
   1 F= -.30119779E+03 E0= -.30119779E+03  d E =-.146432E-19
  in kB       3.03013     2.70375     4.41423    -9.34861    -2.95400    -2.02942
  largest force 62.0 meV/Å
point 13
DAV:  15    -0.301198445137E+03    0.44106E-06   -0.63654E-06  3104   0.379E-02
   1 F= -.30119845E+03 E0= -.30119845E+03  d E =-.130432E-19
  in kB       3.37247     3.24110     5.01865    -9.23981    -2.74504    -2.03881
  largest force 11.0 meV/Å
```

The last point's cell, positions and forces are:

```
  volume of cell :      363.97
      direct lattice vectors                 reciprocal lattice vectors
     1.894487950  0.004419565 -4.588998523     0.001944764  0.002067544 -0.217107616
    -6.521153649 -6.384032919 -0.119209905    -0.076286027 -0.078126759 -0.031568597
    -6.197392268  6.050525483  0.002106148    -0.080492365  0.082840252 -0.033150086

 POSITION                                       TOTAL-FORCE (eV/Angst)
 -----------------------------------------------------------------------------------
     -4.47555     -1.67945     -2.48202        -0.002435      0.002013     -0.004869
    -10.07768      1.46000     -0.60013        -0.004113     -0.001071     -0.000225
     -7.25860      1.16735     -1.31648         0.002343     -0.003581      0.002935
     -2.58542     -1.88119     -0.64061        -0.000743      0.001491      0.005816
     -2.30634      1.67591     -0.58966        -0.000069      0.005078     -0.002874
    -10.19413     -2.12339     -0.79564         0.002702     -0.002824     -0.001779
     -5.85684     -4.45918     -2.33672        -0.003972      0.001179      0.002470
     -9.21899     -0.14546     -2.53884         0.001569     -0.001725      0.001281
     -2.15652     -2.79583     -3.05930        -0.000160     -0.001008      0.001236
     -4.14619      3.39237     -4.52301        -0.000047      0.000730     -0.005331
     -2.01147      2.58481     -3.02985         0.001790     -0.000164     -0.002075
     -4.31080     -3.74383     -4.42773        -0.003396     -0.000989      0.003623
     -7.36821     -1.66163     -1.41136         0.001249      0.000827     -0.000082
     -2.22860     -0.10319     -2.68985         0.000943     -0.003243      0.001259
     -4.34226      1.55724     -2.28720        -0.000056      0.004678     -0.004504
     -5.69079      4.23184     -2.38880        -0.002316      0.005440     -0.000230
    -12.24236     -0.33821     -0.46871         0.004130     -0.002050      0.003588
     -6.78259     -0.20584     -3.54682        -0.000725      0.000308      0.000435
     -2.73191      1.47524     -2.12861        -0.000218      0.000802      0.001488
     -5.26265      4.45005     -0.85163        -0.001598      0.000076     -0.006432
     -2.88691     -1.65337     -2.20751        -0.004800     -0.001390      0.001774
     -5.45817     -4.77876     -0.81020         0.009627      0.004027      0.003455
     -7.69781     -0.20628     -2.13635        -0.000360     -0.002065     -0.001058
     -6.20199      2.23998     -3.80791         0.002363     -0.006988      0.001769
     -6.39731     -2.65463     -3.87386        -0.001708      0.000450     -0.001670
 -----------------------------------------------------------------------------------
    total drift:                                0.006524     -0.008376     -0.002606
```

The levels, in eV, are:

```
on the mesh  k = 0.0000 0.0000 0.0000  highest filled 1.1731  lowest empty 3.7973
on the mesh  k = 0.5000 0.5000 0.5000  highest filled 1.1433  lowest empty 3.7267
at an edge   k = 0.0000 -0.5000 0.5000  highest filled 1.1731  lowest empty 3.9209
at an edge   k = -0.5000 0.5000 0.5000  highest filled 1.1432  lowest empty 3.7268
```

The gap is 3.7267 − 1.1731 = 2.5536 eV.

At a misfit of -1.5% the points were:

```
point 1
DAV:   5    -0.301116187051E+03    0.87282E-07   -0.14731E-06  2496   0.265E-02
   1 F= -.30111619E+03 E0= -.30111619E+03  d E =-.504646E-52
  in kB      38.71528    39.15053    49.46192    -8.82759    -2.46558    -2.11772
  largest force 1009.5 meV/Å
point 2
DAV:  20    -0.301256231660E+03   -0.57019E-06   -0.79575E-06  3048   0.410E-02
   1 F= -.30125623E+03 E0= -.30125623E+03  d E =-.228536E-53
  in kB      -5.22173    -7.00265    -5.80881    -1.71296    -0.26753    -1.03813
  largest force 206.5 meV/Å
point 3
DAV:  20    -0.301239460226E+03   -0.34028E-06   -0.74126E-06  2984   0.431E-02
   1 F= -.30123946E+03 E0= -.30123946E+03  d E =-.181443E-25
  in kB      -8.25913    -4.65179    -6.96211    -7.29231    -3.42246     0.00728
  largest force 275.1 meV/Å
point 4
DAV:  20    -0.301275309728E+03   -0.45377E-06   -0.39250E-06  2680   0.337E-02
   1 F= -.30127531E+03 E0= -.30127531E+03  d E =-.643433E-25
  in kB      -0.72335    -1.60049    -0.62424    -3.25119    -0.84775    -1.15049
  largest force 53.2 meV/Å
point 5
DAV:  18    -0.301276685416E+03   -0.62559E-06   -0.62331E-06  2944   0.385E-02
   1 F= -.30127669E+03 E0= -.30127669E+03  d E =-.904752E-23
  in kB      -1.77978    -1.40107    -1.10791    -4.18107    -1.47922    -0.55669
  largest force 52.1 meV/Å
point 6
DAV:  17    -0.301277293021E+03   -0.56217E-06   -0.69793E-06  3008   0.449E-02
   1 F= -.30127729E+03 E0= -.30127729E+03  d E =-.270427E-19
  in kB      -2.93551    -3.13770    -2.56280    -5.29692    -1.92876    -0.47653
  largest force 52.4 meV/Å
point 7
DAV:  18    -0.301278512075E+03    0.29875E-06   -0.76860E-06  3484   0.390E-02
   1 F= -.30127851E+03 E0= -.30127851E+03  d E =-.133118E-15
  in kB      -2.21773    -1.96359    -1.49388    -4.42046    -1.46460    -0.94664
  largest force 36.2 meV/Å
point 8
DAV:  17    -0.301278833839E+03   -0.45530E-06   -0.27046E-06  2612   0.386E-02
   1 F= -.30127883E+03 E0= -.30127883E+03  d E =-.141393E-15
  in kB      -1.14506    -1.54471    -0.35226    -3.79539    -1.15547    -0.88325
  largest force 51.9 meV/Å
point 9
DAV:  16    -0.301279161403E+03   -0.43881E-06   -0.52390E-06  3056   0.403E-02
   1 F= -.30127916E+03 E0= -.30127916E+03  d E =-.374630E-15
  in kB      -1.89061    -1.94517    -1.18986    -4.59171    -1.70607    -0.53624
  largest force 47.5 meV/Å
point 10
DAV:  15    -0.301278947564E+03   -0.55265E-06   -0.10142E-05  3104   0.420E-02
   1 F= -.30127895E+03 E0= -.30127895E+03  d E =-.220972E-15
  in kB      -2.75998    -2.62543    -2.23706    -4.54572    -1.61343    -0.76499
  largest force 67.4 meV/Å
point 11
DAV:  15    -0.301279872875E+03   -0.34280E-06   -0.68974E-06  2968   0.402E-02
   1 F= -.30127987E+03 E0= -.30127987E+03  d E =-.233902E-15
  in kB      -1.81368    -1.72402    -1.09523    -4.45694    -1.53266    -0.63644
  largest force 9.2 meV/Å
```

The last point's cell, positions and forces are:

```
  volume of cell :      370.50
      direct lattice vectors                 reciprocal lattice vectors
     1.921806177  0.002454509 -4.660776746     0.000974885  0.001005636 -0.214154002
    -6.457634442 -6.303399263 -0.058996692    -0.077229204 -0.079227229 -0.031886107
    -6.298038518  6.139145184  0.000158215    -0.079295877  0.081541756 -0.032653605

 POSITION                                       TOTAL-FORCE (eV/Angst)
 -----------------------------------------------------------------------------------
     -4.42404     -1.64120     -2.47553        -0.002716     -0.002484     -0.005681
    -10.14864      1.59972     -0.57929         0.002380     -0.000844      0.003889
     -7.32191      1.28629     -1.30629         0.000825     -0.004296      0.001105
     -2.51881     -1.87885     -0.65258        -0.001774      0.002707      0.003738
     -2.37971      1.78343     -0.63350         0.005438     -0.004937      0.005520
    -10.20629     -1.92960     -0.67507         0.001772     -0.000049     -0.000280
     -5.81303     -4.36055     -2.33180         0.000211      0.004872     -0.001761
     -9.24004     -0.07333     -2.53490         0.003447      0.001567     -0.001143
     -2.09998     -2.73566     -3.09685         0.004916     -0.003914      0.001186
     -4.18514      3.49257     -4.54265        -0.002745      0.001198      0.000452
     -2.02412      2.62649     -3.09106         0.000459      0.001925      0.001298
     -4.26568     -3.66560     -4.49113        -0.000711     -0.001584      0.004705
     -7.37286     -1.53303     -1.35610        -0.003029      0.000765     -0.001807
     -2.19515     -0.05316     -2.67044        -0.000481     -0.002432     -0.005423
     -4.35718      1.58436     -2.38806        -0.004395      0.002189      0.001589
     -5.73167      4.25377     -2.36167        -0.000043     -0.002214     -0.001366
    -12.30656     -0.16446     -0.45708        -0.001140      0.000731     -0.004884
     -6.78853     -0.10073     -3.52385         0.000682     -0.000290      0.001413
     -2.75331      1.53113     -2.17939        -0.002180      0.002030     -0.000913
     -5.33547      4.53349     -0.82475         0.003627     -0.000196     -0.001555
     -2.83132     -1.61898     -2.21243        -0.001949      0.001615     -0.002197
     -5.43208     -4.69419     -0.80224         0.003007      0.001655     -0.001471
     -7.72092     -0.10268     -2.11892        -0.003304      0.001251     -0.001492
     -6.24989      2.33593     -3.85353         0.001818     -0.004267      0.001541
     -6.34231     -2.53819     -3.88385        -0.004114      0.005002      0.003537
 -----------------------------------------------------------------------------------
    total drift:                                0.004630     -0.001304      0.005897
```

The levels, in eV, are:

```
on the mesh  k = 0.0000 0.0000 0.0000  highest filled 1.0023  lowest empty 3.6225
on the mesh  k = 0.5000 0.5000 0.5000  highest filled 0.9589  lowest empty 3.5373
at an edge   k = 0.0000 -0.5000 0.5000  highest filled 0.9974  lowest empty 3.7676
at an edge   k = -0.5000 0.5000 0.5000  highest filled 0.9588  lowest empty 3.5373
```

The gap is 3.5373 − 1.0023 = 2.5350 eV.

At a misfit of +1.5% the points were:

```
point 1
DAV:  25    -0.301130669731E+03   -0.88418E-06   -0.87565E-06  3504   0.406E-02
   1 F= -.30113067E+03 E0= -.30113067E+03  d E =-.619003E-27
  in kB     -46.21779   -46.21466   -55.15882     7.90777     2.38470     1.90848
  largest force 897.9 meV/Å
point 2
DAV:  20    -0.301278546058E+03   -0.87376E-06   -0.10774E-05  3120   0.388E-02
   1 F= -.30127855E+03 E0= -.30127855E+03  d E =-.155699E-14
  in kB      -9.69708   -12.27817   -10.28737     4.10083     1.03491    -0.74226
  largest force 200.1 meV/Å
point 3
DAV:  19    -0.301278611573E+03   -0.43738E-06   -0.66865E-06  2984   0.338E-02
   1 F= -.30127861E+03 E0= -.30127861E+03  d E =-.378530E-36
  in kB      -8.81261    -7.86124    -8.69274     4.05748     2.30936     0.97932
  largest force 261.5 meV/Å
point 4
DAV:  17    -0.301282776330E+03   -0.56069E-06   -0.58329E-06  2888   0.389E-02
   1 F= -.30128278E+03 E0= -.30128278E+03  d E =-.273909E-15
  in kB     -11.02372   -11.13014   -11.60619     4.03382     1.65820     0.37326
  largest force 20.2 meV/Å
point 5
DAV:  13    -0.301282956065E+03    0.36622E-06   -0.38956E-06  2736   0.309E-02
   1 F= -.30128296E+03 E0= -.30128296E+03  d E =-.220807E-13
  in kB     -10.66122   -11.09390   -11.25794     3.93726     1.63060     0.23345
  largest force 12.7 meV/Å
point 6
DAV:  11    -0.301282990908E+03    0.57040E-06   -0.17887E-06  2168   0.421E-02
   1 F= -.30128299E+03 E0= -.30128299E+03  d E =-.554157E-12
  in kB     -10.71454   -11.11035   -11.28621     3.92982     1.64815     0.28337
  largest force 16.5 meV/Å
point 7
DAV:  10    -0.301283093001E+03   -0.97138E-06   -0.11190E-05  4152   0.489E-02
   1 F= -.30128309E+03 E0= -.30128309E+03  d E =-.207342E-11
  in kB     -10.85274   -11.18720   -11.45203     3.92528     1.64021     0.32030
  largest force 23.1 meV/Å
point 8
DAV:  11    -0.301283007276E+03    0.17205E-06   -0.16694E-06  2136   0.386E-02
   1 F= -.30128301E+03 E0= -.30128301E+03  d E =-.372553E-11
  in kB     -10.74717   -11.04913   -11.28668     3.93625     1.65722     0.33746
  largest force 33.1 meV/Å
point 9
DAV:   9    -0.301283077118E+03    0.52731E-06   -0.10513E-05  3616   0.556E-02
   1 F= -.30128308E+03 E0= -.30128308E+03  d E =-.264359E-11
  in kB     -10.67305   -11.02274   -11.21062     3.94875     1.61872     0.32787
  largest force 15.2 meV/Å
```

The last point's cell, positions and forces are:

```
  volume of cell :      383.82
      direct lattice vectors                 reciprocal lattice vectors
     1.976323168 -0.001598419 -4.804382582    -0.000831797 -0.001044898 -0.208485110
    -6.343891330 -6.147119692  0.056118828    -0.079003087 -0.081442251 -0.032471488
    -6.504055617  6.311527542 -0.005683142    -0.076945360  0.079119209 -0.031678444

 POSITION                                       TOTAL-FORCE (eV/Angst)
 -----------------------------------------------------------------------------------
     -4.32370     -1.57982     -2.49606        -0.000941      0.000584     -0.000220
    -10.30952      1.88641     -0.53584         0.000477      0.000563      0.001906
     -7.46228      1.52202     -1.28355        -0.001129      0.002455      0.000362
     -2.39703     -1.87196     -0.69854         0.001535      0.000973     -0.000097
     -2.54974      1.97546     -0.72194        -0.000866     -0.000074     -0.001298
    -10.24847     -1.54967     -0.44006         0.001181     -0.001570     -0.000711
     -5.73431     -4.15581     -2.32029        -0.002974      0.000970     -0.001675
     -9.28175      0.06903     -2.54022         0.000986     -0.000677      0.000089
     -1.97358     -2.59909     -3.18669         0.001392      0.000990     -0.001594
     -4.27552      3.70686     -4.56059        -0.001368     -0.004098     -0.002302
     -2.04846      2.71893     -3.19254         0.001526      0.002537      0.000122
     -4.19923     -3.53662     -4.61399        -0.000343     -0.003015      0.002085
     -7.40736     -1.26867     -1.22615         0.001383     -0.000661     -0.000816
     -2.15136      0.05846     -2.64434         0.001045      0.000924      0.000132
     -4.38875      1.63765     -2.59623         0.001013      0.000584      0.001017
     -5.81014      4.24769     -2.28599         0.000663     -0.000490     -0.007635
    -12.44104      0.15679     -0.47812        -0.001256      0.002429      0.001992
     -6.79767      0.10079     -3.46183        -0.002237     -0.001158      0.000059
     -2.80614      1.64134     -2.27968        -0.002397      0.005235     -0.002448
     -5.48380      4.68694     -0.76886         0.003781     -0.003098     -0.002131
     -2.72639     -1.54615     -2.24241         0.006210      0.006186     -0.011551
     -5.38940     -4.53330     -0.79061        -0.007294     -0.006478      0.011594
     -7.77396      0.10336     -2.07894         0.005620     -0.005315      0.005497
     -6.34867      2.52449     -3.95486        -0.002238      0.002223     -0.002101
     -6.25630     -2.32015     -3.92605        -0.003770     -0.000019      0.009723
 -----------------------------------------------------------------------------------
    total drift:                               -0.001786     -0.000543      0.002621
```

The levels, in eV, are:

```
on the mesh  k = 0.0000 0.5000 0.5000  highest filled 0.6953  lowest empty 3.4564
on the mesh  k = 0.5000 0.5000 0.5000  highest filled 0.6430  lowest empty 3.1934
at an edge   k = 0.0000 -0.5000 0.5000  highest filled 0.6953  lowest empty 3.4566
at an edge   k = -0.5000 0.5000 0.5000  highest filled 0.6429  lowest empty 3.1935
```

The gap is 3.1934 − 0.6953 = 2.4981 eV.

At a misfit of +3.0% the points were:

```
point 1
DAV:  35    -0.300626356999E+03   -0.48451E-06   -0.38073E-06  2864   0.450E-02
   1 F= -.30062636E+03 E0= -.30062636E+03  d E =-.968462E-18
  in kB     -80.76996   -80.32869   -97.07978    14.95602     4.65950     3.55040
  largest force 1700.4 meV/Å
point 2
DAV:  20    -0.301172015038E+03   -0.69139E-06   -0.59670E-06  2992   0.324E-02
   1 F= -.30117202E+03 E0= -.30117202E+03  d E =-.906020E-18
  in kB     -16.94275   -21.66436   -19.09962     9.50273     4.81849     0.94478
  largest force 216.5 meV/Å
point 3
DAV:  19    -0.301206030620E+03   -0.12001E-05   -0.12312E-05  3544   0.434E-02
   1 F= -.30120603E+03 E0= -.30120603E+03  d E =-.196086E-12
  in kB     -16.77390   -18.95454   -19.42066     9.69599     3.04995    -0.40475
  largest force 173.4 meV/Å
point 4
DAV:  17    -0.301209765709E+03   -0.86117E-06   -0.10317E-05  3548   0.435E-02
   1 F= -.30120977E+03 E0= -.30120977E+03  d E =-.555022E-11
  in kB     -16.13557   -15.63370   -17.82239     8.35524     3.22498     0.83391
  largest force 106.6 meV/Å
point 5
DAV:  15    -0.301212510769E+03   -0.86192E-06   -0.11963E-05  3600   0.449E-02
   1 F= -.30121251E+03 E0= -.30121251E+03  d E =-.174552E-11
  in kB     -14.69552   -14.74122   -15.82708     7.31617     3.39747     0.21081
  largest force 42.3 meV/Å
point 6
DAV:  14    -0.301213012067E+03   -0.77456E-06   -0.66492E-06  3052   0.351E-02
   1 F= -.30121301E+03 E0= -.30121301E+03  d E =-.552806E-11
  in kB     -14.42623   -15.47712   -15.40669     7.57129     3.34812     0.27146
  largest force 39.3 meV/Å
point 7
DAV:  13    -0.301213339681E+03   -0.79584E-06   -0.67528E-06  3448   0.387E-02
   1 F= -.30121334E+03 E0= -.30121334E+03  d E =-.369653E-73
  in kB     -14.47595   -15.50327   -15.81443     7.73412     3.22772     0.32798
  largest force 25.9 meV/Å
point 8
DAV:  13    -0.301213280009E+03   -0.14919E-06   -0.35286E-06  2816   0.329E-02
   1 F= -.30121328E+03 E0= -.30121328E+03  d E =-.239418E-72
  in kB     -14.46192   -15.03328   -15.36868     7.68041     3.32152     0.36549
  largest force 18.7 meV/Å
point 9
DAV:  13    -0.301213225982E+03   -0.35323E-06   -0.65929E-06  3376   0.398E-02
   1 F= -.30121323E+03 E0= -.30121323E+03  d E =-.902862E-72
  in kB     -14.44226   -15.00753   -15.23585     7.53861     3.28702     0.32660
  largest force 19.0 meV/Å
```

The last point's cell, positions and forces are:

```
  volume of cell :      390.18
      direct lattice vectors                 reciprocal lattice vectors
     2.007578355  0.000483849 -4.874539814    -0.001829668 -0.002236543 -0.205901341
    -6.293317057 -6.066007443  0.121813532    -0.079861493 -0.082659619 -0.032899146
    -6.612109079  6.392532384 -0.010680897    -0.075782099  0.077995258 -0.031203102

 POSITION                                       TOTAL-FORCE (eV/Angst)
 -----------------------------------------------------------------------------------
     -4.27520     -1.54863     -2.50598         0.000052      0.001466     -0.000128
    -10.40054      2.04822     -0.51394         0.001056     -0.000747      0.000023
     -7.53959      1.63142     -1.24741        -0.000566      0.000233     -0.003162
     -2.34847     -1.85312     -0.70788         0.000219      0.002343     -0.001129
     -2.64548      2.07807     -0.78058        -0.001226     -0.005550     -0.010850
    -10.27989     -1.36348     -0.31888        -0.002402     -0.004049     -0.003054
     -5.70055     -4.06008     -2.31461        -0.002106      0.002787     -0.008410
     -9.30797      0.13855     -2.52156        -0.001073      0.001296     -0.001078
     -1.90645     -2.53090     -3.20729         0.001021     -0.003545     -0.003605
     -4.32972      3.82057     -4.57816         0.004439      0.003683     -0.009375
     -2.05181      2.76233     -3.25127         0.000144      0.000265      0.002324
     -4.17558     -3.47175     -4.67702         0.001840      0.000597     -0.000752
     -7.43329     -1.14105     -1.14773         0.002628     -0.001649     -0.001575
     -2.13363      0.11651     -2.62636         0.001339      0.003055      0.001371
     -4.39676      1.66451     -2.72009         0.002234      0.002602      0.003891
     -5.84540      4.24107     -2.24876         0.001566     -0.001244      0.004206
    -12.50267      0.30970     -0.48882        -0.001638     -0.004835      0.001480
     -6.81199      0.20397     -3.41183         0.000327     -0.000334     -0.003555
     -2.83085      1.69716     -2.33925        -0.009534      0.011685      0.011474
     -5.55961      4.75939     -0.74708         0.002308     -0.016253      0.004554
     -2.67765     -1.50518     -2.24660        -0.003168      0.004897      0.004493
     -5.37102     -4.45074     -0.78475        -0.000833      0.000019      0.018530
     -7.80675      0.20364     -2.04025         0.001042      0.003001     -0.007466
     -6.40152      2.62253     -3.99753         0.004830     -0.001990     -0.009558
     -6.22002     -2.20906     -3.94504        -0.002499      0.002268      0.011352
 -----------------------------------------------------------------------------------
    total drift:                                0.006774     -0.007792      0.005673
```

The levels, in eV, are:

```
on the mesh  k = 0.0000 0.5000 0.5000  highest filled 0.5717  lowest empty 3.3148
on the mesh  k = 0.5000 0.5000 0.5000  highest filled 0.5186  lowest empty 3.0535
at an edge   k = 0.0000 -0.5000 0.5000  highest filled 0.5717  lowest empty 3.3148
at an edge   k = -0.5000 0.5000 0.5000  highest filled 0.5186  lowest empty 3.0535
```

The gap is 3.0535 − 0.5717 = 2.4818 eV.

The stress that the unstrained cell keeps does work on any strain, which would favour one sign. So the strain energy is the energy less V₀ σ₀:ε, where ε is the whole strain of the relaxed cell. Together, the points are:

| misfit (%) | energy (meV/atom) | strain energy (meV/atom) | from the elastic tensor (meV/atom) | mean tension in the plane (GPa) | strain along the normal (%) | space group | gap (eV) |
| --- | --- | --- | --- | --- | --- | --- | --- |
| -3.0 | 4.35 | 4.32 | 3.96 | -1.620 | 2.54 | P1 | 2.554 |
| -1.5 | 1.10 | 1.08 | 0.99 | -0.782 | 1.22 | P1 | 2.535 |
| 0.0 | 0.00 | 0.00 | 0.00 | 0.000 | 0.00 | Cm | 2.518 |
| 1.5 | 0.97 | 0.99 | 0.99 | 0.664 | -1.24 | P1 | 2.498 |
| 3.0 | 3.76 | 3.80 | 3.96 | 1.266 | -2.51 | P1 | 2.482 |

The elastic tensor gives this plane a biaxial modulus M of 46.7 GPa, an energy of M e² per volume, and a strain along the normal of -0.84 e. The strain energies depart from that as the response stops being linear.

A strain can split a band edge or change which band it is, so the gap's slope is given for each side, from the unstrained point and the nearest other. For each 1% by which the misfit rises it is -11 ± 1 meV when squeezed and -14 ± 1 meV when stretched. The error bar is the change when the further point is used instead.

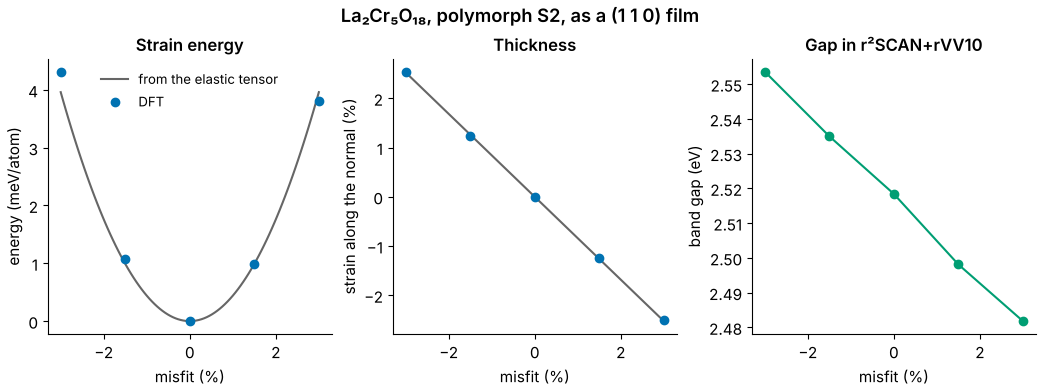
The strain energy of polymorph S2 when its (1 1 0) plane is stretched or squeezed equally in all directions (left), and its strain along the normal (middle) and its gap in DFT (right). The grey lines are what the elastic tensor predicts.

### How far to trust it

The error bars are those of the fits, and leave out the functional's error and the effect of temperature. These runs follow this polymorph alone, in its own cell and symmetry, so they would miss most transitions. These gaps are those of r²SCAN+rVV10, which are usually too small, so their changes mean more than their sizes.

## Ideal strength of La2Cr5O18, polymorph S2

The ideal strength is the highest stress that a perfect crystal bears before it gives way. A real one fails at its flaws far sooner, but the ideal strength sets the limit, and shows which bonds go first and whether shear or tension is the easier way to fail.

The settings and the unstrained structure are those of the elastic constants: VASP with plane waves up to 600 eV and r²SCAN+rVV10, in a cell of 25 atoms with a 4×2×2 k-mesh. There is no spin polarisation or spin–orbit coupling. A load is applied in steps, each to the last one's relaxed cell. One strain is imposed, and the other five and the atoms relax until those stresses match the unstrained cell's, to forces under 10 meV/Å, or 20 after eight points. A relaxation starts from a guess in the open learned potential PET-OMat, where that stays near the start. That guess could break a bond too soon, so where the stress falls by over 3% straight after its highest, the step is done again without it. A load ends once its stress has fallen by about 2% from its highest, or after twelve steps, or at a step that doesn't settle. So only the first peak is found, which may be a slip or a change of structure rather than a fracture. The first pull is across the most widely spaced planes. The shear slides the most widely spaced planes along their shortest repeat, in one sense only. The cell keeps whatever symmetry the load leaves it, so a weaker way of failing that breaks that symmetry, or needs a larger cell, would be missed. The numbers of k-points and of points in the Fourier grids stay as they were, so along a stretch the k-mesh gets finer and the grids coarser.

For each point the listings have VASP's last cycle, its energy in eV and its stress, and then the largest force. The stress is in kbar, in the order xx, yy, zz, xy, yz, zx, and is positive in compression. In the tables it is multiplied by −0.1 and resolved on the load. It is the true stress, and the strain is the engineering one. Normal stresses first have the finite basis's offset taken off, which is 0.680 GPa, with tension positive, times the unstrained volume over the cell's own. The unstrained cell keeps a stress of -0.014 -0.009 -0.013 0.000 -0.003 0.000 GPa, with tension positive and in the order xx, yy, zz, yz, xz, xy. Indices are the conventional cell's, and Cartesian directions refer to the frame that has x along a and y along b. The unstrained cell's last point was:

```
DAV:  14    -0.301307261454E+03   -0.14406E-07   -0.18475E-07  1200   0.102E-02
   1 F= -.30130726E+03 E0= -.30130726E+03  d E =-.300645E-12
  in kB      -6.66309    -6.71431    -6.67095    -0.00000     0.00000     0.03040
```

Gaps are followed on the k-mesh alone, whose points are in the calculated cell's reciprocal vectors, so the true one may be smaller.

The levels, in eV, are:

```
on the mesh  k = 0.0000 0.0000 0.0000  highest filled 0.8362  lowest empty 3.4502
on the mesh  k = 0.5000 0.5000 0.5000  highest filled 0.7860  lowest empty 3.3546
```

The gap is 3.3546 − 0.8362 = 2.5184 eV.

### The pull across (1 1 0)

In Cartesian axes the pull is along (0.67, 0.69, 0.28). Each step adds a strain of 3% to the last cell. Step 5, where the stress falls, started without a guess.

Step 1:

```
point 1
DAV:  25    -0.301061246608E+03   -0.11435E-05   -0.81745E-06  3780   0.448E-02
   1 F= -.30106125E+03 E0= -.30106125E+03  d E =-.207301E-57
  in kB     -62.67837   -49.30776   -37.47995   -16.04511    -4.71165    -9.58498
  largest force 1262.9 meV/Å
point 2
DAV:  20    -0.301254174658E+03   -0.10171E-05   -0.57954E-06  3080   0.349E-02
   1 F= -.30125417E+03 E0= -.30125417E+03  d E =-.742740E-22
  in kB     -11.19321   -12.93715    -6.61860    -6.58545    -2.20950    -2.29966
  largest force 118.0 meV/Å
point 3
DAV:  16    -0.301255891845E+03   -0.88319E-06   -0.82220E-06  3304   0.397E-02
   1 F= -.30125589E+03 E0= -.30125589E+03  d E =-.120618E-17
  in kB     -13.49710   -13.92313    -7.69131    -7.04952    -3.24818    -2.93837
  largest force 40.2 meV/Å
point 4
DAV:  14    -0.301256225339E+03    0.98616E-06   -0.91611E-06  3128   0.450E-02
   1 F= -.30125623E+03 E0= -.30125623E+03  d E =-.271702E-17
  in kB     -13.89276   -14.24784    -8.27909    -6.99592    -2.86654    -2.83556
  largest force 31.2 meV/Å
point 5
DAV:  11    -0.301256314149E+03   -0.12475E-06   -0.66733E-06  3496   0.525E-02
   1 F= -.30125631E+03 E0= -.30125631E+03  d E =-.149018E-17
  in kB     -13.37358   -13.81000    -7.83331    -6.90410    -2.75331    -2.68914
  largest force 17.6 meV/Å
point 6
DAV:  12    -0.301256314339E+03    0.33582E-07   -0.58594E-06  3184   0.402E-02
   1 F= -.30125631E+03 E0= -.30125631E+03  d E =-.308867E-17
  in kB     -12.93395   -13.46270    -7.42472    -6.84670    -2.79202    -2.61551
  largest force 23.1 meV/Å
point 7
DAV:  11    -0.301256350748E+03    0.77655E-06   -0.22101E-06  2424   0.448E-02
   1 F= -.30125635E+03 E0= -.30125635E+03  d E =-.853826E-17
  in kB     -13.20002   -13.64856    -7.67664    -6.87586    -2.80897    -2.71622
  largest force 18.2 meV/Å
point 8
DAV:  11    -0.301256329245E+03    0.88672E-07   -0.58776E-06  3424   0.543E-02
   1 F= -.30125633E+03 E0= -.30125633E+03  d E =-.470182E-16
  in kB     -13.61286   -13.99153    -7.94767    -6.93856    -2.86063    -2.78814
  largest force 20.2 meV/Å
point 9
DAV:  11    -0.301256361545E+03    0.78580E-06   -0.89002E-06  3816   0.635E-02
   1 F= -.30125636E+03 E0= -.30125636E+03  d E =-.792760E-16
  in kB     -13.42967   -13.87147    -7.88097    -6.89378    -2.83499    -2.69943
  largest force 26.2 meV/Å
point 10
DAV:  10    -0.301256340493E+03   -0.91716E-06   -0.94888E-06  3936   0.483E-02
   1 F= -.30125634E+03 E0= -.30125634E+03  d E =-.136690E-15
  in kB     -13.41868   -13.85583    -7.81623    -6.90289    -2.84089    -2.71269
  largest force 26.7 meV/Å
point 11
DAV:  10    -0.301256386463E+03   -0.10678E-05   -0.79185E-06  3808   0.490E-02
   1 F= -.30125639E+03 E0= -.30125639E+03  d E =-.260773E-15
  in kB     -13.39193   -13.85894    -7.84018    -6.88560    -2.84579    -2.70793
  largest force 24.0 meV/Å
point 12
DAV:  10    -0.301256373273E+03   -0.97430E-06   -0.83060E-06  3728   0.503E-02
   1 F= -.30125637E+03 E0= -.30125637E+03  d E =-.332969E-15
  in kB     -13.34930   -13.77266    -7.75745    -6.89320    -2.83343    -2.72051
  largest force 30.1 meV/Å
point 13
DAV:  10    -0.301256377338E+03   -0.11033E-05   -0.70159E-06  3584   0.514E-02
   1 F= -.30125638E+03 E0= -.30125638E+03  d E =-.733830E-15
  in kB     -13.46335   -13.90357    -7.90861    -6.89234    -2.86087    -2.70264
  largest force 30.6 meV/Å
point 14
DAV:  10    -0.301256365708E+03   -0.79353E-06   -0.85367E-06  3680   0.473E-02
   1 F= -.30125637E+03 E0= -.30125637E+03  d E =-.848339E-15
  in kB     -13.38554   -13.83972    -7.81841    -6.91542    -2.85628    -2.71554
  largest force 17.8 meV/Å
```

The last point's cell, positions and forces are:

```
  volume of cell :      379.66
      direct lattice vectors                 reciprocal lattice vectors
     1.943429523  0.002210223 -4.690366131     0.000790458  0.001702402 -0.212874648
    -6.569417379 -6.413824742 -0.075686608    -0.075906295 -0.077793931 -0.031488049
    -6.307731775  6.144269060  0.025714748    -0.079236670  0.081545842 -0.032792888

 POSITION                                       TOTAL-FORCE (eV/Angst)
 -----------------------------------------------------------------------------------
     -4.46029     -1.69092     -2.56283         0.001268     -0.000117      0.002927
    -10.24828      1.50268     -0.51329        -0.001925      0.000741     -0.003149
     -7.38669      1.20579     -1.27430        -0.001522     -0.005468     -0.006790
     -2.60916     -1.97269     -0.68619        -0.004100      0.001715     -0.001189
     -2.37295      1.80878     -0.65455        -0.001126     -0.000711      0.000122
    -10.34215     -2.04475     -0.66852        -0.001557     -0.002924     -0.003883
     -5.88424     -4.37100     -2.30257         0.007558     -0.005355     -0.001988
     -9.30147     -0.11456     -2.55052         0.006758     -0.003564      0.002971
     -2.11400     -2.76853     -3.13298        -0.004500      0.003311     -0.001168
     -4.21626      3.50905     -4.56850        -0.000583      0.002604      0.000655
     -1.99904      2.57716     -3.12831        -0.000351      0.001071      0.001840
     -4.34815     -3.79718     -4.47333         0.002922      0.000135     -0.006199
     -7.47581     -1.61399     -1.36111         0.003436      0.005468      0.002656
     -2.22619     -0.09260     -2.64286        -0.004906     -0.000864     -0.001126
     -4.35598      1.58963     -2.40952        -0.000882      0.003554      0.002996
     -5.74049      4.21226     -2.36132        -0.002818      0.000373      0.000465
    -12.41807     -0.26493     -0.51008         0.003428      0.002027      0.000031
     -6.83774     -0.16625     -3.50916         0.000661     -0.001560      0.002069
     -2.75160      1.51692     -2.19297        -0.002677      0.012794      0.006493
     -5.35932      4.52631     -0.82651        -0.007127     -0.009342      0.000241
     -2.87722     -1.67122     -2.24853        -0.007632      0.011346     -0.011461
     -5.52004     -4.78340     -0.78725         0.009498     -0.008020     -0.003883
     -7.78730     -0.16825     -2.11603         0.007207     -0.002667      0.011510
     -6.27595      2.28800     -3.87174        -0.009639      0.000871      0.007861
     -6.43123     -2.62314     -3.92175         0.008611     -0.005419     -0.002001
 -----------------------------------------------------------------------------------
    total drift:                                0.012389     -0.014115      0.005899
```

The levels, in eV, are:

```
on the mesh  k = 0.0000 0.5000 0.5000  highest filled 0.7897  lowest empty 3.5534
on the mesh  k = 0.5000 0.5000 0.5000  highest filled 0.7382  lowest empty 3.3137
```

The gap is 3.3137 − 0.7897 = 2.5240 eV.

Step 2:

```
point 1
DAV:  22    -0.300905820824E+03   -0.74420E-06   -0.22974E-06  2808   0.312E-02
   1 F= -.30090582E+03 E0= -.30090582E+03  d E =-.993814E-12
  in kB     -67.54045   -56.42392   -37.65078   -22.74926    -7.75067   -12.01311
  largest force 1190.1 meV/Å
point 2
DAV:  20    -0.301092690874E+03   -0.71373E-06   -0.57830E-06  2992   0.322E-02
   1 F= -.30109269E+03 E0= -.30109269E+03  d E =-.689197E-24
  in kB     -18.48166   -20.38500    -7.65539   -14.15718    -5.20680    -5.29386
  largest force 111.2 meV/Å
point 3
DAV:  16    -0.301094190707E+03   -0.84563E-06   -0.77925E-06  3192   0.375E-02
   1 F= -.30109419E+03 E0= -.30109419E+03  d E =-.183383E-14
  in kB     -20.85977   -21.62876    -8.96752   -14.44999    -6.19916    -6.00574
  largest force 27.5 meV/Å
point 4
DAV:  14    -0.301094704304E+03   -0.54730E-06   -0.51195E-06  2892   0.377E-02
   1 F= -.30109470E+03 E0= -.30109470E+03  d E =-.260572E-12
  in kB     -20.92734   -21.76589    -9.23261   -14.53836    -5.90416    -5.75161
  largest force 21.1 meV/Å
point 5
DAV:  11    -0.301094653639E+03   -0.96130E-07   -0.47308E-06  3064   0.460E-02
   1 F= -.30109465E+03 E0= -.30109465E+03  d E =-.390376E-11
  in kB     -20.60917   -21.45376    -8.92390   -14.46692    -5.90163    -5.71284
  largest force 16.1 meV/Å
point 6
DAV:  11    -0.301094613130E+03   -0.28122E-07   -0.10841E-05  3824   0.502E-02
   1 F= -.30109461E+03 E0= -.30109461E+03  d E =-.112945E-74
  in kB     -20.48928   -21.31955    -8.76480   -14.39713    -5.92417    -5.70631
  largest force 26.5 meV/Å
point 7
DAV:  11    -0.301094600943E+03    0.64191E-06   -0.31595E-06  2672   0.485E-02
   1 F= -.30109460E+03 E0= -.30109460E+03  d E =-.123530E-73
  in kB     -20.43536   -21.30902    -8.76488   -14.42185    -5.91138    -5.71420
  largest force 18.9 meV/Å
point 8
DAV:  11    -0.301094551127E+03    0.41542E-06   -0.74493E-06  3672   0.524E-02
   1 F= -.30109455E+03 E0= -.30109455E+03  d E =-.109133E-72
  in kB     -20.42907   -21.30013    -8.74477   -14.38537    -5.95567    -5.70279
  largest force 26.7 meV/Å
point 9
DAV:  11    -0.301094732618E+03    0.66886E-06   -0.86185E-06  3704   0.620E-02
   1 F= -.30109473E+03 E0= -.30109473E+03  d E =-.223461E-72
  in kB     -20.80337   -21.59035    -9.04510   -14.50026    -5.94738    -5.78528
  largest force 15.0 meV/Å
```

The last point's cell, positions and forces are:

```
  volume of cell :      382.72
      direct lattice vectors                 reciprocal lattice vectors
     1.943954784  0.007953255 -4.657443457     0.001316473  0.003279527 -0.214154989
    -6.754544301 -6.601783048 -0.142620565    -0.073669388 -0.075433121 -0.030877433
    -6.221365508  6.053609044  0.054459230    -0.080342120  0.082922569 -0.033392127

 POSITION                                       TOTAL-FORCE (eV/Angst)
 -----------------------------------------------------------------------------------
     -4.53897     -1.77874     -2.63914         0.008050     -0.001491      0.001598
    -10.29600      1.26396     -0.47899        -0.009091      0.000694     -0.004710
     -7.40316      1.00564     -1.24724        -0.002441     -0.011637     -0.008572
     -2.75464     -2.07680     -0.70175        -0.003087      0.003171     -0.004497
     -2.30370      1.73875     -0.64228         0.000336     -0.000699      0.000929
    -10.48332     -2.35306     -0.76216        -0.000169     -0.000665     -0.001810
     -6.01784     -4.48669     -2.28489         0.000931     -0.003576      0.006635
     -9.35099     -0.23769     -2.56363         0.008114      0.000134      0.003572
     -2.18560     -2.86999     -3.12867        -0.001157      0.001364      0.005175
     -4.20639      3.42958     -4.57228         0.002207      0.000289     -0.005599
     -1.95317      2.47523     -3.12010        -0.002631     -0.001136      0.001591
     -4.48270     -3.98453     -4.41395         0.002560     -0.003094     -0.005772
     -7.57856     -1.81862     -1.41037        -0.000252      0.002257     -0.003548
     -2.27712     -0.19034     -2.62350        -0.004218     -0.007410     -0.000919
     -4.33326      1.55912     -2.35995        -0.002755      0.000676      0.001123
     -5.71666      4.15130     -2.37916         0.001189      0.002021     -0.002947
    -12.48186     -0.53053     -0.55268         0.005669      0.006321      0.000807
     -6.89002     -0.33727     -3.51113        -0.001276     -0.000548     -0.000131
     -2.72379      1.44322     -2.16822        -0.011107      0.004883      0.008794
     -5.31836      4.43759     -0.84375         0.008934     -0.004941     -0.009628
     -2.97033     -1.76293     -2.27183        -0.014081      0.003885      0.002474
     -5.64985     -4.94950     -0.78454         0.007328     -0.001594      0.004248
     -7.84037     -0.33922     -2.12418         0.010629      0.007203      0.002656
     -6.25898      2.14216     -3.84429        -0.002498      0.006913      0.004405
     -6.57550     -2.81849     -3.94884        -0.001184     -0.003021      0.004128
 -----------------------------------------------------------------------------------
    total drift:                               -0.002876      0.001046      0.010444
```

The levels, in eV, are:

```
on the mesh  k = 0.0000 0.0000 0.5000  highest filled 0.7475  lowest empty 3.4084
on the mesh  k = 0.5000 0.5000 0.5000  highest filled 0.6894  lowest empty 3.2682
```

The gap is 3.2682 − 0.7475 = 2.5207 eV.

Step 3:

```
point 1
DAV:  36    -0.300629840905E+03    0.74733E-06   -0.24965E-06  2560   0.352E-02
   1 F= -.30062984E+03 E0= -.30062984E+03  d E =-.197019E-19
  in kB     -72.88821   -63.80305   -38.05670   -29.97414   -10.96136   -14.69572
  largest force 1207.4 meV/Å
point 2
DAV:  19    -0.300812696575E+03   -0.11570E-05   -0.10829E-05  3276   0.397E-02
   1 F= -.30081270E+03 E0= -.30081270E+03  d E =-.243608E-58
  in kB     -24.65320   -26.60316    -8.09188   -21.18140    -8.24422    -7.91654
  largest force 142.5 meV/Å
point 3
DAV:  15    -0.300814496818E+03   -0.12241E-05   -0.11104E-05  3600   0.413E-02
   1 F= -.30081450E+03 E0= -.30081450E+03  d E =-.171383E-52
  in kB     -27.84686   -29.02939   -10.07587   -21.80497    -9.14991    -8.95365
  largest force 17.3 meV/Å
point 4
DAV:  13    -0.300814685786E+03   -0.10848E-05   -0.11394E-05  3760   0.436E-02
   1 F= -.30081469E+03 E0= -.30081469E+03  d E =-.361242E-51
  in kB     -28.08408   -29.13738   -10.31529   -21.87500    -8.95118    -8.68521
  largest force 23.5 meV/Å
point 5
DAV:  12    -0.300814740238E+03   -0.31266E-06   -0.10062E-05  3728   0.436E-02
   1 F= -.30081474E+03 E0= -.30081474E+03  d E =-.164828E-51
  in kB     -27.70582   -28.91598   -10.06234   -21.79465    -8.84260    -8.60422
  largest force 17.3 meV/Å
point 6
DAV:  12    -0.300814756099E+03   -0.29182E-06   -0.60899E-06  3088   0.468E-02
   1 F= -.30081476E+03 E0= -.30081476E+03  d E =-.335552E-50
  in kB     -27.66517   -28.79421   -10.00111   -21.76110    -8.91685    -8.63809
  largest force 12.9 meV/Å
point 7
DAV:  10    -0.300814760488E+03   -0.51771E-06   -0.10337E-05  4192   0.509E-02
   1 F= -.30081476E+03 E0= -.30081476E+03  d E =-.916273E-50
  in kB     -27.50715   -28.77825    -9.93319   -21.72139    -8.88230    -8.63961
  largest force 23.5 meV/Å
point 8
DAV:  10    -0.300814786205E+03   -0.85095E-06   -0.80080E-06  3696   0.424E-02
   1 F= -.30081479E+03 E0= -.30081479E+03  d E =-.436554E-49
  in kB     -27.84937   -29.00672   -10.15668   -21.77521    -8.91024    -8.65985
  largest force 20.2 meV/Å
point 9
DAV:  10    -0.300814773652E+03   -0.11388E-05   -0.10453E-05  4080   0.530E-02
   1 F= -.30081477E+03 E0= -.30081477E+03  d E =-.215808E-48
  in kB     -28.05848   -29.23000   -10.37566   -21.85820    -8.91921    -8.76537
  largest force 47.7 meV/Å
point 10
DAV:  11    -0.300814723307E+03    0.73975E-06   -0.48447E-06  3040   0.477E-02
   1 F= -.30081472E+03 E0= -.30081472E+03  d E =-.105034E-47
  in kB     -27.81660   -28.98871   -10.15474   -21.82635    -8.92741    -8.67297
  largest force 11.2 meV/Å
```

The last point's cell, positions and forces are:

```
  volume of cell :      386.26
      direct lattice vectors                 reciprocal lattice vectors
     1.946769520  0.016503625 -4.626298643     0.001937513  0.004713382 -0.215323393
    -6.961092737 -6.780530297 -0.211061301    -0.071317322 -0.073322319 -0.030272251
    -6.153326995  5.954113624  0.074965680    -0.081221365  0.084438765 -0.033877133

 POSITION                                       TOTAL-FORCE (eV/Angst)
 -----------------------------------------------------------------------------------
     -4.60758     -1.87016     -2.69535         0.004932      0.000027     -0.000224
    -10.39852      1.02347     -0.48071        -0.006901     -0.000327     -0.000824
     -7.45034      0.81486     -1.23137        -0.001694     -0.006520     -0.004823
     -2.86795     -2.17898     -0.72249         0.004179     -0.000597     -0.002567
     -2.26995      1.65838     -0.62789        -0.001811     -0.000177      0.000702
    -10.65841     -2.64926     -0.84586         0.001153     -0.000409      0.000092
     -6.19073     -4.61994     -2.29520        -0.004940      0.004581      0.003570
     -9.42063     -0.35670     -2.59354         0.003579      0.000530      0.000807
     -2.25222     -2.96555     -3.13816         0.000208      0.001598     -0.002431
     -4.19991      3.34671     -4.56440         0.002225      0.003427      0.001032
     -1.92768      2.38042     -3.10174        -0.003109     -0.001386      0.002205
     -4.64979     -4.14564     -4.39123        -0.000551     -0.004237      0.004797
     -7.71175     -2.00992     -1.46045         0.000013      0.002161     -0.001971
     -2.33220     -0.28257     -2.61224        -0.000348     -0.001868      0.000334
     -4.32929      1.51373     -2.32587        -0.000890     -0.000810     -0.000001
     -5.70256      4.07883     -2.38529         0.000076     -0.002168      0.002368
    -12.59245     -0.79528     -0.59535         0.000229      0.002687     -0.000646
     -6.96130     -0.50523     -3.51732        -0.001127     -0.000054      0.001308
     -2.71606      1.36630     -2.14637        -0.010292     -0.000689      0.001593
     -5.29065      4.34382     -0.85032         0.002560     -0.003352     -0.004295
     -3.05161     -1.85254     -2.29656        -0.001669      0.001892     -0.003312
     -5.81483     -5.10888     -0.80300         0.007026      0.004277      0.005269
     -7.91785     -0.50304     -2.13998         0.010353      0.002962      0.002929
     -6.25646      1.99654     -3.81869        -0.004451      0.001455     -0.000009
     -6.75141     -3.01078     -3.98574         0.001250     -0.003004     -0.005904
 -----------------------------------------------------------------------------------
    total drift:                                0.011725      0.000510      0.003627
```

The levels, in eV, are:

```
on the mesh  k = 0.0000 0.0000 0.5000  highest filled 0.7271  lowest empty 3.3642
on the mesh  k = 0.5000 0.5000 0.5000  highest filled 0.6406  lowest empty 3.2232
```

The gap is 3.2232 − 0.7271 = 2.4961 eV.

Step 4:

```
point 1
DAV:  18    -0.300238782774E+03   -0.67819E-06   -0.11481E-05  4136   0.444E-02
   1 F= -.30023878E+03 E0= -.30023878E+03  d E =-.432201E-16
  in kB     -77.61242   -70.27492   -38.26192   -36.76107   -13.90468   -17.14498
  largest force 1269.5 meV/Å
point 2
DAV:  20    -0.300435708388E+03   -0.11195E-05   -0.10630E-05  3288   0.357E-02
   1 F= -.30043571E+03 E0= -.30043571E+03  d E =-.184592E-32
  in kB     -28.42829   -31.66975    -8.97978   -25.41343   -10.46919    -9.47528
  largest force 177.5 meV/Å
point 3
DAV:  19    -0.300441498507E+03   -0.12219E-05   -0.11281E-05  3296   0.388E-02
   1 F= -.30044150E+03 E0= -.30044150E+03  d E =-.975164E-33
  in kB     -29.81497   -32.09255    -9.69683   -24.86792   -10.63905   -10.39405
  largest force 95.0 meV/Å
point 4
DAV:  19    -0.300443765002E+03   -0.73888E-06   -0.65579E-06  2928   0.313E-02
   1 F= -.30044377E+03 E0= -.30044377E+03  d E =-.317017E-27
  in kB     -32.40544   -32.05393   -12.78132   -24.13662   -10.26780    -9.92521
  largest force 102.6 meV/Å
point 5
DAV:  16    -0.300445307019E+03   -0.48484E-06   -0.78516E-06  3224   0.389E-02
   1 F= -.30044531E+03 E0= -.30044531E+03  d E =-.102960E-27
  in kB     -30.22972   -30.66041   -10.58208   -23.98912    -9.66144    -9.46682
  largest force 23.7 meV/Å
point 6
DAV:  15    -0.300445858312E+03   -0.37851E-06   -0.87234E-06  3320   0.398E-02
   1 F= -.30044586E+03 E0= -.30044586E+03  d E =-.167602E-24
  in kB     -29.27482   -30.09954   -10.41605   -23.32970    -9.62576    -9.37607
  largest force 31.4 meV/Å
point 7
DAV:  14    -0.300446219915E+03   -0.38486E-06   -0.92446E-06  3484   0.417E-02
   1 F= -.30044622E+03 E0= -.30044622E+03  d E =-.640015E-22
  in kB     -29.12937   -29.77495   -10.41040   -22.93496    -9.41080    -9.26441
  largest force 17.2 meV/Å
point 8
DAV:  12    -0.300446033547E+03   -0.10741E-05   -0.94796E-06  3780   0.526E-02
   1 F= -.30044603E+03 E0= -.30044603E+03  d E =-.280379E-20
  in kB     -29.22442   -29.89365   -10.29476   -23.09688    -9.47956    -9.33334
  largest force 11.5 meV/Å
point 9
DAV:  12    -0.300446135325E+03   -0.38089E-06   -0.58262E-06  3248   0.377E-02
   1 F= -.30044614E+03 E0= -.30044614E+03  d E =-.102458E-18
  in kB     -29.20762   -29.67200   -10.25557   -22.98970    -9.41474    -9.29331
  largest force 15.7 meV/Å
```

The last point's cell, positions and forces are:

```
  volume of cell :      389.71
      direct lattice vectors                 reciprocal lattice vectors
     1.933458436  0.034730821 -4.591393891     0.004229465  0.005676640 -0.215974794
    -7.246331391 -6.866479106 -0.322383134    -0.068120735 -0.072373368 -0.029233431
    -6.156128181  5.781709417  0.031409011    -0.080927017  0.086973003 -0.033420870

 POSITION                                       TOTAL-FORCE (eV/Angst)
 -----------------------------------------------------------------------------------
     -4.64849     -1.89220     -2.66549         0.005023     -0.001490     -0.001125
    -10.73420      0.71580     -0.64786        -0.005722      0.001222      0.000307
     -7.59444      0.65332     -1.30307         0.000015      0.001512      0.002514
     -2.83444     -2.28727     -0.78139        -0.002774      0.001725     -0.000737
     -2.28606      1.55681     -0.63054        -0.000225      0.000680     -0.000233
    -10.98823     -2.84720     -1.01437         0.002420     -0.000764     -0.000038
     -6.53260     -4.73124     -2.39494        -0.001717      0.000833      0.000452
     -9.59135     -0.41103     -2.73401        -0.002341     -0.001217      0.001098
     -2.34799     -3.02856     -3.25264         0.000432      0.001070      0.003257
     -4.22877      3.18433     -4.54704        -0.001919     -0.001218     -0.001421
     -1.98150      2.31737     -3.09774         0.001039      0.000810     -0.000316
     -4.95062     -4.16716     -4.44964         0.000129     -0.001067      0.002051
     -7.99391     -2.15914     -1.60364         0.001060     -0.002180      0.001173
     -2.35481     -0.34868     -2.64814        -0.002051     -0.001226     -0.000682
     -4.36728      1.40734     -2.30895        -0.001912      0.000476     -0.001866
     -5.79015      3.93923     -2.40046        -0.000058     -0.000173     -0.003850
    -12.95351     -1.05010     -0.68744         0.001070     -0.001436      0.000359
     -7.13026     -0.64648     -3.60706         0.000045      0.001374     -0.000080
     -2.74798      1.27994     -2.14980        -0.002856     -0.000162      0.000593
     -5.34860      4.19463     -0.86986         0.003567      0.001371     -0.005154
     -3.08901     -1.92155     -2.34143        -0.010948      0.001179     -0.005892
     -6.14233     -5.19705     -0.89256         0.015156      0.000598      0.004204
     -8.11051     -0.62737     -2.24586         0.001657     -0.003353      0.006716
     -6.29299      1.82839     -3.80670        -0.002948     -0.000609     -0.004456
     -7.10509     -3.17110     -4.11015         0.003858      0.002046      0.003125
 -----------------------------------------------------------------------------------
    total drift:                               -0.000619     -0.013424     -0.006316
```

The levels, in eV, are:

```
on the mesh  k = 0.0000 0.0000 0.5000  highest filled 0.7516  lowest empty 3.3335
on the mesh  k = 0.5000 0.5000 0.5000  highest filled 0.6016  lowest empty 3.1878
```

The gap is 3.1878 − 0.7516 = 2.4362 eV.

Step 5:

```
point 1
DAV:  18    -0.299858014436E+03   -0.61882E-06   -0.99915E-06  3760   0.399E-02
   1 F= -.29985801E+03 E0= -.29985801E+03  d E =-.117317E-13
  in kB     -76.73339   -70.46874   -38.27849   -36.70585   -14.11859   -16.39343
  largest force 1327.1 meV/Å
point 2
DAV:  21    -0.300094997542E+03   -0.11058E-05   -0.64393E-06  3040   0.308E-02
   1 F= -.30009500E+03 E0= -.30009500E+03  d E =-.798708E-13
  in kB     -25.42077   -31.95533    -9.03366   -23.48583   -10.16878    -8.41959
  largest force 160.5 meV/Å
point 3
DAV:  22    -0.300140979524E+03   -0.22682E-06   -0.53698E-06  2816   0.284E-02
   1 F= -.30014098E+03 E0= -.30014098E+03  d E =-.230818E-15
  in kB     -22.58240   -26.81393   -10.27342   -19.13189    -8.50163    -6.96315
  largest force 134.6 meV/Å
point 4
DAV:  21    -0.300163406949E+03   -0.12131E-05   -0.12179E-05  3376   0.404E-02
   1 F= -.30016341E+03 E0= -.30016341E+03  d E =-.162593E-20
  in kB     -23.24181   -23.24799   -13.88661   -14.39647    -6.38364    -5.42841
  largest force 262.9 meV/Å
point 5
DAV:  20    -0.300173085265E+03   -0.28231E-08   -0.84832E-06  3280   0.323E-02
   1 F= -.30017309E+03 E0= -.30017309E+03  d E =-.263380E-19
  in kB     -18.71061   -18.60189   -10.32943   -11.51578    -4.83738    -4.91202
  largest force 232.3 meV/Å
point 6
DAV:  19    -0.300180876490E+03   -0.11186E-05   -0.12438E-05  3360   0.446E-02
   1 F= -.30018088E+03 E0= -.30018088E+03  d E =-.272614E-30
  in kB     -15.44981   -15.78471    -4.68687   -11.53986    -3.97666    -4.66997
  largest force 192.4 meV/Å
point 7
DAV:  20    -0.300186568240E+03   -0.69493E-06   -0.84295E-06  2752   0.318E-02
   1 F= -.30018657E+03 E0= -.30018657E+03  d E =-.190820E-25
  in kB     -18.76470   -18.62493    -9.54754   -11.28122    -4.44531    -5.01568
  largest force 246.6 meV/Å
point 8
DAV:  19    -0.300188344448E+03   -0.50533E-06   -0.86572E-06  3232   0.362E-02
   1 F= -.30018834E+03 E0= -.30018834E+03  d E =-.570877E-32
  in kB     -17.94408   -19.33949   -10.82403   -10.03948    -4.87079    -3.80105
  largest force 222.5 meV/Å
point 9
DAV:  18    -0.300188621812E+03   -0.33037E-06   -0.67601E-06  3032   0.293E-02
   1 F= -.30018862E+03 E0= -.30018862E+03  d E =-.164355E-35
  in kB     -15.12277   -13.77857    -7.25800    -9.97618    -3.93676    -3.02631
  largest force 234.7 meV/Å
point 10
DAV:  17    -0.300191122927E+03   -0.11647E-05   -0.11701E-05  3632   0.422E-02
   1 F= -.30019112E+03 E0= -.30019112E+03  d E =-.408108E-34
  in kB     -16.03889   -15.19544    -7.12290   -10.14488    -3.59403    -5.04327
  largest force 159.0 meV/Å
point 11
DAV:  16    -0.300192621466E+03   -0.46747E-06   -0.12028E-05  3904   0.461E-02
   1 F= -.30019262E+03 E0= -.30019262E+03  d E =-.284022E-36
  in kB     -15.81984   -16.94624    -8.90787    -9.69571    -4.14714    -3.82146
  largest force 101.1 meV/Å
point 12
DAV:  16    -0.300192839511E+03   -0.66722E-06   -0.11453E-05  3824   0.413E-02
   1 F= -.30019284E+03 E0= -.30019284E+03  d E =-.104593E-37
  in kB     -17.10649   -16.05401    -8.38201    -9.33482    -3.86880    -3.55993
  largest force 105.6 meV/Å
point 13
DAV:  15    -0.300193939005E+03   -0.77626E-06   -0.50350E-06  3144   0.340E-02
   1 F= -.30019394E+03 E0= -.30019394E+03  d E =-.248835E-37
  in kB     -15.49048   -15.14257    -7.84506    -9.61109    -3.95166    -4.02354
  largest force 62.4 meV/Å
point 14
DAV:  14    -0.300193988667E+03   -0.58120E-06   -0.93542E-06  3496   0.420E-02
   1 F= -.30019399E+03 E0= -.30019399E+03  d E =-.366594E-39
  in kB     -15.54898   -15.28615    -7.83590    -9.45560    -3.56790    -4.01017
  largest force 59.5 meV/Å
point 15
DAV:  12    -0.300194210689E+03   -0.76598E-06   -0.10972E-05  3976   0.521E-02
   1 F= -.30019421E+03 E0= -.30019421E+03  d E =-.288164E-38
  in kB     -16.07373   -15.75788    -8.05788    -9.42183    -3.85717    -3.84713
  largest force 10.7 meV/Å
```

The last point's cell, positions and forces are:

```
  volume of cell :      396.19
      direct lattice vectors                 reciprocal lattice vectors
     1.934411760  0.041654084 -4.470334034     0.009874477  0.006013145 -0.219367997
    -7.806519283 -6.662598233 -0.534027142    -0.062575240 -0.074546596 -0.027772298
    -6.545107802  5.547147790 -0.142562768    -0.075232356  0.090690843 -0.031709646

 POSITION                                       TOTAL-FORCE (eV/Angst)
 -----------------------------------------------------------------------------------
     -4.56145     -1.96378     -2.55039         0.004228     -0.000441      0.001487
    -12.04049      0.60914     -1.10843         0.004098      0.001168      0.000284
     -7.90906      0.55593     -1.48638        -0.003354      0.000655     -0.000955
     -2.55916     -2.26987     -0.86443         0.000334      0.002574     -0.006652
     -2.58882      1.40291     -0.63163         0.000767      0.001181     -0.002928
    -11.91654     -2.67765     -1.36326        -0.000473     -0.000097     -0.000295
     -7.53279     -4.69467     -2.59304        -0.004999     -0.000390     -0.002848
    -10.16826     -0.01406     -2.79894         0.002759     -0.003796      0.000013
     -2.28635     -3.00795     -3.38791        -0.001632      0.002642      0.003627
     -4.46585      2.83364     -4.63288         0.000035      0.001782     -0.000206
     -2.35489      2.38310     -3.04118        -0.001934     -0.002558      0.000023
     -5.81387     -3.97118     -4.51552        -0.000091      0.001301      0.000779
     -8.79969     -2.10616     -1.97451         0.000449      0.000687     -0.000459
     -2.41599     -0.30848     -2.78500        -0.004025     -0.002248      0.003128
     -4.63024      1.19250     -2.33566         0.004704      0.000150      0.002498
     -6.13964      3.81965     -2.54315         0.000063      0.000335     -0.000912
    -14.11845     -1.17093     -0.88739         0.004777     -0.001423     -0.000167
     -7.82956     -0.58725     -3.90423         0.000492     -0.000152     -0.003274
     -3.00806      1.20203     -2.18082         0.005338      0.001396     -0.002788
     -5.72759      3.99530     -0.98838        -0.003255     -0.001221      0.002228
     -2.99448     -1.93885     -2.39386        -0.003912     -0.004417      0.003750
     -7.05015     -5.05256     -1.08273        -0.008968     -0.002946      0.001062
     -8.72127     -0.51982     -2.47742         0.008636      0.005509      0.002989
     -6.54851      1.68379     -3.81792        -0.006162     -0.006769      0.003218
     -8.03967     -3.11381     -4.34593         0.002127      0.007077     -0.003602
 -----------------------------------------------------------------------------------
    total drift:                               -0.001045     -0.006496      0.003579
```

The levels, in eV, are:

```
on the mesh  k = 0.0000 0.5000 0.5000  highest filled 0.6016  lowest empty 3.1479
on the mesh  k = 0.5000 0.5000 0.5000  highest filled 0.4943  lowest empty 3.0672
```

The gap is 3.0672 − 0.6016 = 2.4656 eV.

The table follows the longest of each kind of bond that the unstrained crystal has, which are the contacts within 1.2 times an atom's nearest distance and under 1 Å longer than the sum of the covalent radii, or else under 1.1 times that sum, counting only a cation's distances to anions. Together, the steps are:

| strain (%) | stress (GPa) | energy (meV/atom) | volume (Å³/atom) | space group | gap on the mesh (eV) | longest Cr–O (Å) | longest La–O (Å) |
| --- | --- | --- | --- | --- | --- | --- | --- |
| 0.00 | -0.012 | 0.00 | 15.090 | Cm | 2.518 | 1.751 | 2.535 |
| 3.00 | 1.490 | 2.04 | 15.187 | P1 | 2.524 | 1.753 | 2.569 |
| 6.09 | 3.137 | 8.50 | 15.309 | P1 | 2.521 | 1.754 | 2.635 |
| 9.27 | 4.714 | 19.70 | 15.450 | P1 | 2.496 | 1.760 | 2.750 |
| 12.55 | 4.965 | 34.45 | 15.588 | P1 | 2.436 | 1.770 | 3.124 |
| 16.02 | 2.043 | 44.52 | 15.848 | P1 | 2.466 | 1.778 | 4.102 |

In the relaxed steps the other five stresses stay within 0.050 GPa of the unstrained cell's. The first step's rise in stress over its strain is 50.1 GPa, where the elastic tensor, calculated separately, gives 47.9 for a very small one. The work of a step is the mean of stress times volume at its two ends, times its logarithmic strain, summed over the components. Up to step 4 that comes to 33.7 meV per atom, against a rise in energy of 34.4.

The highest stress is 4.96 GPa, at step 4, so the peak lies at a strain between 9.3 and 16.0%. If the curve bends downwards, no step rises by more than the one before it, so the peak is at most 2 × 4.714 − 3.137 = 6.29 GPa. The strength is then 4.96 to 6.29 GPa. At step 5 the bond that has stretched most in proportion, which need not be the longest, is La–O, from 2.51 Å at rest to 4.10.

### The pull along [0 0 1]

In Cartesian axes the pull is along (-0.38, 0.00, 0.92). Each step adds a strain of 3% to the last cell.

Step 1:

```
point 1
DAV:  25    -0.301060372848E+03    0.66611E-06   -0.83595E-06  2352   0.310E-02
   1 F= -.30106037E+03 E0= -.30106037E+03  d E =-.277183E-68
  in kB     -31.98787   -39.39514   -71.83885     0.00000    -0.00000    12.01464
  largest force 1264.0 meV/Å
point 2
DAV:  22    -0.301271934091E+03   -0.56746E-06   -0.43728E-06  2104   0.310E-02
   1 F= -.30127193E+03 E0= -.30127193E+03  d E =-.380820E-22
  in kB      -9.18367    -7.08343    -8.83535    -0.00000    -0.00000    -1.39255
  largest force 162.6 meV/Å
point 3
DAV:  20    -0.301271787191E+03   -0.61497E-06   -0.10218E-05  2360   0.380E-02
   1 F= -.30127179E+03 E0= -.30127179E+03  d E =-.494682E-21
  in kB      -2.10783    -2.18207    -7.35239     0.00000    -0.00000     4.54117
  largest force 200.1 meV/Å
point 4
DAV:  18    -0.301282437898E+03   -0.10000E-06   -0.58784E-06  2296   0.345E-02
   1 F= -.30128244E+03 E0= -.30128244E+03  d E =-.966497E-19
  in kB      -7.26320    -6.79013   -13.50494     0.00000    -0.00000     3.07453
  largest force 48.4 meV/Å
point 5
DAV:  13    -0.301282537118E+03    0.10964E-05   -0.86146E-06  2648   0.422E-02
   1 F= -.30128254E+03 E0= -.30128254E+03  d E =-.461721E-18
  in kB      -7.57867    -6.53979   -12.29488     0.00000    -0.00000     2.34329
  largest force 11.3 meV/Å
point 6
DAV:  11    -0.301282586395E+03    0.88854E-07   -0.86634E-06  3016   0.595E-02
   1 F= -.30128259E+03 E0= -.30128259E+03  d E =-.713445E-18
  in kB      -7.61823    -6.60233   -12.42580     0.00000    -0.00000     2.39138
  largest force 30.1 meV/Å
point 7
DAV:  10    -0.301282625855E+03   -0.12002E-05   -0.10129E-05  2880   0.498E-02
   1 F= -.30128263E+03 E0= -.30128263E+03  d E =-.128590E-17
  in kB      -7.48974    -6.59806   -12.54140     0.00000    -0.00000     2.51876
  largest force 21.8 meV/Å
point 8
DAV:  11    -0.301282492546E+03    0.64481E-06   -0.57104E-06  2640   0.503E-02
   1 F= -.30128249E+03 E0= -.30128249E+03  d E =-.290130E-17
  in kB      -7.52128    -6.75906   -12.94290     0.00000    -0.00000     2.71239
  largest force 31.6 meV/Å
point 9
DAV:  11    -0.301282539614E+03    0.59206E-06   -0.18305E-06  1880   0.388E-02
   1 F= -.30128254E+03 E0= -.30128254E+03  d E =-.516249E-17
  in kB      -7.52787    -6.59301   -12.52841     0.00000    -0.00000     2.49882
  largest force 13.8 meV/Å
```

The last point's cell, positions and forces are:

```
  volume of cell :      384.55
      direct lattice vectors                 reciprocal lattice vectors
     1.996993976 -0.000000000 -4.878897793    -0.001899230  0.000000000 -0.205741705
    -6.410197241 -6.171260048  0.059173415    -0.078296557 -0.081020731 -0.032047762
    -6.410197241  6.171260048  0.059173415    -0.078296557  0.081020731 -0.032047762

 POSITION                                       TOTAL-FORCE (eV/Angst)
 -----------------------------------------------------------------------------------
     -4.32279     -1.58232     -2.57622         0.001334      0.000170      0.002674
    -10.25704      1.68117     -0.42960         0.000434      0.000314     -0.000155
     -7.43044      1.38491     -1.21322         0.001096      0.002001     -0.003610
     -2.46002     -1.92008     -0.72773        -0.001403     -0.000663     -0.000305
     -2.46002      1.92008     -0.72773        -0.001403      0.000663     -0.000305
    -10.25704     -1.68117     -0.42960         0.000434     -0.000314     -0.000155
     -5.74378     -4.14046     -2.29112         0.000829      0.002421     -0.001258
     -9.26565      0.00000     -2.52701        -0.000886     -0.000000     -0.003554
     -1.98500     -2.65491     -3.21295         0.000418      0.000444      0.000410
     -4.19842      3.57234     -4.64077         0.001222      0.001699     -0.000702
     -1.98500      2.65491     -3.21295         0.000418     -0.000444      0.000410
     -4.19842     -3.57234     -4.64077         0.001222     -0.001699     -0.000702
     -7.43044     -1.38491     -1.21322         0.001096     -0.002001     -0.003610
     -2.10173     -0.00000     -2.66017        -0.000731      0.000000      0.001560
     -4.32279      1.58232     -2.57622         0.001334     -0.000170      0.002674
     -5.74378      4.14046     -2.29112         0.000829     -0.002421     -0.001258
    -12.44373      0.00000     -0.43970        -0.000291     -0.000000     -0.001635
     -6.77203      0.00000     -3.43316        -0.000689      0.000000      0.000095
     -2.73504      1.58762     -2.28209        -0.002379      0.000876      0.009917
     -5.42716      4.56011     -0.76570         0.001375     -0.000916     -0.003589
     -2.73504     -1.58762     -2.28209        -0.002379     -0.000876      0.009917
     -5.42716     -4.56011     -0.76570         0.001375      0.000916     -0.003589
     -7.76097     -0.00000     -2.05316         0.001179     -0.000000     -0.013718
     -6.26470      2.39444     -3.96778        -0.002217      0.000492      0.005243
     -6.26470     -2.39444     -3.96778        -0.002217     -0.000492      0.005243
 -----------------------------------------------------------------------------------
    total drift:                                0.009804     -0.000012      0.023349
```

The levels, in eV, are:

```
on the mesh  k = 0.0000 0.5000 0.5000  highest filled 0.6800  lowest empty 3.4419
on the mesh  k = 0.5000 0.5000 0.5000  highest filled 0.6505  lowest empty 3.1669
```

The gap is 3.1669 − 0.6800 = 2.4869 eV.

Step 2:

```
point 1
DAV:  22    -0.300981406930E+03   -0.48994E-06   -0.80967E-06  2792   0.415E-02
   1 F= -.30098141E+03 E0= -.30098141E+03  d E =-.418978E-12
  in kB     -31.55523   -38.46920   -77.51171    -0.00000     0.00000    14.84993
  largest force 1285.9 meV/Å
point 2
DAV:  21    -0.301202644096E+03   -0.90055E-06   -0.67578E-06  2248   0.314E-02
   1 F= -.30120264E+03 E0= -.30120264E+03  d E =-.149043E-16
  in kB      -8.18952    -5.84450   -12.92432     0.00000     0.00000     1.38008
  largest force 127.4 meV/Å
point 3
DAV:  21    -0.301206629723E+03   -0.58585E-06   -0.87418E-06  2840   0.392E-02
   1 F= -.30120663E+03 E0= -.30120663E+03  d E =-.131861E-12
  in kB      -5.94866    -4.43730   -15.77236    -0.00000     0.00000     5.90745
  largest force 135.4 meV/Å
point 4
DAV:  16    -0.301211899292E+03   -0.76796E-06   -0.99401E-06  2860   0.373E-02
   1 F= -.30121190E+03 E0= -.30121190E+03  d E =-.686030E-16
  in kB      -8.46473    -6.87156   -18.66472    -0.00000     0.00000     5.02248
  largest force 27.7 meV/Å
point 5
DAV:  10    -0.301212170755E+03   -0.31343E-06   -0.10192E-05  2792   0.476E-02
   1 F= -.30121217E+03 E0= -.30121217E+03  d E =-.453960E-17
  in kB      -8.21467    -6.34930   -17.52816    -0.00000     0.00000     4.70497
  largest force 16.6 meV/Å
point 6
DAV:  11    -0.301212185248E+03   -0.20787E-06   -0.65001E-06  2584   0.408E-02
   1 F= -.30121219E+03 E0= -.30121219E+03  d E =-.220045E-16
  in kB      -8.39472    -6.40933   -17.54996     0.00000     0.00000     4.52218
  largest force 21.4 meV/Å
point 7
DAV:  10    -0.301212044215E+03    0.55443E-07   -0.81912E-06  2780   0.429E-02
   1 F= -.30121204E+03 E0= -.30121204E+03  d E =-.570552E-16
  in kB      -8.39249    -6.56968   -17.94376    -0.00000     0.00000     4.75105
  largest force 21.2 meV/Å
point 8
DAV:   9    -0.301212237566E+03    0.40259E-06   -0.12312E-05  3076   0.487E-02
   1 F= -.30121224E+03 E0= -.30121224E+03  d E =-.334613E-16
  in kB      -8.29424    -6.47411   -17.72552    -0.00000     0.00000     4.69129
  largest force 22.1 meV/Å
point 9
DAV:  11    -0.301212019986E+03   -0.47336E-06   -0.66619E-06  2504   0.399E-02
   1 F= -.30121202E+03 E0= -.30121202E+03  d E =-.537594E-16
  in kB      -8.13179    -6.51361   -17.99379    -0.00000     0.00000     4.92243
  largest force 36.7 meV/Å
point 10
DAV:  10    -0.301212160454E+03   -0.53960E-06   -0.56137E-06  2276   0.364E-02
   1 F= -.30121216E+03 E0= -.30121216E+03  d E =-.508536E-16
  in kB      -8.38224    -6.54216   -17.79429     0.00000     0.00000     4.69029
  largest force 19.6 meV/Å
point 11
DAV:  10    -0.301212105696E+03   -0.54139E-06   -0.11958E-05  2824   0.478E-02
   1 F= -.30121211E+03 E0= -.30121211E+03  d E =-.872515E-16
  in kB      -8.27639    -6.38526   -17.59309     0.00000     0.00000     4.69638
  largest force 43.5 meV/Å
point 12
DAV:   9    -0.301212204946E+03   -0.20551E-06   -0.96558E-06  2496   0.440E-02
   1 F= -.30121220E+03 E0= -.30121220E+03  d E =-.569358E-16
  in kB      -8.29299    -6.43620   -17.72118    -0.00000     0.00000     4.70419
  largest force 24.1 meV/Å
point 13
DAV:  11    -0.301212055607E+03   -0.99695E-07   -0.46358E-06  2080   0.330E-02
   1 F= -.30121206E+03 E0= -.30121206E+03  d E =-.803064E-16
  in kB      -8.38300    -6.44028   -17.66507     0.00000     0.00000     4.62807
  largest force 39.1 meV/Å
point 14
DAV:  10    -0.301212082609E+03   -0.74941E-06   -0.33728E-06  1840   0.264E-02
   1 F= -.30121208E+03 E0= -.30121208E+03  d E =-.705789E-16
  in kB      -8.37207    -6.50081   -17.74767     0.00000     0.00000     4.66406
  largest force 10.6 meV/Å
```

The last point's cell, positions and forces are:

```
  volume of cell :      391.82
      direct lattice vectors                 reciprocal lattice vectors
     2.055006624  0.000000000 -5.026051075    -0.004027640 -0.000000000 -0.200610143
    -6.430146601 -6.112066298  0.129097726    -0.078402320 -0.081805395 -0.032056437
    -6.430146601  6.112066298  0.129097726    -0.078402320  0.081805395 -0.032056437

 POSITION                                       TOTAL-FORCE (eV/Angst)
 -----------------------------------------------------------------------------------
     -4.26966     -1.55140     -2.67579         0.000677     -0.000398     -0.000090
    -10.30552      1.63111     -0.28703        -0.000333     -0.000209     -0.000189
     -7.47864      1.36725     -1.10774         0.000137      0.000491      0.000043
     -2.46741     -1.95486     -0.78419         0.000568     -0.000061      0.000160
     -2.46741      1.95486     -0.78419         0.000568      0.000061      0.000160
    -10.30552     -1.63111     -0.28703        -0.000333      0.000209     -0.000189
     -5.72379     -4.01653     -2.24277         0.000452     -0.000832      0.000845
     -9.27819      0.00000     -2.48203         0.000267     -0.000000      0.000004
     -1.92801     -2.63969     -3.27996         0.000643     -0.000366      0.000271
     -4.17218      3.55083     -4.72015         0.000509      0.000382      0.000005
     -1.92801      2.63969     -3.27996         0.000643      0.000366      0.000271
     -4.17218     -3.55083     -4.72015         0.000509     -0.000382      0.000005
     -7.47864     -1.36725     -1.10774         0.000137     -0.000491      0.000043
     -2.03468      0.00000     -2.66846         0.001028     -0.000000      0.000509
     -4.26966      1.55140     -2.67579         0.000677      0.000398     -0.000090
     -5.72379      4.01653     -2.24277         0.000452      0.000832      0.000845
    -12.51492      0.00000     -0.40684         0.000739     -0.000000      0.001213
     -6.76488      0.00000     -3.34897         0.000123     -0.000000      0.000002
     -2.69211      1.58858     -2.33991        -0.002572      0.000183     -0.003659
     -5.45048      4.50139     -0.72741        -0.001498      0.000295     -0.002232
     -2.69211     -1.58858     -2.33991        -0.002572     -0.000183     -0.003659
     -5.45048     -4.50139     -0.72741        -0.001498     -0.000295     -0.002232
     -7.78146      0.00000     -1.98102         0.007816     -0.000000      0.007186
     -6.23773      2.36106     -4.02186        -0.003568      0.002613      0.000388
     -6.23773     -2.36106     -4.02186        -0.003568     -0.002613      0.000388
 -----------------------------------------------------------------------------------
    total drift:                               -0.001712      0.000029      0.012286
```

The levels, in eV, are:

```
on the mesh  k = 0.0000 0.5000 0.0000  highest filled 0.5584  lowest empty 3.1749
on the mesh  k = 0.5000 0.5000 0.5000  highest filled 0.5438  lowest empty 3.0083
```

The gap is 3.0083 − 0.5584 = 2.4499 eV.

Step 3:

```
point 1
DAV:  51    -0.300854953867E+03   -0.60201E-06   -0.96414E-06  2680   0.447E-02
   1 F= -.30085495E+03 E0= -.30085495E+03  d E =-.555474E-29
  in kB     -31.51395   -37.72309   -83.10196     0.00000    -0.00000    17.71129
  largest force 1307.7 meV/Å
point 2
DAV:  23    -0.301080968010E+03   -0.22019E-06   -0.18776E-06  1988   0.224E-02
   1 F= -.30108097E+03 E0= -.30108097E+03  d E =-.646811E-17
  in kB      -9.21601    -4.80678   -18.48447     0.00000    -0.00000     3.42777
  largest force 131.9 meV/Å
point 3
DAV:  38    -0.301085356705E+03    0.77289E-06   -0.56169E-06  2512   0.344E-02
   1 F= -.30108536E+03 E0= -.30108536E+03  d E =-.740424E-50
  in kB      -6.56209    -4.55302   -21.66069     0.00000    -0.00000     8.44372
  largest force 104.4 meV/Å
point 4
DAV:  16    -0.301089796042E+03   -0.75303E-06   -0.66813E-06  2524   0.395E-02
   1 F= -.30108980E+03 E0= -.30108980E+03  d E =-.806946E-54
  in kB      -9.47382    -6.85697   -24.50215     0.00000    -0.00000     7.39116
  largest force 26.9 meV/Å
point 5
DAV:  15    -0.301090045675E+03   -0.51555E-06   -0.12602E-06  1656   0.255E-02
   1 F= -.30109005E+03 E0= -.30109005E+03  d E =-.852834E-55
  in kB      -9.18193    -6.29431   -23.19159     0.00000    -0.00000     6.95803
  largest force 9.8 meV/Å
point 6
DAV:  14    -0.301089399611E+03   -0.11147E-05   -0.63900E-06  2680   0.362E-02
   1 F= -.30108940E+03 E0= -.30108940E+03  d E =-.128465E-55
  in kB      -9.11425    -6.18383   -22.25515     0.00000    -0.00000     6.55004
  largest force 24.3 meV/Å
point 7
DAV:  13    -0.301090042141E+03    0.45476E-06   -0.68686E-06  2672   0.403E-02
   1 F= -.30109004E+03 E0= -.30109004E+03  d E =-.978948E-54
  in kB      -9.14912    -6.31361   -23.04044     0.00000    -0.00000     6.92981
  largest force 13.2 meV/Å
point 8
DAV:  14    -0.301089852371E+03   -0.11990E-05   -0.94074E-07  1644   0.234E-02
   1 F= -.30108985E+03 E0= -.30108985E+03  d E =-.264286E-52
  in kB      -9.15477    -6.32942   -23.08485     0.00000    -0.00000     6.91530
  largest force 17.8 meV/Å
point 9
DAV:  11    -0.301089988501E+03    0.12022E-05   -0.20980E-06  1800   0.417E-02
   1 F= -.30108999E+03 E0= -.30108999E+03  d E =-.237334E-52
  in kB      -9.19704    -6.39068   -23.24076     0.00000    -0.00000     7.01008
  largest force 6.1 meV/Å
```

The last point's cell, positions and forces are:

```
  volume of cell :      398.76
      direct lattice vectors                 reciprocal lattice vectors
     2.121697767 -0.000000000 -5.174744104    -0.006283161  0.000000000 -0.195822431
    -6.456790958 -6.046789786  0.207172679    -0.078470170 -0.082688504 -0.032173569
    -6.456790958  6.046789786  0.207172679    -0.078470170  0.082688504 -0.032173569

 POSITION                                       TOTAL-FORCE (eV/Angst)
 -----------------------------------------------------------------------------------
     -4.21374     -1.52015     -2.77897        -0.000106     -0.000181      0.000965
    -10.36456      1.58776     -0.12806        -0.000548     -0.000679     -0.000339
     -7.53468      1.35049     -0.99289        -0.000448      0.001129     -0.000498
     -2.47763     -1.97918     -0.83881         0.000784     -0.000131     -0.001233
     -2.47763      1.97918     -0.83881         0.000784      0.000131     -0.001233
    -10.36456     -1.58776     -0.12806        -0.000548      0.000679     -0.000339
     -5.70746     -3.88333     -2.18046         0.000456      0.000054      0.001303
     -9.29925      0.00000     -2.42079         0.001787     -0.000000     -0.002287
     -1.86606     -2.62621     -3.33748         0.001387     -0.001014     -0.002783
     -4.14703      3.53174     -4.79253        -0.000737      0.001243      0.002104
     -1.86606      2.62621     -3.33748         0.001387      0.001014     -0.002783
     -4.14703     -3.53174     -4.79253        -0.000737     -0.001243      0.002104
     -7.53468     -1.35049     -0.99289        -0.000448     -0.001129     -0.000498
     -1.97185     -0.00000     -2.68244         0.000356     -0.000000     -0.000413
     -4.21374      1.52015     -2.77897        -0.000106      0.000181      0.000965
     -5.70746      3.88333     -2.18046         0.000456     -0.000054      0.001303
    -12.58395     -0.00000     -0.36571         0.001038     -0.000000     -0.000817
     -6.76680     -0.00000     -3.25376         0.000994     -0.000000     -0.000685
     -2.64889      1.58813     -2.39611         0.001873     -0.001898     -0.005491
     -5.47596      4.43590     -0.68081        -0.002973      0.002421      0.002632
     -2.64889     -1.58813     -2.39611         0.001873      0.001898     -0.005491
     -5.47596     -4.43590     -0.68081        -0.002973     -0.002421      0.002632
     -7.80939      0.00000     -1.89787         0.001220      0.000000      0.004361
     -6.21183      2.32758     -4.06592        -0.002386     -0.000921      0.003260
     -6.21183     -2.32758     -4.06592        -0.002386      0.000921      0.003260
 -----------------------------------------------------------------------------------
    total drift:                                0.000548      0.000039     -0.011820
```

The levels, in eV, are:

```
on the mesh  k = 0.0000 0.5000 0.5000  highest filled 0.4792  lowest empty 3.1391
on the mesh  k = 0.5000 0.5000 0.5000  highest filled 0.4644  lowest empty 2.8805
```

The gap is 2.8805 − 0.4792 = 2.4013 eV.

Step 4:

```
point 1
DAV:  76    -0.300673905698E+03   -0.51452E-06   -0.64465E-07  1836   0.197E-02
   1 F= -.30067391E+03 E0= -.30067391E+03  d E =-.847386E-44
  in kB     -31.39752   -36.24051   -88.65172    -0.00000     0.00000    20.94208
  largest force 1332.1 meV/Å
point 2
DAV:  21    -0.300903568918E+03    0.53707E-06   -0.62005E-06  2308   0.275E-02
   1 F= -.30090357E+03 E0= -.30090357E+03  d E =-.367298E-60
  in kB      -9.72166    -4.68643   -25.41140    -0.00000     0.00000     7.21710
  largest force 134.2 meV/Å
point 3
DAV:  28    -0.300907666520E+03   -0.10963E-06   -0.35190E-07  1448   0.129E-02
   1 F= -.30090767E+03 E0= -.30090767E+03  d E =-.639325E-24
  in kB      -8.79733    -5.35061   -29.55124    -0.00000     0.00000    10.86392
  largest force 77.6 meV/Å
point 4
DAV:  17    -0.300910046307E+03   -0.12461E-06   -0.16717E-06  1928   0.262E-02
   1 F= -.30091005E+03 E0= -.30091005E+03  d E =-.275566E-26
  in kB     -10.61504    -6.71318   -31.28018    -0.00000     0.00000    10.23172
  largest force 25.1 meV/Å
point 5
DAV:  12    -0.300910123878E+03    0.23214E-06   -0.87433E-06  2888   0.480E-02
   1 F= -.30091012E+03 E0= -.30091012E+03  d E =-.126076E-27
  in kB     -10.30462    -6.19541   -30.10927    -0.00000     0.00000     9.87391
  largest force 18.3 meV/Å
point 6
DAV:  12    -0.300910103218E+03    0.95224E-06   -0.57360E-06  2664   0.404E-02
   1 F= -.30091010E+03 E0= -.30091010E+03  d E =-.214605E-27
  in kB     -10.23393    -6.13447   -30.07021    -0.00000     0.00000     9.93136
  largest force 20.5 meV/Å
point 7
DAV:  12    -0.300910080562E+03   -0.45566E-07   -0.14814E-06  1780   0.299E-02
   1 F= -.30091008E+03 E0= -.30091008E+03  d E =-.328081E-27
  in kB     -10.25302    -6.17524   -30.03900    -0.00000     0.00000     9.86819
  largest force 13.3 meV/Å
point 8
DAV:  12    -0.300910054037E+03    0.58604E-07   -0.79560E-07  1424   0.222E-02
   1 F= -.30091005E+03 E0= -.30091005E+03  d E =-.472552E-27
  in kB     -10.33166    -6.27694   -30.37632    -0.00000     0.00000    10.00400
  largest force 8.2 meV/Å
point 9
DAV:  11    -0.300910062069E+03   -0.98464E-06   -0.92025E-06  2696   0.487E-02
   1 F= -.30091006E+03 E0= -.30091006E+03  d E =-.144202E-26
  in kB     -10.40705    -6.47081   -30.82640    -0.00000     0.00000    10.07043
  largest force 44.5 meV/Å
point 10
DAV:  10    -0.300910114652E+03   -0.64468E-06   -0.74613E-06  2528   0.489E-02
   1 F= -.30091011E+03 E0= -.30091011E+03  d E =-.644954E-27
  in kB     -10.45164    -6.43189   -30.52059    -0.00000     0.00000     9.98973
  largest force 9.4 meV/Å
point 11
DAV:  11    -0.300910052318E+03    0.68989E-06   -0.10812E-05  2952   0.660E-02
   1 F= -.30091005E+03 E0= -.30091005E+03  d E =-.137668E-26
  in kB     -10.28415    -6.23960   -30.40463    -0.00000     0.00000     9.94142
  largest force 31.7 meV/Å
point 12
DAV:  12    -0.300910083309E+03    0.10778E-05   -0.84789E-07  1452   0.231E-02
   1 F= -.30091008E+03 E0= -.30091008E+03  d E =-.143823E-26
  in kB     -10.37022    -6.35773   -30.48947    -0.00000     0.00000    10.04898
  largest force 12.1 meV/Å
```

The last point's cell, positions and forces are:

```
  volume of cell :      404.88
      direct lattice vectors                 reciprocal lattice vectors
     2.192985097  0.000000000 -5.326829869    -0.008546885 -0.000000000 -0.191247556
    -6.486238283 -5.968901827  0.289871064    -0.078531126 -0.083767503 -0.032330221
    -6.486238283  5.968901827  0.289871064    -0.078531126  0.083767503 -0.032330221

 POSITION                                       TOTAL-FORCE (eV/Angst)
 -----------------------------------------------------------------------------------
     -4.16454     -1.49637     -2.86960        -0.000647     -0.000767     -0.004507
    -10.42020      1.56129      0.02324        -0.001194     -0.000535      0.001807
     -7.58941      1.33491     -0.88010        -0.001482     -0.001399      0.003325
     -2.48684     -1.97920     -0.88242         0.001630      0.000201     -0.005532
     -2.48684      1.97920     -0.88242         0.001630     -0.000201     -0.005532
    -10.42020     -1.56129      0.02324        -0.001194      0.000535      0.001807
     -5.70128     -3.74690     -2.11660        -0.000691     -0.003950      0.010837
     -9.31792     -0.00000     -2.35795        -0.000360      0.000000     -0.002078
     -1.80997     -2.62015     -3.37596         0.000997      0.001337     -0.002681
     -4.11616      3.50187     -4.87048         0.002558      0.002475     -0.003321
     -1.80997      2.62015     -3.37596         0.000997     -0.001337     -0.002681
     -4.11616     -3.50187     -4.87048         0.002558     -0.002475     -0.003321
     -7.58941     -1.33491     -0.88010        -0.001482      0.001399      0.003325
     -1.92233     -0.00000     -2.71136         0.001187      0.000000     -0.002014
     -4.16454      1.49637     -2.86960        -0.000647      0.000767     -0.004507
     -5.70128      3.74690     -2.11660        -0.000691      0.003950      0.010837
      0.33819      0.00000     -0.89258        -0.000087      0.000000      0.001097
     -6.76952     -0.00000     -3.16187         0.001925      0.000000      0.000694
     -2.61183      1.58581     -2.44445         0.001729      0.002985      0.004152
     -5.49740      4.35596     -0.63441        -0.007457     -0.004727      0.000894
     -2.61183     -1.58581     -2.44445         0.001729     -0.002985      0.004152
     -5.49740     -4.35596     -0.63441        -0.007457      0.004727      0.000894
     -7.83490     -0.00000     -1.81457         0.011837      0.000000      0.002233
     -6.18611      2.29372     -4.10498        -0.002694     -0.002387     -0.004941
     -6.18611     -2.29372     -4.10498        -0.002694      0.002387     -0.004941
 -----------------------------------------------------------------------------------
    total drift:                                0.004407     -0.000005     -0.002326
```

The levels, in eV, are:

```
on the mesh  k = 0.0000 0.5000 0.5000  highest filled 0.4450  lowest empty 3.0194
on the mesh  k = 0.5000 0.5000 0.5000  highest filled 0.4273  lowest empty 2.7846
```

The gap is 2.7846 − 0.4450 = 2.3396 eV.

Step 5:

```
point 1
DAV:  24    -0.300420799881E+03   -0.96315E-07   -0.84093E-07  1872   0.233E-02
   1 F= -.30042080E+03 E0= -.30042080E+03  d E =-.341706E-12
  in kB     -32.00738   -34.96922   -96.18045     0.00000    -0.00000    24.83584
  largest force 1365.5 meV/Å
point 2
DAV:  23    -0.300655098600E+03    0.51421E-06   -0.15815E-06  1944   0.200E-02
   1 F= -.30065510E+03 E0= -.30065510E+03  d E =-.844766E-38
  in kB     -10.73263    -4.96896   -34.61046     0.00000    -0.00000    11.53884
  largest force 147.9 meV/Å
point 3
DAV:  22    -0.300659231208E+03    0.12030E-05   -0.12962E-06  1816   0.269E-02
   1 F= -.30065923E+03 E0= -.30065923E+03  d E =-.794930E-24
  in kB     -10.87222    -5.85415   -38.57171     0.00000    -0.00000    14.01807
  largest force 67.1 meV/Å
point 4
DAV:  18    -0.300659794688E+03   -0.91748E-06   -0.24731E-06  2184   0.255E-02
   1 F= -.30065979E+03 E0= -.30065979E+03  d E =-.990292E-30
  in kB     -12.53936    -7.11023   -40.01343     0.00000    -0.00000    13.50984
  largest force 58.2 meV/Å
point 5
DAV:  17    -0.300660181297E+03    0.94764E-06   -0.55801E-07  1496   0.180E-02
   1 F= -.30066018E+03 E0= -.30066018E+03  d E =-.159756E-28
  in kB     -11.79460    -6.40480   -38.64754     0.00000    -0.00000    13.31537
  largest force 13.3 meV/Å
point 6
DAV:  17    -0.300660092530E+03   -0.43890E-06   -0.13982E-06  1816   0.265E-02
   1 F= -.30066009E+03 E0= -.30066009E+03  d E =-.478161E-26
  in kB     -11.57815    -6.33638   -38.39620     0.00000    -0.00000    13.32047
  largest force 16.9 meV/Å
point 7
DAV:  14    -0.300660060727E+03   -0.66654E-06   -0.20594E-06  1968   0.298E-02
   1 F= -.30066006E+03 E0= -.30066006E+03  d E =-.123972E-21
  in kB     -11.61719    -6.20282   -38.54601     0.00000    -0.00000    13.42797
  largest force 8.3 meV/Å
```

The last point's cell, positions and forces are:

```
  volume of cell :      411.23
      direct lattice vectors                 reciprocal lattice vectors
     2.272245715 -0.000000000 -5.481087630    -0.010895075 -0.000000000 -0.186962215
    -6.520982225 -5.895178058  0.380005059    -0.078573768 -0.084815080 -0.032573628
    -6.520982225  5.895178058  0.380005059    -0.078573768  0.084815080 -0.032573628

 POSITION                                       TOTAL-FORCE (eV/Angst)
 -----------------------------------------------------------------------------------
     -4.10920     -1.47313     -2.98716        -0.000406      0.000537     -0.001540
    -10.49344      1.53497      0.20811         0.000035     -0.000616     -0.001594
     -7.63518      1.32182     -0.75282        -0.000390     -0.001294     -0.000211
     -2.50755     -1.98496     -0.93980         0.000685     -0.000698      0.002060
     -2.50755      1.98496     -0.93980         0.000685      0.000698      0.002060
    -10.49344     -1.53497      0.20811         0.000035      0.000616     -0.001594
     -5.70050     -3.57761     -2.01569         0.001040     -0.001236      0.000654
     -9.32434      0.00000     -2.27776        -0.001723      0.000000     -0.001514
     -1.74348     -2.60932     -3.42243         0.000286      0.000111     -0.001373
     -4.10333      3.51273     -4.92189         0.001681      0.000863     -0.003269
     -1.74348      2.60932     -3.42243         0.000286     -0.000111     -0.001373
     -4.10333     -3.51273     -4.92189         0.001681     -0.000863     -0.003269
     -7.63518     -1.32182     -0.75282        -0.000390      0.001294     -0.000211
     -1.87518      0.00000     -2.74138         0.000968     -0.000000     -0.002235
     -4.10920      1.47313     -2.98716        -0.000406     -0.000537     -0.001540
     -5.70050      3.57761     -2.01569         0.001040      0.001236      0.000654
      0.36114     -0.00000     -1.05046         0.005133     -0.000000     -0.000544
     -6.76436      0.00000     -3.05493         0.000622      0.000000      0.000609
     -2.57468      1.58477     -2.50371         0.001014     -0.002018      0.002727
     -5.52873      4.27874     -0.57188        -0.000849      0.002767     -0.005698
     -2.57468     -1.58477     -2.50371         0.001014      0.002018      0.002727
     -5.52873     -4.27874     -0.57188        -0.000849     -0.002767     -0.005698
     -7.84796      0.00000     -1.71541        -0.004732      0.000000      0.005847
     -6.16158      2.26308     -4.13853        -0.003228      0.002775      0.007163
     -6.16158     -2.26308     -4.13853        -0.003228     -0.002775      0.007163
 -----------------------------------------------------------------------------------
    total drift:                                0.025255      0.000000     -0.028227
```

The levels, in eV, are:

```
on the mesh  k = 0.0000 0.5000 0.5000  highest filled 0.4172  lowest empty 2.8914
on the mesh  k = 0.0000 0.0000 0.0000  highest filled 0.3886  lowest empty 2.6814
```

The gap is 2.6814 − 0.4172 = 2.2642 eV.

Step 6:

```
point 1
DAV:  22    -0.300089998750E+03    0.20925E-06   -0.16690E-06  1952   0.299E-02
   1 F= -.30009000E+03 E0= -.30009000E+03  d E =-.182878E-41
  in kB     -33.21995   -33.34103  -104.60805    -0.00000     0.00000    29.80135
  largest force 1404.3 meV/Å
point 2
DAV:  25    -0.300323931539E+03    0.12247E-05   -0.10263E-06  1808   0.201E-02
   1 F= -.30032393E+03 E0= -.30032393E+03  d E =-.838259E-16
  in kB     -12.06219    -5.00509   -45.07557    -0.00000     0.00000    15.30072
  largest force 179.0 meV/Å
point 3
DAV:  22    -0.300326892933E+03    0.69974E-06   -0.67004E-07  1784   0.155E-02
   1 F= -.30032689E+03 E0= -.30032689E+03  d E =-.320582E-48
  in kB     -12.24977    -5.35612   -48.71751    -0.00000     0.00000    18.64583
  largest force 58.1 meV/Å
point 4
DAV:  18    -0.300328788746E+03   -0.12025E-05   -0.21065E-06  2048   0.260E-02
   1 F= -.30032879E+03 E0= -.30032879E+03  d E =-.110463E-46
  in kB     -14.19994    -7.14499   -51.01163    -0.00000     0.00000    18.08847
  largest force 56.4 meV/Å
point 5
DAV:  15    -0.300329339161E+03    0.80382E-06   -0.51749E-07  1576   0.175E-02
   1 F= -.30032934E+03 E0= -.30032934E+03  d E =-.305789E-46
  in kB     -13.50211    -6.17910   -49.36789    -0.00000     0.00000    17.83728
  largest force 13.1 meV/Å
point 6
DAV:  14    -0.300329856602E+03    0.68914E-07   -0.10729E-06  1716   0.242E-02
   1 F= -.30032986E+03 E0= -.30032986E+03  d E =-.292445E-44
  in kB     -13.38265    -6.15268   -49.19068    -0.00000     0.00000    17.81957
  largest force 19.3 meV/Å
point 7
DAV:  19    -0.300329633293E+03    0.63199E-07   -0.91377E-07  1544   0.220E-02
   1 F= -.30032963E+03 E0= -.30032963E+03  d E =-.106256E-41
  in kB     -13.45658    -6.34555   -49.30668    -0.00000     0.00000    17.87499
  largest force 18.0 meV/Å
point 8
DAV:  16    -0.300329442139E+03   -0.70105E-06   -0.66925E-07  1452   0.192E-02
   1 F= -.30032944E+03 E0= -.30032944E+03  d E =-.195873E-43
  in kB     -13.38962    -6.12050   -49.27826    -0.00000     0.00000    17.92319
  largest force 19.8 meV/Å
point 9
DAV:  25    -0.300310500926E+03    0.81922E-06   -0.78465E-07  1672   0.196E-02
   1 F= -.30031050E+03 E0= -.30031050E+03  d E =-.457524E-14
  in kB     -14.24122    -5.84200   -50.21137    -0.00000     0.00000    18.02340
  largest force 252.9 meV/Å
point 10
DAV:  20    -0.300329985608E+03   -0.75969E-06   -0.61126E-06  2144   0.306E-02
   1 F= -.30032999E+03 E0= -.30032999E+03  d E =-.401162E-44
  in kB     -13.33258    -5.89718   -49.12068    -0.00000     0.00000    17.84262
  largest force 10.2 meV/Å
```

The last point's cell, positions and forces are:

```
  volume of cell :      417.30
      direct lattice vectors                 reciprocal lattice vectors
     2.352930806  0.000000000 -5.640401606    -0.013179199 -0.000000000 -0.182790130
    -6.554769118 -5.818530523  0.472599967    -0.078645771 -0.085932350 -0.032807603
    -6.554769118  5.818530523  0.472599967    -0.078645771  0.085932350 -0.032807603

 POSITION                                       TOTAL-FORCE (eV/Angst)
 -----------------------------------------------------------------------------------
     -4.06280     -1.46139     -3.09176        -0.000764     -0.000172      0.002448
    -10.55610      1.52054      0.39517         0.002559      0.001490      0.002161
     -7.68479      1.31020     -0.62231         0.001472      0.000036     -0.004510
     -2.53277     -1.97534     -0.98380         0.000424      0.000910     -0.004586
     -2.53277      1.97534     -0.98380         0.000424     -0.000910     -0.004586
    -10.55610     -1.52054      0.39517         0.002559     -0.001490      0.002161
     -5.68163     -3.42968     -1.93511         0.000343      0.004864     -0.007415
     -9.33680     -0.00000     -2.19033         0.002716      0.000000     -0.002676
     -1.68100     -2.60073     -3.44616        -0.001588      0.000438      0.001849
     -4.08681      3.51826     -5.01521        -0.004220     -0.003822      0.006723
     -1.68100      2.60073     -3.44616        -0.001588     -0.000438      0.001849
     -4.08681     -3.51826     -5.01521        -0.004220      0.003822      0.006723
     -7.68479     -1.31020     -0.62231         0.001472     -0.000036     -0.004510
     -1.84136      0.00000     -2.77256         0.001190     -0.000000      0.000985
     -4.06280      1.46139     -3.09176        -0.000764      0.000172      0.002448
     -5.68163      3.42968     -1.93511         0.000343     -0.004864     -0.007415
      0.41620      0.00000     -1.21670        -0.009425      0.000000     -0.003957
     -6.76718      0.00000     -2.94444        -0.000616     -0.000000      0.000161
     -2.54614      1.58284     -2.55048         0.002594      0.001023      0.000222
     -5.54650      4.20136     -0.52480         0.005364     -0.004652      0.001945
     -2.54614     -1.58284     -2.55048         0.002594     -0.001023      0.000222
     -5.54650     -4.20136     -0.52480         0.005364      0.004652      0.001945
     -7.86633      0.00000     -1.61095        -0.003361     -0.000000      0.001288
     -6.13326      2.23716     -4.16522        -0.001436      0.000815      0.003264
     -6.13326     -2.23716     -4.16522        -0.001436     -0.000815      0.003264
 -----------------------------------------------------------------------------------
    total drift:                                0.006794     -0.000051     -0.002681
```

The levels, in eV, are:

```
on the mesh  k = 0.0000 0.5000 0.5000  highest filled 0.4162  lowest empty 2.7744
on the mesh  k = 0.0000 0.0000 0.0000  highest filled 0.3800  lowest empty 2.5707
```

The gap is 2.5707 − 0.4162 = 2.1545 eV.

Step 7:

```
point 1
DAV:  34    -0.299654636997E+03   -0.46784E-06   -0.40113E-07  1656   0.156E-02
   1 F= -.29965464E+03 E0= -.29965464E+03  d E =-.670851E-58
  in kB     -34.77832   -31.41664  -115.05827     0.00000    -0.00000    35.53420
  largest force 1461.4 meV/Å
point 2
DAV:  23    -0.299884373445E+03    0.81749E-06   -0.43699E-06  2136   0.268E-02
   1 F= -.29988437E+03 E0= -.29988437E+03  d E =-.528014E-16
  in kB     -15.15413    -4.73280   -54.79396     0.00000    -0.00000    20.95776
  largest force 183.2 meV/Å
point 3
DAV:  25    -0.299882001929E+03   -0.92889E-06   -0.50156E-07  1696   0.155E-02
   1 F= -.29988200E+03 E0= -.29988200E+03  d E =-.293984E-12
  in kB     -11.28386    -4.01978   -57.73202     0.00000    -0.00000    21.95108
  largest force 197.4 meV/Å
point 4
DAV:  19    -0.299896673081E+03    0.59135E-07   -0.73982E-06  2480   0.312E-02
   1 F= -.29989667E+03 E0= -.29989667E+03  d E =-.308672E-16
  in kB     -16.23499    -7.64846   -63.04231     0.00000    -0.00000    23.22733
  largest force 78.6 meV/Å
point 5
DAV:  19    -0.299897918760E+03    0.69274E-06   -0.52320E-07  1600   0.169E-02
   1 F= -.29989792E+03 E0= -.29989792E+03  d E =-.225372E-68
  in kB     -15.11878    -5.49991   -60.16346     0.00000    -0.00000    22.41331
  largest force 24.2 meV/Å
point 6
DAV:  21    -0.299897344342E+03   -0.41440E-06   -0.52835E-07  1448   0.162E-02
   1 F= -.29989734E+03 E0= -.29989734E+03  d E =-.264252E-18
  in kB     -15.27701    -6.19294   -60.61961     0.00000    -0.00000    22.45728
  largest force 13.0 meV/Å
point 7
DAV:  17    -0.299895503554E+03   -0.93296E-06   -0.94259E-06  2428   0.392E-02
   1 F= -.29989550E+03 E0= -.29989550E+03  d E =-.148365E-16
  in kB     -15.97345    -8.21848   -62.06390     0.00000    -0.00000    22.62790
  largest force 117.4 meV/Å
point 8
DAV:  22    -0.299897660471E+03    0.10715E-05   -0.54972E-07  1584   0.185E-02
   1 F= -.29989766E+03 E0= -.29989766E+03  d E =-.399453E-17
  in kB     -15.34138    -6.35355   -60.79087     0.00000    -0.00000    22.60699
  largest force 16.4 meV/Å
point 9
DAV:  15    -0.299897946309E+03    0.64086E-06   -0.44802E-07  1416   0.158E-02
   1 F= -.29989795E+03 E0= -.29989795E+03  d E =-.298883E-17
  in kB     -15.21797    -6.16171   -60.66145     0.00000    -0.00000    22.51803
  largest force 11.3 meV/Å
```

The last point's cell, positions and forces are:

```
  volume of cell :      423.17
      direct lattice vectors                 reciprocal lattice vectors
     2.423900169 -0.000000000 -5.809463061    -0.015221273 -0.000000000 -0.178483766
    -6.575074251 -5.743581875  0.560728872    -0.078850429 -0.087053691 -0.032899007
    -6.575074251  5.743581875  0.560728872    -0.078850429  0.087053691 -0.032899007

 POSITION                                       TOTAL-FORCE (eV/Angst)
 -----------------------------------------------------------------------------------
     -4.02308     -1.46252     -3.19362         0.001385     -0.001113     -0.000102
    -10.59162      1.51742      0.56437        -0.002967      0.000368     -0.001390
     -7.70453      1.30074     -0.49073        -0.000710      0.001429      0.001532
     -2.54230     -1.96790     -1.04581         0.000450     -0.000972     -0.000269
     -2.54230      1.96790     -1.04581         0.000450      0.000972     -0.000269
    -10.59162     -1.51742      0.56437        -0.002967     -0.000368     -0.001390
     -5.66954     -3.28290     -1.85213         0.001211     -0.003404      0.006514
     -9.33318      0.00000     -2.08479        -0.000632     -0.000000      0.000524
     -1.62386     -2.59350     -3.48937         0.000825     -0.000088     -0.000906
     -4.06916      3.54137     -5.12527         0.005713      0.006091     -0.007638
     -1.62386      2.59350     -3.48937         0.000825      0.000088     -0.000906
     -4.06916     -3.54137     -5.12527         0.005713     -0.006091     -0.007638
     -7.70453     -1.30074     -0.49073        -0.000710     -0.001429      0.001532
     -1.81564      0.00000     -2.81969        -0.000329     -0.000000     -0.000231
     -4.02308      1.46252     -3.19362         0.001385      0.001113     -0.000102
     -5.66954      3.28290     -1.85213         0.001211      0.003404      0.006514
      0.48963     -0.00000     -1.39580         0.008512     -0.000000      0.003968
     -6.76378      0.00000     -2.83796         0.000338     -0.000000     -0.001945
     -2.51801      1.58404     -2.61178        -0.005191     -0.001940      0.001450
     -5.55333      4.12787     -0.48513        -0.007002      0.001377     -0.004227
     -2.51801     -1.58404     -2.61178        -0.005191      0.001940      0.001450
     -5.55333     -4.12787     -0.48513        -0.007002     -0.001377     -0.004227
     -7.86309      0.00000     -1.50275         0.005656     -0.000000     -0.001006
     -6.09597      2.21967     -4.20782        -0.000486     -0.000831      0.004380
     -6.09597     -2.21967     -4.20782        -0.000486      0.000831      0.004380
 -----------------------------------------------------------------------------------
    total drift:                                0.017719     -0.000209     -0.047680
```

The levels, in eV, are:

```
on the mesh  k = 0.0000 0.5000 0.5000  highest filled 0.4346  lowest empty 2.6644
on the mesh  k = 0.0000 0.0000 0.0000  highest filled 0.3974  lowest empty 2.4753
```

The gap is 2.4753 − 0.4346 = 2.0407 eV.

Step 8:

```
point 1
DAV:  25    -0.299101624938E+03    0.11044E-05   -0.55459E-07  1688   0.187E-02
   1 F= -.29910162E+03 E0= -.29910162E+03  d E =-.126176E-16
  in kB     -36.72969   -29.89233  -125.56843     0.00000     0.00000    41.24949
  largest force 1515.4 meV/Å
point 2
DAV:  26    -0.299354262112E+03    0.39328E-06   -0.12454E-06  1804   0.201E-02
   1 F= -.29935426E+03 E0= -.29935426E+03  d E =-.709074E-38
  in kB     -13.02738    -2.29025   -62.30732     0.00000     0.00000    23.49755
  largest force 339.8 meV/Å
point 3
DAV:  22    -0.299344503749E+03    0.81386E-06   -0.35663E-06  2056   0.224E-02
   1 F= -.29934450E+03 E0= -.29934450E+03  d E =-.629122E-13
  in kB     -16.39077    -5.88176   -68.54156     0.00000     0.00000    27.12673
  largest force 256.9 meV/Å
point 4
DAV:  37    -0.299364096578E+03   -0.11170E-06   -0.10227E-06  1440   0.244E-02
   1 F= -.29936410E+03 E0= -.29936410E+03  d E =-.109956E-14
  in kB     -18.71183    -8.41847   -73.51153     0.00000     0.00000    27.13655
  largest force 116.7 meV/Å
point 5
DAV:  26    -0.299365876713E+03   -0.61227E-08   -0.81122E-07  1640   0.211E-02
   1 F= -.29936588E+03 E0= -.29936588E+03  d E =-.497774E-24
  in kB     -15.19986    -4.49900   -65.34520     0.00000     0.00000    24.29261
  largest force 177.4 meV/Å
point 6
DAV:  18    -0.299367311268E+03   -0.13470E-06   -0.31987E-06  2088   0.226E-02
   1 F= -.29936731E+03 E0= -.29936731E+03  d E =-.128437E-15
  in kB     -16.61831    -5.96454   -68.66671     0.00000     0.00000    25.77918
  largest force 14.3 meV/Å
point 7
DAV:  22    -0.299369768975E+03    0.27401E-06   -0.40954E-07  1656   0.159E-02
   1 F= -.29936977E+03 E0= -.29936977E+03  d E =-.184545E-16
  in kB     -16.09006    -5.76090   -67.26448     0.00000     0.00000    25.07781
  largest force 39.8 meV/Å
point 8
DAV:  29    -0.299371766564E+03    0.48013E-06   -0.17929E-06  1648   0.348E-02
   1 F= -.29937177E+03 E0= -.29937177E+03  d E =-.326092E-16
  in kB     -16.28156    -5.88862   -66.54078     0.00000     0.00000    24.70896
  largest force 29.2 meV/Å
point 9
DAV:  22    -0.299372530931E+03   -0.18625E-06   -0.20160E-06  1840   0.273E-02
   1 F= -.29937253E+03 E0= -.29937253E+03  d E =-.353261E-15
  in kB     -16.64581    -6.07614   -65.24070    -0.00000     0.00000    24.03695
  largest force 56.7 meV/Å
point 10
DAV:  19    -0.299372737803E+03   -0.31442E-06   -0.32599E-07  1440   0.135E-02
   1 F= -.29937274E+03 E0= -.29937274E+03  d E =-.958117E-14
  in kB     -15.86218    -5.66036   -64.23676     0.00000     0.00000    24.05997
  largest force 28.6 meV/Å
point 11
DAV:  23    -0.299372307171E+03   -0.53486E-07   -0.25662E-07  1440   0.122E-02
   1 F= -.29937231E+03 E0= -.29937231E+03  d E =-.147911E-12
  in kB     -15.68790    -5.91844   -64.55223     0.00000     0.00000    24.20199
  largest force 22.9 meV/Å
point 12
DAV:  18    -0.299373622113E+03    0.38831E-06   -0.55983E-07  1496   0.168E-02
   1 F= -.29937362E+03 E0= -.29937362E+03  d E =-.656579E-13
  in kB     -15.77576    -5.88830   -64.27779     0.00000     0.00000    24.10193
  largest force 7.9 meV/Å
```

The last point's cell, positions and forces are:

```
  volume of cell :      433.78
      direct lattice vectors                 reciprocal lattice vectors
     2.510971140  0.000000000 -5.977918349    -0.017668485 -0.000000000 -0.174703801
    -6.594530810 -5.745893459  0.666930922    -0.079184182 -0.087018669 -0.033260607
    -6.594530810  5.745893459  0.666930922    -0.079184182  0.087018669 -0.033260607

 POSITION                                       TOTAL-FORCE (eV/Angst)
 -----------------------------------------------------------------------------------
     -3.97691     -1.49899     -3.32216         0.000100      0.000301      0.005970
    -10.61160      1.53362      0.79859        -0.000407     -0.000039     -0.000923
     -7.73785      1.30989     -0.28756        -0.000730      0.002216      0.003473
     -2.59534     -1.99568     -1.09987        -0.001161     -0.000665      0.000163
     -2.59534      1.99568     -1.09987        -0.001161      0.000665      0.000163
    -10.61160     -1.53362      0.79859        -0.000407      0.000039     -0.000923
     -5.60389     -3.21225     -1.75657        -0.000132     -0.002175      0.002711
     -9.35341     -0.00000     -1.91049        -0.004231     -0.000000      0.001376
     -1.54407     -2.57044     -3.50447         0.000386     -0.000640      0.000561
     -4.04795      3.67813     -5.27380        -0.004121     -0.001979      0.000699
     -1.54407      2.57044     -3.50447         0.000386      0.000640      0.000561
     -4.04795     -3.67813     -5.27380        -0.004121      0.001979      0.000699
     -7.73785     -1.30989     -0.28756        -0.000730     -0.002216      0.003473
     -1.81298      0.00000     -2.80344        -0.000759     -0.000000     -0.000610
     -3.97691      1.49899     -3.32216         0.000100     -0.000301      0.005970
     -5.60389      3.21225     -1.75657        -0.000132      0.002175      0.002711
      0.64448      0.00000     -1.63041        -0.001073      0.000000      0.007822
     -6.79031      0.00000     -2.59768         0.003591     -0.000000     -0.001075
     -2.49999      1.59539     -2.66079         0.002907     -0.005292     -0.001481
     -5.52711      4.13987     -0.45017         0.002633     -0.000667     -0.007324
     -2.49999     -1.59539     -2.66079         0.002907      0.005292     -0.001481
     -5.52711     -4.13987     -0.45017         0.002633      0.000667     -0.007324
     -7.88422      0.00000     -1.31910        -0.000331     -0.000000     -0.006879
     -6.01264      2.31889     -4.30540         0.001925      0.002357     -0.004165
     -6.01264     -2.31889     -4.30540         0.001925     -0.002357     -0.004165
 -----------------------------------------------------------------------------------
    total drift:                                0.068076     -0.000084     -0.054896
```

The levels, in eV, are:

```
on the mesh  k = 0.0000 0.0000 0.0000  highest filled 0.4363  lowest empty 2.2703
```

The gap is 2.2703 − 0.4363 = 1.8340 eV.

Step 9:

```
point 1
DAV:  34    -0.298525268542E+03   -0.11057E-05   -0.93754E-07  1680   0.250E-02
   1 F= -.29852527E+03 E0= -.29852527E+03  d E =-.158941E-72
  in kB     -38.30161   -27.50783  -127.20029     0.00000    -0.00000    44.40287
  largest force 1522.6 meV/Å
point 2
DAV:  23    -0.298836509400E+03    0.22265E-06   -0.30514E-06  2036   0.246E-02
   1 F= -.29883651E+03 E0= -.29883651E+03  d E =-.360449E-31
  in kB     -12.44137    -0.24427   -56.89739     0.00000    -0.00000    20.08757
  largest force 671.9 meV/Å
point 3
DAV:  28    -0.298882519721E+03    0.11918E-06   -0.26637E-07  1608   0.118E-02
   1 F= -.29888252E+03 E0= -.29888252E+03  d E =-.119180E-10
  in kB     -13.65149    -3.14835   -55.06532     0.00000    -0.00000    19.74102
  largest force 293.6 meV/Å
point 4
DAV:  28    -0.298892457539E+03   -0.63547E-06   -0.37530E-07  1660   0.150E-02
   1 F= -.29889246E+03 E0= -.29889246E+03  d E =-.128562E-32
  in kB     -14.00665    -4.39801   -49.70969     0.00000    -0.00000    15.37842
  largest force 335.2 meV/Å
point 5
DAV:  23    -0.298916126255E+03   -0.31658E-07   -0.16059E-06  1928   0.203E-02
   1 F= -.29891613E+03 E0= -.29891613E+03  d E =-.421620E-16
  in kB     -13.86990    -5.19061   -50.50554     0.00000    -0.00000    17.38693
  largest force 178.4 meV/Å
point 6
DAV:  27    -0.298919901134E+03    0.39993E-06   -0.35561E-07  1656   0.150E-02
   1 F= -.29891990E+03 E0= -.29891990E+03  d E =-.228919E-17
  in kB     -12.06506    -5.54898   -45.07669     0.00000    -0.00000    15.42044
  largest force 288.5 meV/Å
point 7
DAV:  30    -0.298930635820E+03    0.63011E-06   -0.25717E-07  1488   0.129E-02
   1 F= -.29893064E+03 E0= -.29893064E+03  d E =-.519458E-13
  in kB     -11.76743    -5.46357   -43.16968     0.00000    -0.00000    16.27036
  largest force 117.6 meV/Å
point 8
DAV:  23    -0.298935247396E+03    0.57815E-06   -0.10527E-06  1888   0.185E-02
   1 F= -.29893525E+03 E0= -.29893525E+03  d E =-.134941E-23
  in kB     -10.76743    -5.98696   -40.38131     0.00000    -0.00000    15.59265
  largest force 177.5 meV/Å
point 9
DAV:  21    -0.298937888325E+03   -0.28223E-06   -0.23720E-06  2064   0.221E-02
   1 F= -.29893789E+03 E0= -.29893789E+03  d E =-.185355E-20
  in kB     -12.55743    -8.36233   -42.07464     0.00000    -0.00000    14.88764
  largest force 153.8 meV/Å
point 10
DAV:  27    -0.298938996695E+03   -0.96441E-06   -0.38271E-07  1664   0.156E-02
   1 F= -.29893900E+03 E0= -.29893900E+03  d E =-.442918E-30
  in kB     -15.37172    -9.72963   -38.67919     0.00000    -0.00000    11.85011
  largest force 231.1 meV/Å
point 11
DAV:  23    -0.298937744998E+03    0.69271E-06   -0.23727E-06  2076   0.230E-02
   1 F= -.29893774E+03 E0= -.29893774E+03  d E =-.154072E-38
  in kB     -14.32818    -5.32740   -33.23593     0.00000    -0.00000     9.19297
  largest force 575.4 meV/Å
point 12
DAV:  24    -0.298950229315E+03    0.10446E-05   -0.14714E-06  1928   0.197E-02
   1 F= -.29895023E+03 E0= -.29895023E+03  d E =-.707802E-38
  in kB      -9.07249    -4.45813   -29.82825     0.00000    -0.00000    10.80664
  largest force 152.9 meV/Å
point 13
DAV:  20    -0.298952870469E+03   -0.10905E-05   -0.21194E-06  2080   0.229E-02
   1 F= -.29895287E+03 E0= -.29895287E+03  d E =-.291386E-41
  in kB     -10.06986    -6.00582   -33.13154     0.00000    -0.00000    12.78326
  largest force 131.7 meV/Å
point 14
DAV:  19    -0.298954201694E+03   -0.85864E-07   -0.70004E-06  2592   0.337E-02
   1 F= -.29895420E+03 E0= -.29895420E+03  d E =-.195707E-41
  in kB     -10.39043    -5.49563   -30.53157     0.00000    -0.00000    10.87087
  largest force 71.3 meV/Å
point 15
DAV:  20    -0.298955802478E+03   -0.64096E-06   -0.12175E-06  1896   0.182E-02
   1 F= -.29895580E+03 E0= -.29895580E+03  d E =-.168542E-40
  in kB     -11.26029    -5.70531   -32.12952     0.00000    -0.00000    11.09981
  largest force 123.3 meV/Å
point 16
DAV:  19    -0.298956470903E+03    0.82884E-06   -0.13821E-06  2000   0.211E-02
   1 F= -.29895647E+03 E0= -.29895647E+03  d E =-.233682E-45
  in kB     -10.68020    -5.32865   -31.43553     0.00000    -0.00000    11.46145
  largest force 81.1 meV/Å
point 17
DAV:  20    -0.298956972310E+03    0.69950E-06   -0.32372E-07  1440   0.138E-02
   1 F= -.29895697E+03 E0= -.29895697E+03  d E =-.833959E-43
  in kB     -10.32411    -6.05639   -31.16388     0.00000    -0.00000    11.39591
  largest force 34.2 meV/Å
point 18
DAV:  16    -0.298957040625E+03    0.62460E-06   -0.19658E-06  2072   0.219E-02
   1 F= -.29895704E+03 E0= -.29895704E+03  d E =-.550100E-42
  in kB     -10.45362    -5.71085   -31.54888     0.00000    -0.00000    11.32996
  largest force 41.6 meV/Å
```

The last point's cell, positions and forces are:

```
  volume of cell :      461.13
      direct lattice vectors                 reciprocal lattice vectors
     2.888503386 -0.000000000 -6.035263523    -0.025495856  0.000000000 -0.177895275
    -6.834843701 -6.001127747  0.979566150    -0.078542020 -0.083317673 -0.037590553
    -6.834843701  6.001127747  0.979566150    -0.078542020  0.083317673 -0.037590553

 POSITION                                       TOTAL-FORCE (eV/Angst)
 -----------------------------------------------------------------------------------
     -3.97949     -1.52105     -3.05693        -0.008457     -0.000702      0.010963
    -10.87749      1.86647      1.34073        -0.003747     -0.001732     -0.001554
     -8.19936      1.34911      0.16578        -0.000526      0.009341      0.007202
     -2.56896     -1.74625     -0.80238         0.000130      0.001772     -0.011233
     -2.56896      1.74625     -0.80238         0.000130     -0.001772     -0.011233
    -10.87749     -1.86647      1.34073        -0.003747      0.001732     -0.001554
     -5.58992     -3.59641     -1.72801         0.000636     -0.002842      0.005872
     -9.81642      0.00000     -1.49406        -0.000144     -0.000000      0.005592
     -1.60119     -2.65817     -3.10446        -0.000734      0.000739     -0.000053
     -6.62000      3.74016      0.73070         0.012266      0.003443     -0.012449
     -1.60119      2.65817     -3.10446        -0.000734     -0.000739     -0.000053
     -6.62000     -3.74016      0.73070         0.012266     -0.003443     -0.012449
     -8.19936     -1.34911      0.16578        -0.000526     -0.009341      0.007202
     -1.73353      0.00000     -2.76970        -0.006664      0.000000      0.004156
     -3.97949      1.52105     -3.05693        -0.008457      0.000702      0.010963
     -5.58992      3.59641     -1.72801         0.000636      0.002842      0.005872
    -12.67182      0.00000      0.45112         0.002225     -0.000000      0.009580
     -7.23883      0.00000     -1.99586         0.028521     -0.000000     -0.025607
     -2.48479      1.54657     -2.42112         0.007564     -0.009945     -0.002440
     -5.50935      4.31611     -0.28391        -0.005429     -0.012122     -0.002597
     -2.48479     -1.54657     -2.42112         0.007564      0.009945     -0.002440
     -5.50935     -4.31611     -0.28391        -0.005429      0.012122     -0.002597
     -8.36084      0.00000     -0.84521        -0.032589      0.000000      0.025897
     -5.75858      2.68821     -4.15699         0.002621     -0.017398     -0.003520
     -5.75858     -2.68821     -4.15699         0.002621      0.017398     -0.003520
 -----------------------------------------------------------------------------------
    total drift:                                0.028957      0.000224     -0.079738
```

The levels, in eV, are:

```
on the mesh  k = 0.0000 0.0000 0.0000  highest filled 0.0938  lowest empty 1.7557
```

The gap is 1.7557 − 0.0938 = 1.6619 eV.

The table follows the longest of each kind of bond that the unstrained crystal has, which are the contacts within 1.2 times an atom's nearest distance and under 1 Å longer than the sum of the covalent radii, or else under 1.1 times that sum, counting only a cation's distances to anions. Together, the steps are:

| strain (%) | stress (GPa) | energy (meV/atom) | volume (Å³/atom) | space group | gap on the mesh (eV) | longest Cr–O (Å) | longest La–O (Å) |
| --- | --- | --- | --- | --- | --- | --- | --- |
| 0.00 | -0.011 | 0.00 | 15.090 | Cm | 2.518 | 1.751 | 2.535 |
| 3.00 | 0.689 | 0.99 | 15.382 | Cm | 2.487 | 1.751 | 2.542 |
| 6.09 | 1.312 | 3.81 | 15.673 | Cm | 2.450 | 1.750 | 2.548 |
| 9.27 | 1.971 | 8.69 | 15.950 | Cm | 2.401 | 1.750 | 2.555 |
| 12.55 | 2.831 | 15.89 | 16.195 | Cm | 2.340 | 1.750 | 2.570 |
| 15.93 | 3.786 | 25.89 | 16.449 | Cm | 2.264 | 1.749 | 2.586 |
| 19.41 | 5.035 | 39.09 | 16.692 | Cm | 2.155 | 1.747 | 2.626 |
| 22.99 | 6.387 | 56.37 | 16.927 | Cm | 2.041 | 1.745 | 2.692 |
| 26.68 | 6.830 | 77.35 | 17.351 | Cm | 1.834 | 1.743 | 2.983 |
| 30.52 | 3.090 | 94.01 | 18.445 | Cm | 1.662 | 1.754 | 3.753 |

At step 9 the atoms were still moving when the relaxation stopped, with a force of 42 meV/Å, so that row is no relaxed state. In the relaxed steps the other five stresses stay within 0.019 GPa of the unstrained cell's. The first step's rise in stress over its strain is 23.3 GPa, where the elastic tensor, calculated separately, gives 24.3 for a very small one. The work of a step is the mean of stress times volume at its two ends, times its logarithmic strain, summed over the components. Up to step 8 that comes to 77.9 meV per atom, against a rise in energy of 77.3.

The stress was at its highest in the last relaxed step, and the next step did not settle, so that stress, 6.83 GPa at a strain of 26.7%, is only a lower bound on this path's strength.

### The pull along [0 1 0]

In Cartesian axes the pull is along (0.00, 1.00, 0.00). Each step adds a strain of 3% to the last cell.

Step 1:

```
point 1
DAV:  19    -0.301051706998E+03    0.81176E-06   -0.12106E-05  3120   0.524E-02
   1 F= -.30105171E+03 E0= -.30105171E+03  d E =-.608908E-27
  in kB     -26.58631   -76.42624   -36.25678    -0.00000     0.00000     6.39913
  largest force 976.4 meV/Å
point 2
DAV:  19    -0.301243436329E+03   -0.67207E-06   -0.62770E-06  2516   0.338E-02
   1 F= -.30124344E+03 E0= -.30124344E+03  d E =-.201438E-39
  in kB      -6.06372   -24.18887    -7.53651    -0.00000     0.00000     0.07271
  largest force 106.7 meV/Å
point 3
DAV:  18    -0.301246625064E+03   -0.73320E-06   -0.72327E-06  2272   0.290E-02
   1 F= -.30124663E+03 E0= -.30124663E+03  d E =-.272002E-23
  in kB      -7.75801   -24.26059    -7.28674    -0.00000     0.00000    -0.34645
  largest force 32.9 meV/Å
point 4
DAV:  16    -0.301247320849E+03   -0.63366E-06   -0.67749E-06  2200   0.379E-02
   1 F= -.30124732E+03 E0= -.30124732E+03  d E =-.232887E-15
  in kB      -6.20436   -24.16458    -6.41401    -0.00000     0.00000     0.15229
  largest force 27.6 meV/Å
point 5
DAV:  13    -0.301247604121E+03   -0.23586E-06   -0.63365E-06  2288   0.382E-02
   1 F= -.30124760E+03 E0= -.30124760E+03  d E =-.175968E-14
  in kB      -6.61176   -23.80981    -6.74083    -0.00000     0.00000     0.10726
  largest force 9.5 meV/Å
```

The last point's cell, positions and forces are:

```
  volume of cell :      379.07
      direct lattice vectors                 reciprocal lattice vectors
     1.935413420  0.000000000 -4.644210690     0.000150816 -0.000000000 -0.215258991
    -6.361801459 -6.413205800 -0.004457236    -0.078571150 -0.077964128 -0.032743488
    -6.361801459  6.413205800 -0.004457236    -0.078571150  0.077964128 -0.032743488

 POSITION                                       TOTAL-FORCE (eV/Angst)
 -----------------------------------------------------------------------------------
     -4.35291     -1.64584     -2.44773         0.001362      0.000359      0.000740
    -10.17249      1.78351     -0.54384        -0.000792     -0.000238     -0.000006
     -7.31394      1.42496     -1.28784         0.001610      0.002829     -0.000668
     -2.41344     -1.95434     -0.67240         0.000530     -0.000445     -0.000771
     -2.41344      1.95434     -0.67240         0.000530      0.000445     -0.000771
    -10.17249     -1.78351     -0.54384        -0.000792      0.000238     -0.000006
     -5.79017     -4.35744     -2.26083         0.000496     -0.000859      0.004903
     -9.18871     -0.00000     -2.49824        -0.000983      0.000000     -0.003197
     -2.02636     -2.67740     -3.15304        -0.000715      0.003525      0.001418
     -4.22156      3.78813     -4.38582         0.003779      0.005757     -0.006567
     -2.02636      2.67740     -3.15304        -0.000715     -0.003525      0.001418
     -4.22156     -3.78813     -4.38582         0.003779     -0.005757     -0.006567
     -7.31394     -1.42496     -1.28784         0.001610     -0.002829     -0.000668
     -2.16908      0.00000     -2.59848         0.000951      0.000000     -0.000575
     -4.35291      1.64584     -2.44773         0.001362     -0.000359      0.000740
     -5.79017      4.35744     -2.26083         0.000496      0.000859      0.004903
    -12.29636     -0.00000     -0.48571        -0.000452      0.000000     -0.000957
     -6.73559      0.00000     -3.46826        -0.000415     -0.000000      0.003010
     -2.75300      1.60782     -2.20776        -0.000953      0.002702      0.002186
     -5.39904      4.77452     -0.75580        -0.003240     -0.007728     -0.003723
     -2.75300     -1.60782     -2.20776        -0.000953     -0.002702      0.002186
     -5.39904     -4.77452     -0.75580        -0.003240      0.007728     -0.003723
     -7.67068     -0.00000     -2.07299        -0.002555     -0.000000      0.001453
     -6.26574      2.49331     -3.83021        -0.000350      0.001649      0.002620
     -6.26574     -2.49331     -3.83021        -0.000350     -0.001649      0.002620
 -----------------------------------------------------------------------------------
    total drift:                               -0.004686     -0.000001      0.002128
```

The levels, in eV, are:

```
on the mesh  k = 0.0000 0.5000 0.5000  highest filled 0.8270  lowest empty 3.5442
on the mesh  k = 0.5000 0.5000 0.5000  highest filled 0.7659  lowest empty 3.3255
```

The gap is 3.3255 − 0.8270 = 2.4985 eV.

Step 2:

```
point 1
DAV:  64    -0.300874854156E+03   -0.15881E-06   -0.21568E-06  1880   0.297E-02
   1 F= -.30087485E+03 E0= -.30087485E+03  d E =-.139208E-48
  in kB     -25.77368   -92.37367   -36.08565     0.00000    -0.00000     5.68503
  largest force 944.1 meV/Å
point 2
DAV:  19    -0.301060260793E+03   -0.10821E-05   -0.82572E-06  2428   0.344E-02
   1 F= -.30106026E+03 E0= -.30106026E+03  d E =-.846045E-17
  in kB      -6.06769   -43.13360    -7.64410    -0.00000    -0.00000     0.17908
  largest force 105.8 meV/Å
point 3
DAV:  20    -0.301068110798E+03   -0.11516E-05   -0.11956E-05  2136   0.301E-02
   1 F= -.30106811E+03 E0= -.30106811E+03  d E =-.403581E-17
  in kB      -9.43204   -42.58837    -9.34958    -0.00000    -0.00000    -0.45353
  largest force 87.7 meV/Å
point 4
DAV:  18    -0.301070530533E+03   -0.10620E-05   -0.88767E-06  2376   0.390E-02
   1 F= -.30107053E+03 E0= -.30107053E+03  d E =-.213661E-16
  in kB      -6.42506   -41.62193    -7.38496    -0.00000    -0.00000    -0.12442
  largest force 62.4 meV/Å
point 5
DAV:  15    -0.301071977644E+03   -0.64206E-06   -0.63633E-06  2248   0.351E-02
   1 F= -.30107198E+03 E0= -.30107198E+03  d E =-.364059E-16
  in kB      -6.46442   -40.18808    -6.94200    -0.00000    -0.00000     0.18819
  largest force 21.4 meV/Å
point 6
DAV:  18    -0.301071461396E+03   -0.74696E-06   -0.75739E-06  2168   0.311E-02
   1 F= -.30107146E+03 E0= -.30107146E+03  d E =-.206251E-16
  in kB      -7.65559   -39.33362    -8.57971     0.00000    -0.00000     0.09832
  largest force 66.7 meV/Å
point 7
DAV:  17    -0.301072195559E+03   -0.56886E-06   -0.55772E-06  2224   0.304E-02
   1 F= -.30107220E+03 E0= -.30107220E+03  d E =-.298849E-16
  in kB      -6.54189   -39.44260    -6.41720    -0.00000    -0.00000     0.02919
  largest force 9.8 meV/Å
```

The last point's cell, positions and forces are:

```
  volume of cell :      380.62
      direct lattice vectors                 reciprocal lattice vectors
     1.937702721  0.000000000 -4.554923804    -0.000414149  0.000000000 -0.219718823
    -6.330205163 -6.605602000  0.011931838    -0.079049768 -0.075693328 -0.033628433
    -6.330205163  6.605602000  0.011931838    -0.079049768  0.075693328 -0.033628433

 POSITION                                       TOTAL-FORCE (eV/Angst)
 -----------------------------------------------------------------------------------
     -4.31251     -1.67448     -2.41146        -0.000869      0.002933      0.000652
    -10.14462      1.81224     -0.48095         0.001813     -0.003636     -0.000287
     -7.24766      1.44815     -1.25065        -0.000491      0.001871      0.003133
     -2.31839     -2.07074     -0.71690        -0.000601      0.000428      0.000171
     -2.31839      2.07074     -0.71690        -0.000601     -0.000428      0.000171
    -10.14462     -1.81224     -0.48095         0.001813      0.003636     -0.000287
     -5.85733     -4.41443     -2.11300         0.000452      0.000143     -0.000466
     -9.11654     -0.00000     -2.43873        -0.000857     -0.000000     -0.000988
     -2.01190     -2.65585     -3.23406         0.002745     -0.004185     -0.006369
     -4.19773      4.01682     -4.12009        -0.001060     -0.002093      0.009534
     -2.01190      2.65585     -3.23406         0.002745      0.004185     -0.006369
     -4.19773     -4.01682     -4.12009        -0.001060      0.002093      0.009534
     -7.24766     -1.44815     -1.25065        -0.000491     -0.001871      0.003133
     -2.14262     -0.00000     -2.54137        -0.001209      0.000000      0.002444
     -4.31251      1.67448     -2.41146        -0.000869     -0.002933      0.000652
     -5.85733      4.41443     -2.11300         0.000452     -0.000143     -0.000466
    -12.25423     -0.00000     -0.48012         0.001512      0.000000     -0.003281
     -6.67287     -0.00000     -3.40669         0.001954      0.000000     -0.001265
     -2.70474      1.63271     -2.21690        -0.001391     -0.002708      0.006000
     -5.41137      4.94145     -0.65914         0.002261      0.001900     -0.006755
     -2.70474     -1.63271     -2.21690        -0.001391      0.002708      0.006000
     -5.41137     -4.94145     -0.65914         0.002261     -0.001900     -0.006755
     -7.59690     -0.00000     -2.01759        -0.000690     -0.000000     -0.000861
     -6.22534      2.56457     -3.73297        -0.003215     -0.006504     -0.003636
     -6.22534     -2.56457     -3.73297        -0.003215      0.006504     -0.003636
 -----------------------------------------------------------------------------------
    total drift:                                0.003526      0.000002      0.003704
```

The levels, in eV, are:

```
on the mesh  k = 0.0000 0.5000 0.5000  highest filled 0.8295  lowest empty 3.4757
on the mesh  k = 0.5000 0.5000 0.5000  highest filled 0.7603  lowest empty 3.3092
```

The gap is 3.3092 − 0.8295 = 2.4797 eV.

Step 3:

```
point 1
DAV:  19    -0.300589539070E+03   -0.76526E-06   -0.76931E-06  2752   0.353E-02
   1 F= -.30058954E+03 E0= -.30058954E+03  d E =-.394242E-28
  in kB     -24.64000  -106.97762   -35.75622     0.00000    -0.00000     4.23827
  largest force 902.5 meV/Å
point 2
DAV:  19    -0.300763436520E+03   -0.78031E-06   -0.85303E-06  2448   0.353E-02
   1 F= -.30076344E+03 E0= -.30076344E+03  d E =-.296739E-38
  in kB      -6.26474   -62.20170    -8.37320     0.00000    -0.00000    -0.24364
  largest force 95.9 meV/Å
point 3
DAV:  21    -0.300772266120E+03   -0.76001E-06   -0.10990E-05  2224   0.388E-02
   1 F= -.30077227E+03 E0= -.30077227E+03  d E =-.245381E-46
  in kB     -10.74766   -58.98850   -10.79194    -0.00000    -0.00000    -1.46294
  largest force 179.2 meV/Å
point 4
DAV:  19    -0.300780609971E+03   -0.80811E-06   -0.83132E-06  2304   0.371E-02
   1 F= -.30078061E+03 E0= -.30078061E+03  d E =-.173087E-49
  in kB      -5.45787   -57.78872    -5.42774     0.00000    -0.00000    -0.09502
  largest force 77.9 meV/Å
point 5
DAV:  16    -0.300781933847E+03   -0.61315E-06   -0.69676E-06  2376   0.340E-02
   1 F= -.30078193E+03 E0= -.30078193E+03  d E =-.414284E-47
  in kB      -6.36726   -57.76362    -6.93798     0.00000    -0.00000    -0.05130
  largest force 20.7 meV/Å
point 6
DAV:  15    -0.300782426483E+03   -0.81274E-06   -0.96881E-06  2388   0.381E-02
   1 F= -.30078243E+03 E0= -.30078243E+03  d E =-.261976E-47
  in kB      -7.01989   -56.92131    -6.90121     0.00000    -0.00000     0.10458
  largest force 32.1 meV/Å
point 7
DAV:  12    -0.300782434837E+03    0.32879E-06   -0.99809E-06  2544   0.448E-02
   1 F= -.30078243E+03 E0= -.30078243E+03  d E =-.614387E-47
  in kB      -6.86169   -57.03950    -7.05966     0.00000    -0.00000     0.01307
  largest force 20.5 meV/Å
point 8
DAV:  13    -0.300782449304E+03   -0.35176E-07   -0.69290E-06  2336   0.352E-02
   1 F= -.30078245E+03 E0= -.30078245E+03  d E =-.407609E-47
  in kB      -6.44612   -56.93870    -6.46262     0.00000    -0.00000    -0.05953
  largest force 11.9 meV/Å
point 9
DAV:  11    -0.300782396978E+03    0.52513E-06   -0.27691E-06  1964   0.383E-02
   1 F= -.30078240E+03 E0= -.30078240E+03  d E =-.953954E-47
  in kB      -6.61922   -56.86212    -6.52225     0.00000    -0.00000     0.04044
  largest force 15.5 meV/Å
```

The last point's cell, positions and forces are:

```
  volume of cell :      380.86
      direct lattice vectors                 reciprocal lattice vectors
     1.965064708 -0.000000000 -4.443665187    -0.001897681  0.000000000 -0.225878644
    -6.322101543 -6.803770100  0.053114067    -0.079382549 -0.073488668 -0.035104320
    -6.322101543  6.803770100  0.053114067    -0.079382549  0.073488668 -0.035104320

 POSITION                                       TOTAL-FORCE (eV/Angst)
 -----------------------------------------------------------------------------------
     -4.28460     -1.71010     -2.34843        -0.000038      0.000292     -0.002894
    -10.14943      1.84556     -0.36405        -0.000435     -0.005465      0.001862
     -7.20352      1.47189     -1.16481         0.002010      0.000943     -0.002959
     -2.23965     -2.17726     -0.73789        -0.000654     -0.008808      0.005959
     -2.23965      2.17726     -0.73789        -0.000654      0.008808      0.005959
    -10.14943     -1.84556     -0.36405        -0.000435      0.005465      0.001862
     -5.92186     -4.48431     -1.93937         0.000470     -0.000833     -0.000044
     -9.06280      0.00000     -2.33316         0.001338     -0.000000     -0.001850
     -2.00551     -2.62892     -3.28040         0.001705      0.000035     -0.004333
     -4.16185      4.26054     -3.82194         0.001010     -0.000910     -0.001690
     -2.00551      2.62892     -3.28040         0.001705     -0.000035     -0.004333
     -4.16185     -4.26054     -3.82194         0.001010      0.000910     -0.001690
     -7.20352     -1.47189     -1.16481         0.002010     -0.000943     -0.002959
     -2.13435     -0.00000     -2.45721         0.002174      0.000000      0.000451
     -4.28460      1.71010     -2.34843        -0.000038     -0.000292     -0.002894
     -5.92186      4.48431     -1.93937         0.000470      0.000833     -0.000044
    -12.23799      0.00000     -0.43788        -0.002179     -0.000000      0.000119
     -6.62410      0.00000     -3.29390         0.002599     -0.000000     -0.001542
     -2.66990      1.65637     -2.19965        -0.007731     -0.002354      0.008015
     -5.43098      5.11746     -0.54140        -0.002360      0.000753      0.001678
     -2.66990     -1.65637     -2.19965        -0.007731      0.002354      0.008015
     -5.43098     -5.11746     -0.54140        -0.002360     -0.000753      0.001678
     -7.54178      0.00000     -1.91508         0.010789     -0.000000     -0.011168
     -6.19281      2.64644     -3.58936        -0.001337      0.001048      0.001402
     -6.19281     -2.64644     -3.58936        -0.001337     -0.001048      0.001402
 -----------------------------------------------------------------------------------
    total drift:                               -0.014399     -0.000003      0.005980
```

The levels, in eV, are:

```
on the mesh  k = 0.0000 0.5000 0.5000  highest filled 0.8758  lowest empty 3.4570
on the mesh  k = 0.5000 0.5000 0.5000  highest filled 0.8131  lowest empty 3.3235
```

The gap is 3.3235 − 0.8758 = 2.4477 eV.

Step 4:

```
point 1
DAV:  22    -0.300177682450E+03   -0.24255E-06   -0.82666E-06  2608   0.363E-02
   1 F= -.30017768E+03 E0= -.30017768E+03  d E =-.204898E-16
  in kB     -23.72878  -123.45017   -35.79276     0.00000    -0.00000     2.83097
  largest force 858.9 meV/Å
point 2
DAV:  19    -0.300348535680E+03   -0.10681E-05   -0.10531E-05  2480   0.378E-02
   1 F= -.30034854E+03 E0= -.30034854E+03  d E =-.627183E-17
  in kB      -6.10407   -80.83776    -8.81268    -0.00000    -0.00000    -0.37440
  largest force 99.6 meV/Å
point 3
DAV:  20    -0.300359907487E+03   -0.10131E-05   -0.10064E-05  2312   0.311E-02
   1 F= -.30035991E+03 E0= -.30035991E+03  d E =-.156664E-25
  in kB      -8.07800   -77.64053    -9.02708    -0.00000    -0.00000    -0.21846
  largest force 84.2 meV/Å
point 4
DAV:  16    -0.300361902849E+03   -0.96809E-06   -0.68812E-06  2416   0.329E-02
   1 F= -.30036190E+03 E0= -.30036190E+03  d E =-.338804E-25
  in kB      -5.59392   -75.23915    -5.12418    -0.00000    -0.00000    -0.11082
  largest force 72.9 meV/Å
point 5
DAV:  15    -0.300362625822E+03   -0.12106E-05   -0.11389E-05  2424   0.396E-02
   1 F= -.30036263E+03 E0= -.30036263E+03  d E =-.167343E-23
  in kB      -6.27919   -75.36971    -6.88172     0.00000    -0.00000     0.04753
  largest force 18.3 meV/Å
point 6
DAV:  14    -0.300362673478E+03   -0.91402E-06   -0.93669E-06  2648   0.408E-02
   1 F= -.30036267E+03 E0= -.30036267E+03  d E =-.187185E-23
  in kB      -6.80861   -75.04663    -6.92219     0.00000    -0.00000     0.01251
  largest force 16.4 meV/Å
point 7
DAV:  11    -0.300362614547E+03    0.44688E-06   -0.88289E-06  2564   0.440E-02
   1 F= -.30036261E+03 E0= -.30036261E+03  d E =-.131301E-23
  in kB      -6.69593   -74.91909    -6.56317     0.00000    -0.00000    -0.00158
  largest force 10.0 meV/Å
```

The last point's cell, positions and forces are:

```
  volume of cell :      380.63
      direct lattice vectors                 reciprocal lattice vectors
     2.018256886 -0.000000000 -4.312592763    -0.004217081  0.000000000 -0.233852628
    -6.350821147 -7.007883200  0.114524811    -0.079400059 -0.071348221 -0.037158555
    -6.350821147  7.007883200  0.114524811    -0.079400059  0.071348221 -0.037158555

 POSITION                                       TOTAL-FORCE (eV/Angst)
 -----------------------------------------------------------------------------------
     -4.29377     -1.76632     -2.22417         0.002059      0.000874     -0.000746
    -10.19707      1.89375     -0.22768        -0.002330     -0.001682     -0.000793
     -7.19037      1.49836     -1.04041        -0.002111     -0.000345      0.003491
     -2.18756     -2.27346     -0.71267        -0.003660     -0.000112      0.002636
     -2.18756      2.27346     -0.71267        -0.003660      0.000112      0.002636
    -10.19707     -1.89375     -0.22768        -0.002330      0.001682     -0.000793
     -5.98687     -4.59325     -1.78469         0.000469      0.000288     -0.002772
     -9.03722     -0.00000     -2.18445        -0.000166      0.000000      0.002314
     -2.03841     -2.60094     -3.27014         0.002701     -0.001176     -0.003209
     -4.11097      4.50647     -3.53811        -0.002874     -0.000340      0.007340
     -2.03841      2.60094     -3.27014         0.002701      0.001176     -0.003209
     -4.11097     -4.50647     -3.53811        -0.002874      0.000340      0.007340
     -7.19037     -1.49836     -1.04041        -0.002111      0.000345      0.003491
     -2.17951     -0.00000     -2.33260         0.001087     -0.000000     -0.000169
     -4.29377      1.76632     -2.22417         0.002059     -0.000874     -0.000746
     -5.98687      4.59325     -1.78469         0.000469     -0.000288     -0.002772
    -12.25320     -0.00000     -0.36416        -0.000456     -0.000000     -0.001804
     -6.60360     -0.00000     -3.13901         0.000651     -0.000000     -0.002457
     -2.67290      1.68117     -2.13246        -0.001488      0.002323      0.002002
     -5.45451      5.30372     -0.43503         0.000523     -0.001574      0.000880
     -2.67290     -1.68117     -2.13246        -0.001488     -0.002323      0.002002
     -5.45451     -5.30372     -0.43503         0.000523      0.001574      0.000880
     -7.51514     -0.00000     -1.76967         0.002936     -0.000000     -0.001874
     -6.18975      2.72870     -3.40015         0.004685      0.005659     -0.006834
     -6.18975     -2.72870     -3.40015         0.004685     -0.005659     -0.006834
 -----------------------------------------------------------------------------------
    total drift:                                0.007837      0.000013     -0.004650
```

The levels, in eV, are:

```
on the mesh  k = 0.0000 0.5000 0.5000  highest filled 0.9168  lowest empty 3.4857
on the mesh  k = 0.5000 0.5000 0.5000  highest filled 0.8872  lowest empty 3.3582
```

The gap is 3.3582 − 0.9168 = 2.4414 eV.

Step 5:

```
point 1
DAV:  77    -0.299634981124E+03    0.74230E-06   -0.70599E-06  2304   0.345E-02
   1 F= -.29963498E+03 E0= -.29963498E+03  d E =-.735734E-41
  in kB     -22.62296  -140.37244   -35.39526     0.00000    -0.00000     1.58249
  largest force 815.2 meV/Å
point 2
DAV:  21    -0.299806745824E+03    0.27154E-06   -0.89000E-06  2472   0.448E-02
   1 F= -.29980675E+03 E0= -.29980675E+03  d E =-.635234E-11
  in kB      -5.75230   -97.98437    -9.37058     0.00000    -0.00000    -0.61233
  largest force 100.1 meV/Å
point 3
DAV:  21    -0.299828536769E+03   -0.62571E-06   -0.67839E-06  2120   0.274E-02
   1 F= -.29982854E+03 E0= -.29982854E+03  d E =-.360517E-73
  in kB      -6.67760   -93.38652    -9.54043     0.00000    -0.00000    -0.07263
  largest force 103.8 meV/Å
point 4
DAV:  20    -0.299839925318E+03   -0.10127E-05   -0.87402E-06  2248   0.309E-02
   1 F= -.29983993E+03 E0= -.29983993E+03  d E =-.114921E-20
  in kB      -5.51779   -87.92003    -7.36671     0.00000    -0.00000     0.14714
  largest force 134.2 meV/Å
point 5
DAV:  19    -0.299845918934E+03   -0.99909E-06   -0.77287E-06  2268   0.297E-02
   1 F= -.29984592E+03 E0= -.29984592E+03  d E =-.294908E-22
  in kB      -6.59157   -85.12637    -8.83883     0.00000    -0.00000     0.58750
  largest force 163.9 meV/Å
point 6
DAV:  21    -0.299844763481E+03   -0.91859E-06   -0.87929E-06  2272   0.278E-02
   1 F= -.29984476E+03 E0= -.29984476E+03  d E =-.652502E-19
  in kB      -7.21081   -79.11230    -7.37603     0.00000    -0.00000    -0.14545
  largest force 153.2 meV/Å
point 7
DAV:  20    -0.299850048225E+03   -0.79556E-06   -0.72167E-06  2184   0.285E-02
   1 F= -.29985005E+03 E0= -.29985005E+03  d E =-.294467E-21
  in kB      -6.63050   -82.04338    -6.38151     0.00000    -0.00000    -0.20191
  largest force 76.2 meV/Å
point 8
DAV:  19    -0.299853671537E+03   -0.87950E-06   -0.75829E-06  2252   0.289E-02
   1 F= -.29985367E+03 E0= -.29985367E+03  d E =-.403119E-22
  in kB      -7.59825   -80.85692    -9.00938     0.00000    -0.00000    -0.03446
  largest force 83.4 meV/Å
point 9
DAV:  20    -0.299856880205E+03   -0.70998E-06   -0.11374E-05  2236   0.305E-02
   1 F= -.29985688E+03 E0= -.29985688E+03  d E =-.119678E-24
  in kB      -8.33211   -78.04693    -9.50806     0.00000    -0.00000    -0.28030
  largest force 217.9 meV/Å
point 10
DAV:  21    -0.299861033722E+03   -0.10060E-05   -0.78022E-06  2184   0.268E-02
   1 F= -.29986103E+03 E0= -.29986103E+03  d E =-.934823E-34
  in kB      -8.07435   -73.02827    -7.87518     0.00000    -0.00000     1.33121
  largest force 188.2 meV/Å
point 11
DAV:  16    -0.299866739096E+03   -0.48039E-06   -0.96283E-06  2568   0.385E-02
   1 F= -.29986674E+03 E0= -.29986674E+03  d E =-.208326E-32
  in kB      -5.98159   -72.14952    -5.81470     0.00000    -0.00000     1.01230
  largest force 96.8 meV/Å
point 12
DAV:  21    -0.299871403151E+03   -0.89753E-06   -0.79142E-06  2120   0.290E-02
   1 F= -.29987140E+03 E0= -.29987140E+03  d E =-.544338E-32
  in kB      -8.14791   -74.42746   -15.38670     0.00000    -0.00000     0.85042
  largest force 440.2 meV/Å
point 13
DAV:  19    -0.299884651199E+03    0.41568E-07   -0.45432E-06  2232   0.258E-02
   1 F= -.29988465E+03 E0= -.29988465E+03  d E =-.834247E-37
  in kB      -7.36830   -68.84550    -9.20510     0.00000    -0.00000    -0.50591
  largest force 252.5 meV/Å
point 14
DAV:  21    -0.299903899341E+03   -0.88228E-06   -0.89835E-06  2312   0.348E-02
   1 F= -.29990390E+03 E0= -.29990390E+03  d E =-.370871E-40
  in kB      -9.17877   -67.32801    -9.23029     0.00000    -0.00000     1.50891
  largest force 295.6 meV/Å
point 15
DAV:  20    -0.299923524189E+03   -0.88147E-06   -0.97308E-06  2408   0.304E-02
   1 F= -.29992352E+03 E0= -.29992352E+03  d E =-.535174E-41
  in kB     -10.33983   -65.75807   -11.31831     0.00000    -0.00000     2.36175
  largest force 388.5 meV/Å
point 16
DAV:  20    -0.299882419464E+03   -0.82465E-06   -0.10092E-05  2448   0.344E-02
   1 F= -.29988242E+03 E0= -.29988242E+03  d E =-.180959E-44
  in kB      -0.72963   -49.73275     9.12235     0.00000    -0.00000    -1.35854
  largest force 1104.4 meV/Å
point 17
DAV:  20    -0.299936396098E+03   -0.86091E-06   -0.73096E-06  2304   0.280E-02
   1 F= -.29993640E+03 E0= -.29993640E+03  d E =-.881173E-43
  in kB      -6.20144   -61.31327    -6.51121     0.00000    -0.00000     0.75084
  largest force 71.4 meV/Å
point 18
DAV:  17    -0.299945616896E+03   -0.10113E-05   -0.98747E-06  2564   0.330E-02
   1 F= -.29994562E+03 E0= -.29994562E+03  d E =-.129687E-44
  in kB      -6.75953   -59.38511    -7.17110     0.00000    -0.00000     1.03726
  largest force 163.4 meV/Å
```

The last point's cell, positions and forces are:

```
  volume of cell :      388.29
      direct lattice vectors                 reciprocal lattice vectors
     2.273735343 -0.000000000 -4.095494075    -0.011321381  0.000000000 -0.250456186
    -6.736457317 -7.218119700  0.304508363    -0.076133625 -0.069270118 -0.042267846
    -6.736457317  7.218119700  0.304508363    -0.076133625  0.069270118 -0.042267846

 POSITION                                       TOTAL-FORCE (eV/Angst)
 -----------------------------------------------------------------------------------
     -4.46874     -1.82175     -1.95190         0.051046     -0.000705      0.009773
    -10.87624      2.09818      0.20681         0.004546     -0.005599     -0.009469
     -7.49383      1.48671     -0.75096        -0.002331     -0.006336     -0.016156
     -2.25592     -2.76871     -0.77231         0.033835     -0.062229      0.051082
     -2.25592      2.76871     -0.77231         0.033835      0.062229      0.051082
    -10.87624     -2.09818      0.20681         0.004546      0.005599     -0.009469
     -6.32158     -4.60164     -1.53502        -0.003137      0.001858      0.004059
     -9.38933      0.00000     -1.82424         0.004175     -0.000000     -0.003551
     -2.17101     -1.76491     -3.16551        -0.034033      0.053451      0.096754
     -4.22939      5.06222     -3.12331        -0.006634      0.012470     -0.008056
     -2.17101      1.76491     -3.16551        -0.034033     -0.053451      0.096754
     -4.22939     -5.06222     -3.12331        -0.006634     -0.012470     -0.008056
     -7.49383     -1.48671     -0.75096        -0.002331      0.006336     -0.016156
     -2.54543      0.00000     -1.14312        -0.020687      0.000000      0.021139
     -4.46874      1.82175     -1.95190         0.051046      0.000705      0.009773
     -6.32158      4.60164     -1.53502        -0.003137     -0.001858      0.004059
    -12.66048      0.00000     -0.37350         0.009010     -0.000000     -0.012505
     -6.95459      0.00000     -2.85206        -0.014239      0.000000      0.004548
     -2.85968      1.62026     -1.75786        -0.051196     -0.052670     -0.145932
     -5.71322      5.50109     -0.32028        -0.010988     -0.008080      0.009392
     -2.85968     -1.62026     -1.75786        -0.051196      0.052670     -0.145932
     -5.71322     -5.50109     -0.32028        -0.010988      0.008080      0.009392
     -7.85568      0.00000     -1.46930         0.017088     -0.000000     -0.000898
     -6.44685      2.64242     -2.97525         0.021219     -0.003761      0.004186
     -6.44685     -2.64242     -2.97525         0.021219      0.003761      0.004186
 -----------------------------------------------------------------------------------
    total drift:                               -0.001637      0.000002      0.006291
```

The levels, in eV, are:

```
on the mesh  k = 0.5000 0.0000 0.0000  highest filled 0.7740  lowest empty 3.1789
```

The gap is 3.1789 − 0.7740 = 2.4049 eV.

The table follows the longest of each kind of bond that the unstrained crystal has, which are the contacts within 1.2 times an atom's nearest distance and under 1 Å longer than the sum of the covalent radii, or else under 1.1 times that sum, counting only a cation's distances to anions. Together, the steps are:

| strain (%) | stress (GPa) | energy (meV/atom) | volume (Å³/atom) | space group | gap on the mesh (eV) | longest Cr–O (Å) | longest La–O (Å) |
| --- | --- | --- | --- | --- | --- | --- | --- |
| 0.00 | -0.009 | 0.00 | 15.090 | Cm | 2.518 | 1.751 | 2.535 |
| 3.00 | 1.704 | 2.39 | 15.163 | Cm | 2.498 | 1.755 | 2.563 |
| 6.09 | 3.270 | 9.40 | 15.225 | Cm | 2.480 | 1.757 | 2.624 |
| 9.27 | 5.013 | 20.99 | 15.234 | Cm | 2.448 | 1.760 | 2.698 |
| 12.55 | 6.818 | 37.79 | 15.225 | Cm | 2.441 | 1.763 | 2.777 |
| 15.93 | 5.278 | 54.47 | 15.532 | Cm | 2.405 | 1.767 | 3.737 |

At step 5 the atoms were still moving when the relaxation stopped, with a force of 163 meV/Å, so that row is no relaxed state. In the relaxed steps the other five stresses stay within 0.019 GPa of the unstrained cell's. The first step's rise in stress over its strain is 57.1 GPa, where the elastic tensor, calculated separately, gives 55.6 for a very small one. The work of a step is the mean of stress times volume at its two ends, times its logarithmic strain, summed over the components. Up to step 4 that comes to 37.8 meV per atom, against a rise in energy of 37.8.

The stress was at its highest in the last relaxed step, and the next step did not settle, so that stress, 6.82 GPa at a strain of 12.6%, is only a lower bound on this path's strength.

### The shear on (−1 −1 0) along [0 0 −1]

In Cartesian axes the plane's normal is (-0.67, -0.69, -0.28), and the side that it faces slides along (0.38, 0.00, -0.92). Each step adds a strain of 4% to the last cell. Step 6, where the stress falls, started without a guess.

Step 1:

```
point 1
DAV:  26    -0.301131170295E+03   -0.64084E-06   -0.26753E-06  2568   0.424E-02
   1 F= -.30113117E+03 E0= -.30113117E+03  d E =-.594608E-31
  in kB      10.62907    -5.21443   -29.50613    13.60800   -26.19588   -13.52136
  largest force 2014.4 meV/Å
point 2
DAV:  19    -0.301254251114E+03   -0.39197E-06   -0.99096E-06  3344   0.567E-02
   1 F= -.30125425E+03 E0= -.30125425E+03  d E =-.208676E-20
  in kB      -1.07131    -6.58894   -10.15501     2.22763    -5.07659    -5.02652
  largest force 166.8 meV/Å
point 3
DAV:  20    -0.301235926188E+03   -0.62617E-06   -0.73260E-06  3000   0.368E-02
   1 F= -.30123593E+03 E0= -.30123593E+03  d E =-.647481E-11
  in kB      -5.50663    -6.37844    -8.08584    -0.29125    -3.69203    -3.22241
  largest force 461.3 meV/Å
point 4
DAV:  20    -0.301264969873E+03   -0.29593E-06   -0.62570E-06  2808   0.347E-02
   1 F= -.30126497E+03 E0= -.30126497E+03  d E =-.199564E-12
  in kB      -0.51923    -6.32957   -10.27788     2.64093    -5.94380    -4.84625
  largest force 50.1 meV/Å
point 5
DAV:  18    -0.301265674404E+03   -0.53484E-06   -0.79662E-06  3160   0.374E-02
   1 F= -.30126567E+03 E0= -.30126567E+03  d E =-.506003E-11
  in kB      -3.49569    -8.27576   -12.71209     1.96902    -5.56197    -4.74876
  largest force 85.4 meV/Å
point 6
DAV:  15    -0.301267483742E+03   -0.54471E-06   -0.11114E-05  3488   0.430E-02
   1 F= -.30126748E+03 E0= -.30126748E+03  d E =-.742977E-11
  in kB      -3.14134    -7.78656   -11.93038     1.99667    -5.28628    -4.18718
  largest force 39.2 meV/Å
point 7
DAV:  15    -0.301267275569E+03   -0.81290E-06   -0.77606E-06  3504   0.402E-02
   1 F= -.30126728E+03 E0= -.30126728E+03  d E =-.189588E-11
  in kB      -1.59817    -5.92871   -10.33297     2.44390    -5.56817    -4.38167
  largest force 33.3 meV/Å
point 8
DAV:  13    -0.301267521232E+03   -0.11928E-05   -0.82539E-06  3664   0.451E-02
   1 F= -.30126752E+03 E0= -.30126752E+03  d E =-.281226E-11
  in kB      -2.22900    -6.80601   -11.06552     2.20846    -5.50520    -4.48713
  largest force 23.2 meV/Å
point 9
DAV:  13    -0.301267467337E+03    0.11864E-06   -0.73133E-06  3192   0.423E-02
   1 F= -.30126747E+03 E0= -.30126747E+03  d E =-.405890E-11
  in kB      -2.27545    -6.74999   -11.30696     2.28908    -5.59643    -4.49407
  largest force 21.0 meV/Å
point 10
DAV:  12    -0.301267520480E+03   -0.17717E-06   -0.53671E-06  2944   0.380E-02
   1 F= -.30126752E+03 E0= -.30126752E+03  d E =-.623000E-11
  in kB      -2.66998    -7.26054   -11.67647     2.17125    -5.48219    -4.48529
  largest force 23.1 meV/Å
point 11
DAV:   9    -0.301267524252E+03   -0.31738E-06   -0.67012E-06  3328   0.540E-02
   1 F= -.30126752E+03 E0= -.30126752E+03  d E =-.528729E-11
  in kB      -2.33355    -6.88336   -11.14724     2.23737    -5.47290    -4.43066
  largest force 10.8 meV/Å
```

The last point's cell, positions and forces are:

```
  volume of cell :      377.46
      direct lattice vectors                 reciprocal lattice vectors
     1.954709464  0.003026161 -4.755027844     0.004997414  0.005290176 -0.208245994
    -6.266849492 -6.209995441 -0.308145240    -0.078186654 -0.080530827 -0.032192428
    -6.394303795  6.206485700  0.004218181    -0.078233305  0.080542830 -0.032109096

 POSITION                                       TOTAL-FORCE (eV/Angst)
 -----------------------------------------------------------------------------------
     -4.29168     -1.59200     -2.68662         0.000285     -0.001273      0.003779
    -10.13305      1.71012     -0.74774        -0.000478      0.001854     -0.002231
     -7.34578      1.42068     -1.53114         0.000078     -0.000282     -0.002000
     -2.37996     -1.91206     -0.87464        -0.000265     -0.000211     -0.001757
     -2.49476      1.86511     -0.66269         0.000249     -0.001059     -0.001010
    -10.05807     -1.74792     -0.87757        -0.000885      0.000815      0.001493
     -5.69507     -4.19295     -2.50526        -0.001485      0.002583     -0.001639
     -9.15948     -0.03583     -2.78683         0.003242      0.000706      0.001395
     -1.93737     -2.56882     -3.38159         0.000594      0.001224     -0.000405
     -4.16762      3.48676     -4.70458         0.001815      0.005751     -0.001393
     -2.05749      2.76632     -3.09283        -0.004498     -0.009792     -0.000441
     -4.14331     -3.68620     -4.71804        -0.001345     -0.000469      0.002577
     -7.27203     -1.37751     -1.47651         0.000623      0.003887     -0.002052
     -2.12544      0.07418     -2.73186        -0.004182      0.002172      0.002355
     -4.36687      1.61541     -2.52323         0.001976     -0.000770      0.001026
     -5.66851      4.24012     -2.42312        -0.000830     -0.000452     -0.001911
    -12.24671     -0.07206     -0.77978         0.002218     -0.001305     -0.002910
     -6.68160     -0.00109     -3.70262        -0.000269      0.000378      0.000101
     -2.77983      1.62165     -2.23140         0.002230      0.008637      0.003140
     -5.36348      4.55786     -0.87172         0.001896     -0.009159     -0.000849
     -2.70132     -1.54699     -2.41037         0.002239     -0.003052     -0.004661
     -5.31921     -4.63300     -1.00211        -0.000288     -0.001779      0.007720
     -7.65426     -0.00160     -2.31697        -0.002438      0.001126     -0.003165
     -6.23845      2.42330     -4.05946        -0.000756     -0.000295      0.006800
     -6.17634     -2.42291     -4.16319         0.000275      0.000764     -0.003961
 -----------------------------------------------------------------------------------
    total drift:                                0.009486      0.002144     -0.004769
```

The levels, in eV, are:

```
on the mesh  k = 0.0000 0.0000 0.0000  highest filled 0.8435  lowest empty 3.4390
on the mesh  k = 0.5000 0.5000 0.5000  highest filled 0.7965  lowest empty 3.3473
```

The gap is 3.3473 − 0.8435 = 2.5038 eV.

Step 2:

```
point 1
DAV:  41    -0.301014714740E+03   -0.55874E-06   -0.72640E-06  3144   0.496E-02
   1 F= -.30101471E+03 E0= -.30101471E+03  d E =-.318759E-23
  in kB      15.93892    -3.14638   -32.01357    16.51371   -30.52239   -17.27038
  largest force 1983.3 meV/Å
point 2
DAV:  19    -0.301142135605E+03    0.58636E-06   -0.85625E-06  3096   0.429E-02
   1 F= -.30114214E+03 E0= -.30114214E+03  d E =-.406916E-17
  in kB       2.65086    -7.67845   -14.95293     4.65242   -11.30462    -9.49805
  largest force 136.4 meV/Å
point 3
DAV:  18    -0.301142331582E+03   -0.61498E-06   -0.80590E-06  3172   0.368E-02
   1 F= -.30114233E+03 E0= -.30114233E+03  d E =-.351000E-13
  in kB       0.87729    -6.78590   -14.93985     4.33774   -10.82037    -8.24896
  largest force 141.2 meV/Å
point 4
DAV:  17    -0.301148891118E+03   -0.97482E-06   -0.79944E-06  3168   0.431E-02
   1 F= -.30114889E+03 E0= -.30114889E+03  d E =-.461566E-73
  in kB       1.51623    -8.09066   -15.56580     4.19099   -10.61179    -8.56707
  largest force 78.0 meV/Å
point 5
DAV:  17    -0.301148998032E+03   -0.39513E-06   -0.61015E-06  2968   0.377E-02
   1 F= -.30114900E+03 E0= -.30114900E+03  d E =-.573986E-74
  in kB       1.26392    -7.87773   -16.28440     4.46842   -10.39604    -8.59302
  largest force 78.2 meV/Å
point 6
DAV:  16    -0.301149931134E+03   -0.10790E-05   -0.11022E-05  3576   0.502E-02
   1 F= -.30114993E+03 E0= -.30114993E+03  d E =-.647352E-20
  in kB       2.05525    -6.63141   -15.12648     4.37416   -10.61328    -8.62971
  largest force 25.9 meV/Å
point 7
DAV:  14    -0.301150405981E+03    0.53698E-06   -0.70399E-06  3264   0.469E-02
   1 F= -.30115041E+03 E0= -.30115041E+03  d E =-.582426E-20
  in kB       1.97269    -6.28217   -14.99734     4.39434   -10.45874    -8.62012
  largest force 43.8 meV/Å
point 8
DAV:  13    -0.301150693548E+03   -0.10447E-05   -0.10011E-05  3736   0.441E-02
   1 F= -.30115069E+03 E0= -.30115069E+03  d E =-.656241E-19
  in kB       1.33322    -7.06455   -15.55605     4.33455   -10.42188    -8.36560
  largest force 33.5 meV/Å
point 9
DAV:  12    -0.301150623583E+03   -0.70146E-06   -0.10159E-05  3752   0.466E-02
   1 F= -.30115062E+03 E0= -.30115062E+03  d E =-.118521E-18
  in kB       1.70945    -6.80334   -15.03479     4.30837   -10.48067    -8.38085
  largest force 36.9 meV/Å
point 10
DAV:  12    -0.301150770552E+03    0.69152E-06   -0.52187E-06  3080   0.437E-02
   1 F= -.30115077E+03 E0= -.30115077E+03  d E =-.113958E-18
  in kB       1.73724    -6.67792   -14.94845     4.27395   -10.41982    -8.37922
  largest force 9.5 meV/Å
```

The last point's cell, positions and forces are:

```
  volume of cell :      377.12
      direct lattice vectors                 reciprocal lattice vectors
     1.969455470 -0.003230301 -4.775230283     0.009551132  0.010942729 -0.205482199
    -6.131219061 -6.188117402 -0.614530007    -0.078332028 -0.080785376 -0.032251948
    -6.393318366  6.186277567  0.032272033    -0.078350337  0.080844410 -0.032368837

 POSITION                                       TOTAL-FORCE (eV/Angst)
 -----------------------------------------------------------------------------------
     -4.19585     -1.56945     -2.89024        -0.001193     -0.000005     -0.002181
    -10.05005      1.68162     -0.90911        -0.000442     -0.000886      0.001177
     -7.29717      1.44994     -1.79034         0.000462      0.002795      0.000939
     -2.27781     -1.95717     -1.09456         0.001058     -0.000653      0.002599
     -2.52205      1.84799     -0.63999        -0.000487     -0.001690     -0.000115
     -9.89692     -1.76128     -1.17345        -0.001431     -0.000089     -0.002098
     -5.63460     -4.12157     -2.65369        -0.001890      0.002029     -0.000101
     -9.05383     -0.07728     -3.02649        -0.000990     -0.000904     -0.000687
     -1.82344     -2.43810     -3.64079         0.003150     -0.001455     -0.003228
     -4.09834      3.35749     -4.83285         0.001245     -0.001260     -0.000882
     -2.08045      2.85792     -3.03015        -0.000303     -0.000574      0.003601
     -4.05516     -3.80761     -4.85708         0.000273     -0.002740      0.001140
     -7.14716     -1.33749     -1.63686         0.000208      0.000708      0.000307
     -2.07227      0.15235     -2.79234         0.000678      0.000178     -0.000970
     -4.35375      1.61303     -2.54406        -0.000096      0.000374     -0.001645
     -5.57317      4.22300     -2.49062        -0.000658     -0.000003      0.001056
    -12.11949     -0.14628     -1.07461        -0.000903      0.001169      0.000113
     -6.56643     -0.00906     -3.90383         0.000029     -0.001161     -0.001040
     -2.77637      1.65535     -2.22228        -0.000343     -0.002546     -0.000348
     -5.32375      4.49722     -0.92044        -0.000794      0.003378      0.008817
     -2.60986     -1.50061     -2.60157        -0.005328      0.002101     -0.000023
     -5.23518     -4.65984     -1.19038         0.004384     -0.000894     -0.007026
     -7.55780     -0.00294     -2.52953         0.000677      0.000789     -0.001680
     -6.18373      2.41911     -4.18482         0.001936     -0.000929      0.002247
     -6.04164     -2.42738     -4.41142         0.000760      0.002265      0.000028
 -----------------------------------------------------------------------------------
    total drift:                                0.001671     -0.004877      0.006140
```

The levels, in eV, are:

```
on the mesh  k = 0.0000 0.0000 0.0000  highest filled 0.8815  lowest empty 3.4446
on the mesh  k = 0.5000 0.5000 0.5000  highest filled 0.8481  lowest empty 3.3604
```

The gap is 3.3604 − 0.8815 = 2.4789 eV.

Step 3:

```
point 1
DAV:  25    -0.300832766810E+03   -0.11014E-06   -0.68204E-06  3288   0.493E-02
   1 F= -.30083277E+03 E0= -.30083277E+03  d E =-.940885E-23
  in kB      20.13492    -1.96718   -34.28675    18.88905   -34.18919   -20.51010
  largest force 1942.6 meV/Å
point 2
DAV:  20    -0.300959742698E+03    0.58237E-07   -0.57543E-06  2944   0.378E-02
   1 F= -.30095974E+03 E0= -.30095974E+03  d E =-.579568E-17
  in kB       5.29020    -6.91626   -17.60144     6.30857   -14.86885   -12.94880
  largest force 146.1 meV/Å
point 3
DAV:  19    -0.300957464065E+03   -0.63017E-06   -0.91476E-06  3056   0.410E-02
   1 F= -.30095746E+03 E0= -.30095746E+03  d E =-.446327E-73
  in kB       4.19193    -8.68802   -18.83830     5.38432   -13.74231   -11.55115
  largest force 234.1 meV/Å
point 4
DAV:  19    -0.300966305660E+03   -0.33792E-06   -0.51367E-06  2776   0.370E-02
   1 F= -.30096631E+03 E0= -.30096631E+03  d E =-.120293E-73
  in kB       5.32856    -6.84490   -18.34581     5.99134   -14.79956   -11.94147
  largest force 55.7 meV/Å
point 5
DAV:  15    -0.300967926294E+03   -0.65421E-06   -0.12259E-05  3960   0.482E-02
   1 F= -.30096793E+03 E0= -.30096793E+03  d E =-.267320E-72
  in kB       4.82971    -7.81158   -18.81377     5.83822   -14.47114   -11.98171
  largest force 50.3 meV/Å
point 6
DAV:  16    -0.300968798229E+03   -0.10886E-05   -0.11143E-05  3904   0.452E-02
   1 F= -.30096880E+03 E0= -.30096880E+03  d E =-.513022E-20
  in kB       3.85763    -8.13619   -19.42175     5.96758   -13.91517   -11.21379
  largest force 84.0 meV/Å
point 7
DAV:  14    -0.300969160089E+03   -0.22312E-07   -0.10112E-05  3256   0.441E-02
   1 F= -.30096916E+03 E0= -.30096916E+03  d E =-.761516E-19
  in kB       4.34192    -7.18154   -18.14242     5.53793   -13.91175   -11.22350
  largest force 37.9 meV/Å
point 8
DAV:  13    -0.300968990526E+03   -0.11229E-05   -0.10897E-05  3792   0.491E-02
   1 F= -.30096899E+03 E0= -.30096899E+03  d E =-.235904E-16
  in kB       4.92864    -6.13292   -17.29628     5.87898   -13.99732   -11.37735
  largest force 33.4 meV/Å
point 9
DAV:  14    -0.300969429860E+03    0.39618E-06   -0.41864E-06  2928   0.419E-02
   1 F= -.30096943E+03 E0= -.30096943E+03  d E =-.256271E-13
  in kB       4.68281    -6.74413   -17.87488     5.73472   -13.97601   -11.24009
  largest force 14.3 meV/Å
```

The last point's cell, positions and forces are:

```
  volume of cell :      377.82
      direct lattice vectors                 reciprocal lattice vectors
     2.009216840 -0.020811613 -4.827860660     0.013228136  0.016999911 -0.201699194
    -5.991306758 -6.129447494 -0.909541955    -0.078614495 -0.081501379 -0.032365763
    -6.418690684  6.152573449  0.097600242    -0.078274258  0.081396082 -0.032926373

 POSITION                                       TOTAL-FORCE (eV/Angst)
 -----------------------------------------------------------------------------------
     -4.08709     -1.53780     -3.10660        -0.000455     -0.000669      0.001738
     -9.98653      1.65780     -1.01044         0.002220      0.001163     -0.002115
     -7.26181      1.48742     -2.07916         0.000731      0.002136     -0.003958
     -2.17443     -2.00140     -1.32254         0.002875      0.001721     -0.002530
     -2.55126      1.82955     -0.61335         0.003904      0.001809      0.000794
     -9.75783     -1.74583     -1.41141        -0.001291     -0.001438     -0.001354
     -5.53687     -4.03641     -2.80831        -0.001526      0.000800      0.001355
     -8.95277     -0.13297     -3.27162        -0.006121     -0.005362     -0.001916
     -1.68721     -2.27246     -3.89765        -0.001660     -0.000012      0.000695
     -6.03587      3.22458     -0.13093        -0.002899      0.003965      0.007694
     -2.09185      2.94234     -2.95870         0.003692      0.001182     -0.002546
     -3.94672     -3.90917     -5.05338        -0.000237      0.000653      0.003402
     -7.03319     -1.27320     -1.76802         0.004327     -0.000501      0.004954
     -2.01457      0.23328     -2.83507         0.002413     -0.001846     -0.002104
     -4.33456      1.61326     -2.56331         0.000197      0.000854      0.000385
     -5.49467      4.20031     -2.51167        -0.005592     -0.002579      0.005219
     -6.02444      5.93335     -0.41758        -0.000191     -0.000935      0.000309
     -6.44748     -0.01969     -4.09390         0.000996      0.001537     -0.002432
     -2.76945      1.68936     -2.20788         0.005594     -0.004710     -0.010440
     -5.30718      4.42571     -0.92419        -0.005820     -0.002785      0.012716
     -2.50883     -1.44178     -2.79261        -0.001083     -0.003001      0.006645
     -5.14129     -4.66101     -1.37892         0.001355      0.005095     -0.003541
     -7.47018     -0.00653     -2.74353         0.002059      0.005293     -0.011138
     -6.14247      2.43153     -4.27036        -0.002792     -0.003191      0.003222
     -5.88390     -2.42793     -4.67089        -0.000695      0.000822     -0.005053
 -----------------------------------------------------------------------------------
    total drift:                               -0.005781      0.002858      0.007922
```

The levels, in eV, are:

```
on the mesh  k = 0.0000 0.0000 0.0000  highest filled 0.9235  lowest empty 3.4292
on the mesh  k = 0.5000 0.5000 0.5000  highest filled 0.8961  lowest empty 3.3502
```

The gap is 3.3502 − 0.9235 = 2.4267 eV.

Step 4:

```
point 1
DAV:  38    -0.300606241430E+03    0.17123E-06   -0.36777E-06  2912   0.431E-02
   1 F= -.30060624E+03 E0= -.30060624E+03  d E =-.152346E-12
  in kB      22.38979    -0.90231   -35.38325    20.23007   -36.27831   -22.90291
  largest force 1868.4 meV/Å
point 2
DAV:  20    -0.300725432351E+03   -0.43273E-06   -0.82437E-06  3100   0.389E-02
   1 F= -.30072543E+03 E0= -.30072543E+03  d E =-.132800E-40
  in kB       7.53288    -6.77530   -19.61960     7.32156   -17.44166   -15.06470
  largest force 145.3 meV/Å
point 3
DAV:  20    -0.300710383695E+03   -0.59064E-06   -0.92587E-06  3064   0.413E-02
   1 F= -.30071038E+03 E0= -.30071038E+03  d E =-.438055E-39
  in kB       5.16917   -10.87495   -20.86175     5.56725   -15.76195   -14.69048
  largest force 372.9 meV/Å
point 4
DAV:  19    -0.300732015304E+03   -0.90790E-06   -0.84597E-06  3048   0.378E-02
   1 F= -.30073202E+03 E0= -.30073202E+03  d E =-.191442E-47
  in kB       8.08628    -6.77104   -20.44778     7.26866   -18.01636   -14.40468
  largest force 42.8 meV/Å
point 5
DAV:  17    -0.300735621483E+03   -0.39390E-06   -0.72062E-06  3080   0.396E-02
   1 F= -.30073562E+03 E0= -.30073562E+03  d E =-.753304E-44
  in kB       7.50121    -8.12725   -21.10174     6.98313   -17.47509   -14.66088
  largest force 50.5 meV/Å
point 6
DAV:  16    -0.300736917566E+03   -0.46721E-06   -0.89061E-06  3672   0.392E-02
   1 F= -.30073692E+03 E0= -.30073692E+03  d E =-.129529E-41
  in kB       6.40527    -7.93639   -21.48196     6.93420   -16.74513   -13.82674
  largest force 72.2 meV/Å
point 7
DAV:  15    -0.300737674508E+03   -0.79516E-06   -0.64854E-06  3048   0.417E-02
   1 F= -.30073767E+03 E0= -.30073767E+03  d E =-.159785E-42
  in kB       6.78385    -6.94891   -20.11226     6.70081   -16.83739   -13.35620
  largest force 45.3 meV/Å
point 8
DAV:  14    -0.300737909600E+03   -0.11993E-06   -0.75387E-06  3216   0.438E-02
   1 F= -.30073791E+03 E0= -.30073791E+03  d E =-.349075E-43
  in kB       7.15178    -6.35260   -19.44573     6.87583   -16.66959   -13.55388
  largest force 28.6 meV/Å
point 9
DAV:  13    -0.300738135278E+03   -0.38848E-06   -0.65382E-06  2992   0.419E-02
   1 F= -.30073814E+03 E0= -.30073814E+03  d E =-.129721E-41
  in kB       6.88569    -6.90192   -20.23788     6.87263   -16.67693   -13.55239
  largest force 15.2 meV/Å
```

The last point's cell, positions and forces are:

```
  volume of cell :      380.21
      direct lattice vectors                 reciprocal lattice vectors
     2.075262456 -0.048243238 -4.919406062     0.015998780  0.023370908 -0.196756643
    -5.840662313 -6.044224084 -1.192856696    -0.079098824 -0.082586832 -0.032558110
    -6.467474397  6.115284683  0.200491612    -0.078053469  0.082081897 -0.033731985

 POSITION                                       TOTAL-FORCE (eV/Angst)
 -----------------------------------------------------------------------------------
     -3.95129     -1.50193     -3.34340        -0.000358      0.000227      0.000451
     -9.94233      1.63823     -1.04952        -0.001377      0.000969     -0.001663
     -7.24502      1.50199     -2.34684        -0.001239     -0.009372     -0.002748
     -2.07448     -2.05006     -1.54845        -0.002276      0.004011     -0.014498
     -2.58484      1.83422     -0.59369        -0.005170      0.002101     -0.002496
     -9.64073     -1.67226     -1.59205        -0.000536      0.002041     -0.001016
     -5.38687     -3.94930     -2.98911         0.002477     -0.002267      0.008340
     -8.82543     -0.21372     -3.54236         0.002356     -0.001600      0.002447
     -1.51099     -2.08031     -4.13087        -0.004269      0.005034      0.009534
     -6.02381      3.09798     -0.16253        -0.002218     -0.004721      0.000732
     -2.08310      3.00051     -2.90731        -0.002728      0.002900     -0.000988
     -3.81971     -3.97491     -5.33219        -0.001480     -0.002104     -0.001284
     -6.92185     -1.21959     -1.89962        -0.002426      0.005080     -0.003989
     -1.94967      0.30466     -2.84704        -0.002764     -0.010439     -0.003428
     -4.31050      1.62270     -2.59142        -0.004173     -0.000531      0.002506
     -5.44323      4.18617     -2.48360         0.002518     -0.001230      0.003835
     -6.10401      5.82847     -0.34223        -0.000314      0.005197      0.001269
     -6.29570     -0.01791     -4.26174        -0.000399      0.000735      0.003330
     -2.75926      1.72118     -2.19630         0.014774      0.000903      0.001883
     -5.32113      4.36413     -0.88362        -0.000183      0.004568     -0.000812
     -2.38871     -1.37870     -2.97548         0.009338      0.000189      0.007422
     -5.03759     -4.63953     -1.57709        -0.001209      0.000792     -0.006814
     -7.37158     -0.02299     -2.95735        -0.000154     -0.000050     -0.002291
     -6.09680      2.47121     -4.33239         0.008235     -0.006090     -0.004973
     -5.70403     -2.41487     -4.94491        -0.006424      0.003657      0.005250
 -----------------------------------------------------------------------------------
    total drift:                                0.017634     -0.008955      0.013087
```

The levels, in eV, are:

```
on the mesh  k = 0.0000 0.0000 0.0000  highest filled 0.9208  lowest empty 3.3819
on the mesh  k = 0.5000 0.5000 0.5000  highest filled 0.8955  lowest empty 3.3103
```

The gap is 3.3103 − 0.9208 = 2.3895 eV.

Step 5:

```
point 1
DAV:  23    -0.300340603520E+03   -0.86927E-06   -0.83994E-06  3512   0.417E-02
   1 F= -.30034060E+03 E0= -.30034060E+03  d E =-.294088E-50
  in kB      22.97452    -0.51065   -35.90472    20.72269   -37.64349   -25.07133
  largest force 1769.2 meV/Å
point 2
DAV:  20    -0.300451267544E+03   -0.41869E-07   -0.60336E-06  3024   0.358E-02
   1 F= -.30045127E+03 E0= -.30045127E+03  d E =-.603635E-20
  in kB       8.86515    -6.82472   -23.46297     7.77202   -19.52443   -15.80231
  largest force 121.4 meV/Å
point 3
DAV:  19    -0.300449213639E+03   -0.88830E-06   -0.11649E-05  3192   0.512E-02
   1 F= -.30044921E+03 E0= -.30044921E+03  d E =-.325802E-19
  in kB       9.01256    -7.08932   -21.76635     7.55151   -18.71617   -16.91834
  largest force 361.9 meV/Å
point 4
DAV:  19    -0.300460211752E+03   -0.19582E-06   -0.84946E-06  3112   0.426E-02
   1 F= -.30046021E+03 E0= -.30046021E+03  d E =-.348906E-11
  in kB      10.34702    -7.29534   -22.00613     7.92786   -20.51659   -17.03743
  largest force 64.6 meV/Å
point 5
DAV:  18    -0.300461733112E+03   -0.32801E-06   -0.53633E-06  2896   0.337E-02
   1 F= -.30046173E+03 E0= -.30046173E+03  d E =-.893666E-40
  in kB       8.75560    -7.24291   -23.73238     8.22065   -19.72722   -16.20900
  largest force 86.4 meV/Å
point 6
DAV:  16    -0.300463959174E+03   -0.50229E-06   -0.65216E-06  3080   0.358E-02
   1 F= -.30046396E+03 E0= -.30046396E+03  d E =-.326897E-28
  in kB       8.28523    -7.80825   -23.39089     7.85092   -19.24416   -15.90583
  largest force 54.2 meV/Å
point 7
DAV:  15    -0.300464015498E+03   -0.10154E-05   -0.95005E-06  3336   0.422E-02
   1 F= -.30046402E+03 E0= -.30046402E+03  d E =-.102693E-28
  in kB       9.51439    -6.67305   -21.72999     7.84734   -19.18035   -15.18713
  largest force 62.5 meV/Å
point 8
DAV:  15    -0.300465020708E+03   -0.85138E-06   -0.10781E-05  3248   0.453E-02
   1 F= -.30046502E+03 E0= -.30046502E+03  d E =-.178553E-27
  in kB       9.06173    -7.28828   -21.92331     7.81103   -19.05791   -15.30516
  largest force 43.4 meV/Å
point 9
DAV:  14    -0.300465237577E+03    0.59879E-06   -0.11579E-05  3576   0.502E-02
   1 F= -.30046524E+03 E0= -.30046524E+03  d E =-.576985E-27
  in kB       8.24525    -6.95330   -22.41982     7.84565   -19.16064   -15.42630
  largest force 51.7 meV/Å
point 10
DAV:  13    -0.300465283762E+03    0.64683E-08   -0.10220E-05  3488   0.462E-02
   1 F= -.30046528E+03 E0= -.30046528E+03  d E =-.101446E-27
  in kB       9.01140    -6.73722   -21.94318     7.92804   -19.16261   -15.33772
  largest force 28.0 meV/Å
point 11
DAV:  12    -0.300465439462E+03   -0.30402E-06   -0.37549E-06  3000   0.396E-02
   1 F= -.30046544E+03 E0= -.30046544E+03  d E =-.114780E-27
  in kB       8.84033    -6.26360   -21.97356     7.95569   -19.15992   -15.43413
  largest force 45.3 meV/Å
point 12
DAV:  11    -0.300465436238E+03    0.91609E-06   -0.64172E-06  3384   0.559E-02
   1 F= -.30046544E+03 E0= -.30046544E+03  d E =-.508369E-28
  in kB       8.86741    -6.69888   -21.95634     7.86616   -19.13430   -15.47134
  largest force 15.7 meV/Å
```

The last point's cell, positions and forces are:

```
  volume of cell :      380.91
      direct lattice vectors                 reciprocal lattice vectors
     2.129605790 -0.080630546 -4.970115304     0.019247658  0.029694608 -0.193437035
    -5.679739390 -5.977827966 -1.482812917    -0.079669214 -0.083456516 -0.032782917
    -6.519998320  6.110491139  0.289261785    -0.077685557  0.082400185 -0.034623660

 POSITION                                       TOTAL-FORCE (eV/Angst)
 -----------------------------------------------------------------------------------
     -3.81699     -1.48519     -3.54696         0.000879      0.000429     -0.003511
     -9.90964      1.66228     -1.10143        -0.002605      0.000368     -0.000724
     -7.25899      1.47072     -2.57924         0.001023     -0.009839     -0.006072
     -1.97232     -2.10290     -1.74153         0.002936     -0.002101      0.002411
     -2.63179      1.86826     -0.57084        -0.001803     -0.000417      0.001044
     -9.51526     -1.54142     -1.78144         0.002834      0.002488      0.002391
     -5.23779     -3.89404     -3.18147        -0.001439     -0.002291      0.008197
     -8.65443     -0.32528     -3.88034         0.013667      0.003608      0.005340
     -1.33346     -1.89437     -4.30058         0.003898      0.001554     -0.002931
     -5.99957      3.02965     -0.17683        -0.001584     -0.007746      0.004914
     -2.07317      3.01838     -2.87852        -0.002755      0.000639     -0.001590
     -3.71263     -4.03426     -5.59243         0.004360     -0.002945     -0.001447
     -6.79299     -1.22744     -2.11160        -0.000129      0.001272     -0.008230
     -1.91592      0.34676     -2.81935         0.001097      0.002004     -0.001624
     -4.30802      1.64641     -2.60266        -0.001228     -0.000178     -0.000485
     -5.41309      4.22288     -2.43661        -0.000041     -0.001163     -0.005305
     -6.19515      5.76873     -0.25532        -0.002544      0.008244      0.004194
     -6.10971      0.02406     -4.43058        -0.004064      0.000419      0.002289
     -2.76614      1.74467     -2.17534         0.003629     -0.003672     -0.000583
     -5.33911      4.35817     -0.82953        -0.001113      0.011300     -0.000018
     -2.27482     -1.32765     -3.11748        -0.001923     -0.001443      0.001479
     -4.93507     -4.62345     -1.77833        -0.008179      0.007079      0.011358
     -7.25681     -0.05752     -3.19897        -0.000304     -0.005956     -0.009380
     -6.04847      2.55046     -4.36035         0.000317      0.002794     -0.003238
     -5.52315     -2.38939     -5.19535        -0.004931     -0.004446      0.001521
 -----------------------------------------------------------------------------------
    total drift:                               -0.005261     -0.001177      0.003640
```

The levels, in eV, are:

```
on the mesh  k = 0.0000 0.0000 0.0000  highest filled 0.9491  lowest empty 3.3834
on the mesh  k = 0.5000 0.5000 0.5000  highest filled 0.9325  lowest empty 3.3207
```

The gap is 3.3207 − 0.9491 = 2.3716 eV.

Step 6:

```
point 1
DAV:  43    -0.300037322201E+03    0.72741E-05   -0.10600E-05  2456   0.815E-02
   1 F= -.30003732E+03 E0= -.30003732E+03  d E =-.362782E-22
  in kB      26.44945     2.14256   -33.65420    20.93859   -39.30559   -27.64190
  largest force 1709.3 meV/Å
point 2
DAV:  20    -0.300153813999E+03   -0.68454E-06   -0.10789E-05  3328   0.392E-02
   1 F= -.30015381E+03 E0= -.30015381E+03  d E =-.357693E-44
  in kB       5.76688    -9.85309   -28.09798     7.90085   -21.38051   -16.59918
  largest force 190.5 meV/Å
point 3
DAV:  20    -0.300148763312E+03   -0.68494E-06   -0.80633E-06  3044   0.374E-02
   1 F= -.30014876E+03 E0= -.30014876E+03  d E =-.477009E-18
  in kB       6.94905   -10.95144   -23.28601     6.61703   -17.57946   -16.53983
  largest force 385.5 meV/Å
point 4
DAV:  20    -0.300167079960E+03   -0.25265E-06   -0.55635E-06  2832   0.336E-02
   1 F= -.30016708E+03 E0= -.30016708E+03  d E =-.144138E-16
  in kB      11.24714    -6.50779   -23.50951     8.26835   -21.30081   -17.42468
  largest force 55.9 meV/Å
point 5
DAV:  18    -0.300173276887E+03   -0.55858E-06   -0.59391E-06  3152   0.334E-02
   1 F= -.30017328E+03 E0= -.30017328E+03  d E =-.696046E-14
  in kB       9.64052    -7.75841   -24.09609     7.99075   -20.52913   -16.47714
  largest force 69.6 meV/Å
point 6
DAV:  18    -0.300175715551E+03   -0.72953E-06   -0.73906E-06  3320   0.370E-02
   1 F= -.30017572E+03 E0= -.30017572E+03  d E =-.113656E-11
  in kB       8.05080    -8.19995   -23.65285     7.87360   -19.37966   -15.40359
  largest force 77.9 meV/Å
point 7
DAV:  16    -0.300177699956E+03   -0.70984E-06   -0.82904E-06  3276   0.392E-02
   1 F= -.30017770E+03 E0= -.30017770E+03  d E =-.305637E-12
  in kB       8.44596    -8.01104   -22.85487     8.10255   -19.23597   -15.10296
  largest force 94.6 meV/Å
point 8
DAV:  16    -0.300177867082E+03   -0.55389E-06   -0.88203E-06  3584   0.418E-02
   1 F= -.30017787E+03 E0= -.30017787E+03  d E =-.725652E-12
  in kB       8.65034    -6.41965   -21.11652     7.73684   -19.52904   -15.52621
  largest force 109.3 meV/Å
point 9
DAV:  15    -0.300179140739E+03    0.10977E-05   -0.51530E-06  3080   0.443E-02
   1 F= -.30017914E+03 E0= -.30017914E+03  d E =-.200486E-12
  in kB       8.74148    -6.73606   -22.12616     7.97801   -18.92149   -15.11776
  largest force 35.3 meV/Å
point 10
DAV:  15    -0.300178592701E+03    0.86995E-07   -0.96596E-06  3448   0.447E-02
   1 F= -.30017859E+03 E0= -.30017859E+03  d E =-.207668E-12
  in kB       8.76317    -6.83659   -21.69981     7.77880   -19.19740   -15.30171
  largest force 45.2 meV/Å
point 11
DAV:  15    -0.300179301574E+03   -0.38821E-06   -0.62947E-06  3232   0.397E-02
   1 F= -.30017930E+03 E0= -.30017930E+03  d E =-.268885E-12
  in kB       8.51926    -6.90513   -21.91295     7.87691   -19.05880   -15.26602
  largest force 16.9 meV/Å
```

The last point's cell, positions and forces are:

```
  volume of cell :      378.40
      direct lattice vectors                 reciprocal lattice vectors
     2.152630886 -0.121628264 -4.924742985     0.023727427  0.035867083 -0.193570723
    -5.509678346 -5.962061809 -1.780084584    -0.080299990 -0.083657400 -0.033033426
    -6.575923448  6.178263423  0.338721398    -0.077022869  0.081833976 -0.035688184

 POSITION                                       TOTAL-FORCE (eV/Angst)
 -----------------------------------------------------------------------------------
     -3.67808     -1.52555     -3.70237         0.000946      0.000557     -0.002273
     -9.91441      1.76965     -1.17827        -0.000580      0.000016      0.001765
     -7.32428      1.41123     -2.81633         0.002281     -0.004552     -0.003290
     -1.82039     -2.22013     -1.93079         0.000706      0.004986     -0.007142
     -2.72144      1.95068     -0.51739         0.000377     -0.001132     -0.004289
     -9.36559     -1.34710     -2.00728         0.001504      0.000211      0.000414
     -5.14358     -3.86979     -3.34718        -0.001554     -0.000067      0.001334
     -8.41466     -0.49089     -4.27931         0.013151      0.006442      0.007036
     -1.15435     -1.66668     -4.42176        -0.000489      0.002945      0.002762
     -5.96503      3.08021     -0.17342         0.001429     -0.002353      0.001261
     -2.07874      2.96778     -2.86185         0.003311     -0.002085     -0.001443
     -3.67231     -4.15195     -5.74001         0.003136     -0.002169     -0.001713
     -6.62366     -1.26873     -2.39035         0.001141      0.000281     -0.002636
     -1.95556      0.32796     -2.67953        -0.001002      0.000210      0.001751
     -4.35608      1.68529     -2.57184         0.000184     -0.000057     -0.002420
     -5.39304      4.34728     -2.38987         0.000692     -0.001305     -0.002294
     -6.28892      5.80011     -0.19063        -0.000376      0.000888      0.000289
     -5.89837      0.12064     -4.59023        -0.003370      0.000380      0.002114
     -2.81904      1.75217     -2.11590        -0.010232     -0.001395      0.013313
     -5.34873      4.45351     -0.77724        -0.005093      0.007157      0.008850
     -2.16423     -1.30460     -3.20839         0.011014     -0.007370     -0.005015
     -4.85723     -4.63600     -1.96213        -0.004709      0.003673     -0.002920
     -7.12093     -0.09467     -3.46883        -0.002518     -0.009908     -0.011307
     -6.02910      2.69618     -4.30468        -0.007034      0.003648      0.003218
     -5.35817     -2.36667     -5.39274        -0.002916      0.000997      0.002637
 -----------------------------------------------------------------------------------
    total drift:                               -0.002174      0.007493      0.005373
```

The levels, in eV, are:

```
on the mesh  k = 0.0000 0.5000 0.5000  highest filled 1.0741  lowest empty 3.5095
on the mesh  k = 0.5000 0.0000 0.5000  highest filled 1.0196  lowest empty 3.3692
```

The gap is 3.3692 − 1.0741 = 2.2951 eV.

Step 7:

```
point 1
DAV:  53    -0.299753764004E+03   -0.23525E-06   -0.96510E-06  3432   0.355E-02
   1 F= -.29975376E+03 E0= -.29975376E+03  d E =-.187974E-34
  in kB      23.39894    -1.00303   -35.50630    20.43473   -39.18867   -29.26836
  largest force 1804.0 meV/Å
point 2
DAV:  21    -0.299898440511E+03   -0.47584E-06   -0.79361E-06  3240   0.380E-02
   1 F= -.29989844E+03 E0= -.29989844E+03  d E =-.157652E-18
  in kB       5.95020    -8.95071   -25.17850     6.96862   -19.10979   -14.60553
  largest force 233.9 meV/Å
point 3
DAV:  20    -0.299906643496E+03   -0.23163E-06   -0.69901E-06  2920   0.343E-02
   1 F= -.29990664E+03 E0= -.29990664E+03  d E =-.418180E-13
  in kB       6.87038    -9.09350   -24.49270     7.22794   -17.52998   -14.31747
  largest force 223.9 meV/Å
point 4
DAV:  19    -0.299913230837E+03   -0.74253E-06   -0.11425E-05  3080   0.420E-02
   1 F= -.29991323E+03 E0= -.29991323E+03  d E =-.284356E-13
  in kB       5.86966    -8.87487   -22.45156     7.04751   -17.56490   -13.76071
  largest force 181.0 meV/Å
point 5
DAV:  18    -0.299915809964E+03   -0.33794E-06   -0.81036E-06  2952   0.368E-02
   1 F= -.29991581E+03 E0= -.29991581E+03  d E =-.412156E-14
  in kB       7.54620    -7.35461   -19.54197     7.07017   -17.31453   -13.41742
  largest force 52.9 meV/Å
point 6
DAV:  17    -0.299917149408E+03   -0.54319E-06   -0.67118E-06  3056   0.394E-02
   1 F= -.29991715E+03 E0= -.29991715E+03  d E =-.543592E-14
  in kB       6.44151    -7.35709   -21.51623     7.17324   -16.73401   -13.25228
  largest force 169.0 meV/Å
point 7
DAV:  16    -0.299917389985E+03   -0.20211E-06   -0.79627E-06  3400   0.389E-02
   1 F= -.29991739E+03 E0= -.29991739E+03  d E =-.466811E-13
  in kB       6.99260    -6.37739   -20.22097     7.01052   -17.17691   -14.31518
  largest force 64.3 meV/Å
point 8
DAV:  16    -0.299917615044E+03   -0.81111E-06   -0.64198E-06  3000   0.389E-02
   1 F= -.29991762E+03 E0= -.29991762E+03  d E =-.813104E-13
  in kB       6.09625    -7.96831   -20.94118     6.83453   -17.24982   -13.53217
  largest force 51.1 meV/Å
point 9
DAV:  16    -0.299917517864E+03   -0.89151E-06   -0.74548E-06  2976   0.384E-02
   1 F= -.29991752E+03 E0= -.29991752E+03  d E =-.147191E-12
  in kB       6.95427    -7.20419   -20.39708     7.03032   -16.77787   -13.03202
  largest force 58.3 meV/Å
point 10
DAV:  14    -0.299918237679E+03   -0.11739E-06   -0.85935E-06  3248   0.414E-02
   1 F= -.29991824E+03 E0= -.29991824E+03  d E =-.431178E-12
  in kB       6.75491    -6.62303   -20.29780     6.99300   -17.00345   -13.51709
  largest force 32.9 meV/Å
point 11
DAV:  14    -0.299917955599E+03   -0.21531E-06   -0.91714E-06  3160   0.428E-02
   1 F= -.29991796E+03 E0= -.29991796E+03  d E =-.313145E-11
  in kB       6.83874    -7.05114   -20.85366     6.99103   -17.03021   -14.04022
  largest force 66.2 meV/Å
point 12
DAV:  14    -0.299918353688E+03   -0.79954E-06   -0.71090E-06  2976   0.363E-02
   1 F= -.29991835E+03 E0= -.29991835E+03  d E =-.723954E-12
  in kB       6.90732    -6.75646   -20.29686     6.99436   -17.09038   -13.68548
  largest force 18.2 meV/Å
```

The last point's cell, positions and forces are:

```
  volume of cell :      372.37
      direct lattice vectors                 reciprocal lattice vectors
     2.142113006 -0.153676070 -4.818835460     0.029486848  0.042117120 -0.195754398
    -5.391545255 -5.965607416 -2.095656023    -0.080158849 -0.083601341 -0.032966842
    -6.610929781  6.204951713  0.339196542    -0.076336581  0.081828133 -0.036543395

 POSITION                                       TOTAL-FORCE (eV/Angst)
 -----------------------------------------------------------------------------------
     -3.56249     -1.65249     -3.84727        -0.001432      0.002159     -0.000513
     -9.96393      1.84428     -1.39639         0.000199     -0.002905     -0.000330
     -7.37224      1.35433     -3.06255        -0.006753      0.007181      0.004033
     -1.65464     -2.34826     -2.11675         0.001350     -0.002081      0.000610
     -2.81454      1.98512     -0.46107        -0.000211      0.001262      0.001688
     -9.22942     -1.24980     -2.30906        -0.000189      0.003422      0.002790
     -5.18464     -3.88855     -3.54779        -0.000319      0.002127      0.001464
     -8.17355     -0.62554     -4.63854        -0.008259     -0.011782     -0.011115
     -1.02868     -1.44067     -4.49219         0.008658      0.000835     -0.010661
     -3.78138      2.95694     -5.03864         0.001885      0.003316      0.001960
     -2.11638      2.85621     -2.84179        -0.003071      0.001762     -0.001775
     -3.70512     -4.28222     -5.84257         0.001382     -0.001628      0.002713
     -6.46469     -1.29627     -2.67000         0.002829      0.001183      0.003407
     -2.10016      0.23170     -2.52900         0.003140      0.003877      0.000942
     -4.45049      1.71354     -2.51491         0.000272     -0.002790     -0.001389
     -5.35090      4.46727     -2.38449        -0.000404     -0.004285     -0.000565
     -6.34577      5.78479     -0.15286        -0.001743     -0.000791     -0.002407
     -5.72414      0.22513     -4.75463         0.005306      0.001757     -0.000697
     -2.91192      1.71532     -2.04717         0.005743     -0.002308     -0.006666
     -5.32728      4.51591     -0.76607        -0.008475     -0.001814     -0.004147
     -2.09739     -1.31824     -3.27658        -0.003166      0.005901      0.002252
     -4.84870     -4.66744     -2.18186         0.003703      0.003226      0.002222
     -6.98728     -0.11105     -3.73409        -0.004916     -0.008496      0.012308
     -6.02635      2.83453     -4.23092         0.004338      0.002747      0.004668
     -5.27334     -2.38124     -5.56901         0.000135     -0.001874     -0.000792
 -----------------------------------------------------------------------------------
    total drift:                               -0.006268      0.007154      0.003421
```

The levels, in eV, are:

```
on the mesh  k = 0.0000 0.5000 0.5000  highest filled 1.2864  lowest empty 3.6266
on the mesh  k = 0.5000 0.0000 0.5000  highest filled 1.1809  lowest empty 3.5013
```

The gap is 3.5013 − 1.2864 = 2.2149 eV.

The table follows the longest of each kind of bond that the unstrained crystal has, which are the contacts within 1.2 times an atom's nearest distance and under 1 Å longer than the sum of the covalent radii, or else under 1.1 times that sum, counting only a cation's distances to anions. Together, the steps are:

| strain (%) | stress (GPa) | energy (meV/atom) | volume (Å³/atom) | space group | gap on the mesh (eV) | longest Cr–O (Å) | longest La–O (Å) |
| --- | --- | --- | --- | --- | --- | --- | --- |
| 0.00 | -0.001 | 0.00 | 15.090 | Cm | 2.518 | 1.751 | 2.535 |
| 4.02 | 0.860 | 1.59 | 15.098 | P1 | 2.504 | 1.753 | 2.584 |
| 8.05 | 1.633 | 6.26 | 15.085 | P1 | 2.479 | 1.755 | 2.710 |
| 12.18 | 2.195 | 13.51 | 15.113 | P1 | 2.427 | 1.756 | 2.945 |
| 16.47 | 2.632 | 22.77 | 15.208 | P1 | 2.389 | 1.757 | 3.241 |
| 20.65 | 3.008 | 33.67 | 15.236 | P1 | 2.372 | 1.765 | 3.516 |
| 24.37 | 2.983 | 45.12 | 15.136 | P1 | 2.295 | 1.777 | 3.811 |
| 27.69 | 2.671 | 55.56 | 14.895 | P1 | 2.215 | 1.787 | 4.078 |

In the relaxed steps the other five stresses stay within 0.024 GPa of the unstrained cell's. The first step's rise in stress over its strain is 21.4 GPa, where the elastic tensor, calculated separately, gives 21.7 for a very small one. The work of a step is the mean of stress times volume at its two ends, times its logarithmic strain, summed over the components. Up to step 5 that comes to 33.7 meV per atom, against a rise in energy of 33.7.

The highest stress is 3.01 GPa, at step 5, so the peak lies at a strain between 16.5 and 24.4%. If the curve bends downwards, no step rises by more than the one before it, so the peak is at most 2 × 3.008 − 2.632 = 3.38 GPa. The strength is then 3.01 to 3.38 GPa. At step 6 the bond that has stretched most in proportion, which need not be the longest, is La–O, from 2.51 Å at rest to 3.81.

### All the loads

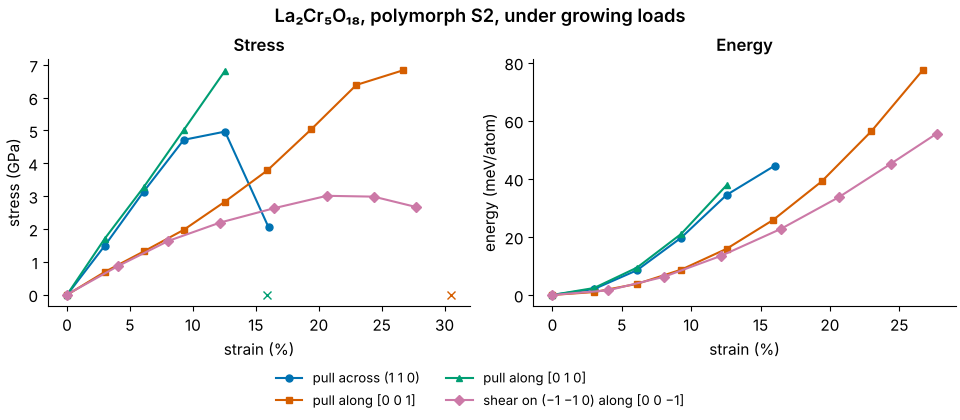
The stress (left) and the energy (right) of polymorph S2 along each load, with the other strains and the atoms relaxed at every step. A curve's peak, which lies near its highest point, is its ideal strength. A curve that ends without a peak gives only a lower bound on its strength. A cross at zero stress marks the strain of a further step, which isn't drawn since its atoms didn't settle.

In the pull along [0 0 1], the atoms were still moving when the last step stopped, with a force of 42 meV/Å. By then the volume had changed by +6.3% in that step, so the structure may have been changing into another. In the pull along [0 1 0], the atoms were still moving when the last step stopped, with a force of 163 meV/Å. These strengths are for a perfect crystal at 0 K, with its symmetry kept, and along these loads alone. The weakest direction may be another, and vibrations and flaws would lower them all. Their ranges come from the steps' size alone, and leave out the k-mesh and the functional's error.

## Vibrations at the zone centre, in DFT: polymorph S2 of La2Cr5O18

### The relaxed cell

Frequencies are curvatures of the energy at its minimum, and a low one moves a lot with a small error in the structure. So the cell and the atoms were relaxed again with the settings that give the forces: r²SCAN+rVV10 in our DFT code, with projector-augmented waves up to 500 eV and a mesh of 5×3×3 k-points through Γ. All the runs here are without spin polarisation or spin–orbit coupling. Our DFT code's steps follow, between which the energy can also shift slightly as the basis follows the cell. The aim was forces under 0.004 eV/Å and stresses under 0.01 GPa.

| Step | Energy above the lowest (meV/atom) | Largest force component (eV/Å) | Pressure (GPa) |
| --- | --- | --- | --- |
| 1 | 0.050 | 0.0345 | 0.106 |
| 2 | 0.013 | 0.0236 | -0.021 |
| 3 | 0.006 | 0.0347 | -0.009 |
| 4 | 0.001 | 0.0125 | -0.004 |
| 5 | 0.000 | 0.0029 | -0.003 |

The volume went from 15.098 to 15.098 Å³ per atom. The total energy at rest is -1586.9066 eV per atom, which compares only with runs of the same build and settings. The space group is Cm and the point group m. The gap on this mesh is 2.56 eV. The primitive cell that it returned, averaged over that symmetry, has these vectors, as rows in Å. They fix the Cartesian axes x, y and z of every tensor below:

```
-1.9485   0.0000   4.7331
 6.4016  -6.2273   0.0032
 6.4016   6.2273   0.0032
```

The conventional cell, to whose axes a, b and c the modes' labels refer, is:

```
-12.8033    0.0000   -0.0064
  0.0000   12.4546    0.0000
  1.9485    0.0000   -4.7331
```

| Atom | Fractional coordinates in the primitive cell |
| --- | --- |
| O1 | 0.47539 0.70795 0.44891 |
| O2 | 0.88313 0.04361 0.32285 |
| O3 | 0.72636 0.26835 0.49368 |
| O4 | 0.85738 0.93697 0.63549 |
| O5 | 0.85738 0.63549 0.93697 |
| O6 | 0.88313 0.32285 0.04361 |
| O7 | 0.50925 0.81605 0.13279 |
| O8 | 0.46377 0.19498 0.19498 |
| O9 | 0.33647 0.95422 0.52532 |
| O10 | 0.03877 0.23417 0.81242 |
| O11 | 0.33647 0.52532 0.95422 |
| O12 | 0.03877 0.81242 0.23417 |
| O13 | 0.72636 0.49368 0.26835 |
| O14 | 0.43843 0.74455 0.74455 |
| O15 | 0.47539 0.44891 0.70795 |
| O16 | 0.50925 0.13279 0.81605 |
| O17 | 0.90206 0.01829 0.01829 |
| O18 | 0.26175 0.35701 0.35701 |
| Cr1 | 0.52962 0.58394 0.83855 |
| Cr2 | 0.83220 0.18143 0.92225 |
| Cr3 | 0.52962 0.83855 0.58394 |
| Cr4 | 0.83220 0.92225 0.18143 |
| Cr5 | 0.55632 0.32724 0.32724 |
| La1 | 0.17572 0.18736 0.57751 |
| La2 | 0.17572 0.57751 0.18736 |

### Displaced cells and force constants

Each atom that symmetry doesn't relate to an earlier one was moved by 0.015 Å, in as many directions as its site's symmetry needs, and in both senses unless symmetry turns one into the other. That takes 80 cells, where there would be 150 without symmetry. Our DFT code returned these energies in eV (at zero smearing) and forces along x, y and z in eV/Å, with the shifts in Å:

```
at rest; energy -39672.664310
O1 0.00199 0.00050 0.00016
O2 -0.00156 -0.00033 0.00013
O3 0.00029 -0.00066 0.00023
O4 -0.00004 0.00062 0.00065
O5 -0.00004 -0.00062 0.00065
O6 -0.00156 0.00033 0.00013
O7 -0.00075 0.00004 -0.00160
O8 0.00176 0.00000 0.00051
O9 0.00011 0.00031 0.00002
O10 0.00010 0.00065 -0.00059
O11 0.00011 -0.00031 0.00002
O12 0.00010 -0.00065 -0.00059
O13 0.00029 0.00066 0.00023
O14 0.00039 0.00000 -0.00058
O15 0.00199 -0.00050 0.00016
O16 -0.00075 -0.00004 -0.00160
O17 0.00005 0.00000 -0.00008
O18 0.00104 0.00000 -0.00072
Cr1 -0.00210 0.00116 -0.00091
Cr2 0.00180 -0.00114 0.00275
Cr3 -0.00210 -0.00116 -0.00091
Cr4 0.00180 0.00114 0.00275
Cr5 -0.00288 0.00000 0.00146
La1 -0.00002 -0.00117 -0.00112
La2 -0.00002 0.00117 -0.00112

O1 moved by -0.00571 0.00000 0.01387; energy -39672.663572
O1 0.14580 -0.00485 -0.04621
O2 -0.00124 -0.00031 0.00124
O3 0.00026 0.00065 0.00079
O4 0.03027 0.00660 -0.01711
O5 0.00005 -0.00103 -0.00008
O6 -0.00165 0.00003 0.00026
O7 -0.00178 -0.00364 -0.00010
O8 0.00131 -0.00005 0.00021
O9 -0.01931 0.00032 -0.00615
O10 -0.00009 0.00057 -0.00047
O11 0.00046 -0.00041 -0.00020
O12 -0.00233 0.00335 0.00317
O13 -0.00299 0.00208 0.00120
O14 -0.00623 -0.00886 -0.00497
O15 0.00390 0.00068 -0.00003
O16 -0.00152 -0.00049 -0.00273
O17 -0.00015 -0.00174 -0.00004
O18 0.00116 0.00045 -0.00172
Cr1 -0.00662 0.00481 0.00106
Cr2 0.00216 0.00001 0.00383
Cr3 -0.15565 -0.00269 0.05779
Cr4 0.00332 0.00448 -0.00115
Cr5 -0.00147 -0.00220 0.00270
La1 0.00087 -0.00418 -0.00117
La2 0.01144 0.00641 0.00989

O1 moved by 0.00571 0.00000 -0.01387; energy -39672.663602
O1 -0.14051 0.00616 0.04450
O2 -0.00183 -0.00035 -0.00095
O3 0.00032 -0.00192 -0.00032
O4 -0.03019 -0.00544 0.01856
O5 -0.00013 -0.00021 0.00137
O6 -0.00148 0.00063 -0.00001
O7 0.00026 0.00368 -0.00309
O8 0.00219 0.00005 0.00079
O9 0.01995 0.00035 0.00650
O10 0.00027 0.00071 -0.00070
O11 -0.00027 -0.00023 0.00025
O12 0.00253 -0.00478 -0.00439
O13 0.00348 -0.00072 -0.00076
O14 0.00708 0.00865 0.00393
O15 0.00010 -0.00168 0.00034
O16 0.00002 0.00040 -0.00049
O17 0.00024 0.00170 -0.00011
O18 0.00091 -0.00044 0.00027
Cr1 0.00240 -0.00244 -0.00287
Cr2 0.00146 -0.00226 0.00167
Cr3 0.14946 0.00035 -0.05840
Cr4 0.00025 -0.00212 0.00661
Cr5 -0.00425 0.00213 0.00026
La1 -0.00086 0.00174 -0.00106
La2 -0.01141 -0.00397 -0.01187

O1 moved by 0.01075 -0.01046 0.00001; energy -39672.661862
O1 -0.43003 0.03041 -0.06010
O2 -0.00747 -0.00348 -0.00191
O3 0.00032 -0.00940 -0.00344
O4 0.00942 -0.00745 0.03568
O5 0.00190 0.00469 0.00708
O6 0.00742 -0.00078 0.00332
O7 -0.00230 0.00456 -0.00678
O8 0.00616 -0.00019 0.00185
O9 0.03451 -0.02036 -0.01670
O10 0.00354 0.00170 -0.00171
O11 0.00505 0.00507 -0.00288
O12 -0.00336 0.00361 0.00060
O13 0.00595 -0.00516 0.00463
O14 -0.00640 0.04313 -0.00451
O15 -0.00351 -0.00168 0.00026
O16 0.00290 0.00155 0.00376
O17 0.00134 0.00407 0.00016
O18 0.00985 -0.00887 -0.00146
Cr1 0.00529 -0.01560 -0.00731
Cr2 -0.00731 -0.00522 -0.00150
Cr3 0.39523 -0.03434 0.05575
Cr4 0.00710 -0.00515 0.00570
Cr5 -0.01199 0.01178 0.00250
La1 -0.01133 0.01972 -0.00355
La2 -0.01230 -0.01262 -0.00941

O1 moved by -0.01075 0.01046 -0.00001; energy -39672.661890
O1 0.41293 -0.03393 0.05663
O2 0.00426 0.00284 0.00213
O3 0.00026 0.00807 0.00387
O4 -0.00946 0.00862 -0.03366
O5 -0.00196 -0.00593 -0.00573
O6 -0.01049 0.00145 -0.00304
O7 0.00082 -0.00443 0.00358
O8 -0.00267 0.00020 -0.00085
O9 -0.03307 0.02060 0.01635
O10 -0.00330 -0.00039 0.00052
O11 -0.00480 -0.00566 0.00290
O12 0.00351 -0.00475 -0.00165
O13 -0.00539 0.00644 -0.00414
O14 0.00678 -0.04263 0.00316
O15 0.00748 0.00065 0.00006
O16 -0.00436 -0.00161 -0.00689
O17 -0.00124 -0.00391 -0.00031
O18 -0.00794 0.00891 -0.00001
Cr1 -0.00941 0.01794 0.00543
Cr2 0.01087 0.00284 0.00694
Cr3 -0.37881 0.03616 -0.05389
Cr4 -0.00346 0.00717 -0.00019
Cr5 0.00627 -0.01173 0.00040
La1 0.01119 -0.02191 0.00134
La2 0.01197 0.01496 0.00706

O1 moved by 0.01075 0.01046 0.00001; energy -39672.661616
O1 -0.45432 -0.05391 -0.07805
O2 -0.01147 -0.00276 -0.00355
O3 -0.00064 -0.01037 -0.00405
O4 -0.00001 -0.01446 0.04113
O5 0.00305 0.00793 0.01176
O6 0.01004 -0.00133 0.00488
O7 0.00205 0.01358 -0.01055
O8 0.00394 0.00001 0.00153
O9 0.00870 -0.03545 -0.02912
O10 0.00502 0.00380 -0.00295
O11 0.00847 0.00835 -0.00565
O12 -0.00590 0.00915 0.00709
O13 0.00540 -0.00787 0.00578
O14 0.01920 0.04627 0.00044
O15 -0.00211 -0.00090 -0.00093
O16 0.00316 0.00252 0.00519
O17 0.00176 0.01070 -0.00020
O18 0.00415 -0.00881 -0.00162
Cr1 0.00608 -0.02563 -0.00840
Cr2 -0.00776 -0.01025 -0.00190
Cr3 0.41701 0.05282 0.06493
Cr4 0.00842 -0.01359 0.01015
Cr5 -0.00719 0.01341 0.00143
La1 -0.00979 0.01935 -0.00205
La2 -0.00727 -0.00257 -0.00530

O1 moved by -0.01075 -0.01046 -0.00001; energy -39672.661630
O1 0.43577 0.05882 0.07469
O2 0.00848 0.00215 0.00382
O3 0.00126 0.00908 0.00453
O4 -0.00052 0.01559 -0.03924
O5 -0.00317 -0.00927 -0.01053
O6 -0.01329 0.00203 -0.00469
O7 -0.00361 -0.01377 0.00748
O8 -0.00042 -0.00001 -0.00053
O9 -0.00878 0.03548 0.02845
O10 -0.00486 -0.00255 0.00181
O11 -0.00834 -0.00904 0.00574
O12 0.00614 -0.01042 -0.00828
O13 -0.00481 0.00929 -0.00535
O14 -0.01774 -0.04593 -0.00160
O15 0.00595 -0.00022 0.00122
O16 -0.00469 -0.00262 -0.00845
O17 -0.00168 -0.01079 0.00005
O18 -0.00205 0.00890 0.00020
Cr1 -0.00996 0.02812 0.00660
Cr2 0.01143 0.00805 0.00741
Cr3 -0.39751 -0.05815 -0.06212
Cr4 -0.00493 0.01583 -0.00478
Cr5 0.00137 -0.01347 0.00147
La1 0.00969 -0.02169 -0.00020
La2 0.00625 0.00455 0.00231

O2 moved by -0.00571 0.00000 0.01387; energy -39672.663532
O1 0.00249 0.00052 0.00133
O2 0.15411 -0.00143 -0.04904
O3 -0.00304 0.00107 0.00192
O4 -0.00121 -0.00310 0.00217
O5 -0.00080 -0.00103 -0.00051
O6 -0.00030 0.00067 0.00004
O7 0.02745 0.00888 -0.01987
O8 -0.00249 0.00260 0.00568
O9 -0.00255 0.00470 0.00493
O10 0.00013 0.00043 -0.00065
O11 -0.00006 -0.00037 0.00016
O12 -0.02317 -0.00085 -0.00659
O13 0.00024 0.00272 -0.00100
O14 0.00015 -0.00170 -0.00050
O15 0.00165 -0.00083 0.00018
O16 -0.00095 -0.00090 -0.00268
O17 -0.00433 -0.00863 -0.00338
O18 0.00149 -0.00163 0.00199
Cr1 -0.00162 0.00226 0.00028
Cr2 -0.00111 0.00290 0.00429
Cr3 -0.00043 0.00254 -0.00487
Cr4 -0.15721 -0.00969 0.05614
Cr5 -0.00250 -0.00051 0.00024
La1 0.01281 0.00407 0.01053
La2 0.00121 -0.00273 -0.00078

O2 moved by 0.00571 0.00000 -0.01387; energy -39672.663498
O1 0.00144 0.00049 -0.00104
O2 -0.15858 0.00060 0.05155
O3 0.00370 -0.00239 -0.00148
O4 0.00111 0.00438 -0.00086
O5 0.00072 -0.00020 0.00183
O6 -0.00284 0.00000 0.00022
O7 -0.02911 -0.00872 0.01655
O8 0.00608 -0.00275 -0.00476
O9 0.00278 -0.00391 -0.00482
O10 0.00010 0.00089 -0.00055
O11 0.00030 -0.00025 -0.00013
O12 0.02281 -0.00045 0.00517
O13 0.00035 -0.00145 0.00149
O14 0.00063 0.00171 -0.00065
O15 0.00234 -0.00018 0.00013
O16 -0.00054 0.00081 -0.00051
O17 0.00438 0.00885 0.00316
O18 0.00062 0.00158 -0.00344
Cr1 -0.00259 0.00003 -0.00211
Cr2 0.00473 -0.00526 0.00119
Cr3 -0.00376 -0.00495 0.00309
Cr4 0.16279 0.01201 -0.05213
Cr5 -0.00321 0.00046 0.00265
La1 -0.01297 -0.00652 -0.01306
La2 -0.00131 0.00517 -0.00147

O2 moved by 0.01075 -0.01046 0.00001; energy -39672.661959
O1 -0.00316 -0.00198 -0.00174
O2 -0.41648 0.01800 -0.05086
O3 0.00686 -0.00445 -0.00496
O4 -0.00172 0.00424 -0.00372
O5 0.00312 0.00044 0.00536
O6 -0.00520 0.00023 -0.00014
O7 0.01170 -0.00862 0.03088
O8 0.00598 -0.00357 -0.00473
O9 -0.00294 0.00440 0.00053
O10 0.00602 0.00651 -0.00430
O11 0.00310 0.00042 -0.00102
O12 0.03682 -0.01842 -0.01780
O13 0.00198 -0.01060 0.00660
O14 0.00163 0.00332 -0.00065
O15 0.01092 -0.00162 0.00354
O16 0.00126 0.00581 0.00574
O17 -0.00898 0.04418 -0.00381
O18 0.00577 -0.01141 0.00706
Cr1 -0.01059 -0.00207 -0.00478
Cr2 0.00754 -0.01749 -0.00171
Cr3 0.00283 -0.00733 0.00207
Cr4 0.37007 -0.01966 0.05423
Cr5 -0.00407 0.01082 -0.00302
La1 -0.01047 -0.01466 -0.00702
La2 -0.01205 0.02347 -0.00571

O2 moved by -0.01075 0.01046 -0.00001; energy -39672.661941
O1 0.00721 0.00295 0.00210
O2 0.43155 -0.01273 0.05430
O3 -0.00611 0.00314 0.00531
O4 0.00159 -0.00303 0.00501
O5 -0.00324 -0.00170 -0.00411
O6 0.00209 0.00046 0.00039
O7 -0.01339 0.00876 -0.03470
O8 -0.00253 0.00356 0.00555
O9 0.00319 -0.00393 -0.00060
O10 -0.00585 -0.00525 0.00314
O11 -0.00291 -0.00105 0.00108
O12 -0.03791 0.01739 0.01702
O13 -0.00139 0.01191 -0.00615
O14 -0.00087 -0.00349 -0.00050
O15 -0.00698 0.00060 -0.00325
O16 -0.00279 -0.00589 -0.00898
O17 0.00937 -0.04475 0.00380
O18 -0.00363 0.01131 -0.00833
Cr1 0.00643 0.00448 0.00301
Cr2 -0.00399 0.01519 0.00725
Cr3 -0.00704 0.00526 -0.00389
Cr4 -0.38410 0.01661 -0.05181
Cr5 -0.00149 -0.01090 0.00599
La1 0.01066 0.01235 0.00491
La2 0.01207 -0.02128 0.00347

O2 moved by 0.01075 0.01046 0.00001; energy -39672.661329
O1 -0.00873 -0.00127 -0.00399
O2 -0.47220 -0.07845 -0.07657
O3 0.00610 -0.01132 -0.00764
O4 0.00365 0.01482 -0.00807
O5 0.00378 0.00167 0.00736
O6 -0.00471 0.00005 -0.00045
O7 0.00073 -0.01801 0.04125
O8 -0.00371 0.00052 -0.00059
O9 -0.00531 0.01028 0.00829
O10 0.00942 0.00977 -0.00688
O11 0.00521 0.00298 -0.00238
O12 0.01283 -0.03630 -0.03032
O13 0.00156 -0.00910 0.00597
O14 0.00212 0.01077 -0.00096
O15 0.01372 -0.00220 0.00516
O16 0.00248 0.00895 0.01033
O17 0.01511 0.04936 0.00017
O18 0.00032 -0.00999 0.00224
Cr1 -0.01173 -0.00821 -0.00585
Cr2 0.00834 -0.02931 -0.00330
Cr3 0.00435 -0.01700 0.00795
Cr4 0.43423 0.07836 0.06464
Cr5 0.00230 0.01499 0.00122
La1 -0.00785 -0.00555 -0.00289
La2 -0.01205 0.02413 -0.00466

O2 moved by -0.01075 -0.01046 -0.00001; energy -39672.661282
O1 0.01257 0.00225 0.00428
O2 0.49588 0.07548 0.08102
O3 -0.00546 0.00976 0.00793
O4 -0.00368 -0.01329 0.00925
O5 -0.00384 -0.00289 -0.00601
O6 0.00172 0.00070 0.00073
O7 -0.00177 0.01836 -0.04521
O8 0.00691 -0.00040 0.00156
O9 0.00552 -0.00973 -0.00825
O10 -0.00914 -0.00842 0.00566
O11 -0.00496 -0.00356 0.00239
O12 -0.01235 0.03567 0.02991
O13 -0.00100 0.01047 -0.00554
O14 -0.00134 -0.01073 -0.00020
O15 -0.00963 0.00115 -0.00478
O16 -0.00395 -0.00895 -0.01346
O17 -0.01557 -0.04966 -0.00034
O18 0.00163 0.00994 -0.00366
Cr1 0.00748 0.01045 0.00401
Cr2 -0.00500 0.02690 0.00876
Cr3 -0.00844 0.01473 -0.00965
Cr4 -0.45881 -0.07495 -0.06414
Cr5 -0.00764 -0.01495 0.00184
La1 0.00878 0.00354 0.00146
La2 0.01207 -0.02189 0.00246

O3 moved by -0.00571 0.00000 0.01387; energy -39672.663212
O1 -0.00297 0.00035 -0.00130
O2 -0.01327 -0.00192 -0.00160
O3 -0.00060 -0.16155 -0.15912
O4 -0.00175 0.00415 -0.00459
O5 0.00078 0.00067 0.00255
O6 0.00557 0.00064 0.00183
O7 -0.00138 0.00162 -0.00450
O8 0.02387 -0.00513 -0.00025
O9 -0.00327 -0.00003 0.00248
O10 0.00589 0.00796 -0.00285
O11 0.00223 0.00261 -0.00106
O12 -0.00247 0.00230 0.00135
O13 -0.00714 0.01304 -0.02826
O14 0.00029 0.00161 -0.00051
O15 0.00565 -0.00147 0.00398
O16 0.00158 0.00526 0.00487
O17 0.00012 0.00203 0.00082
O18 -0.00979 0.01984 0.03881
Cr1 -0.00599 -0.00176 -0.00183
Cr2 -0.00562 -0.00658 0.00125
Cr3 0.00183 -0.00280 0.00338
Cr4 0.00616 -0.00065 0.00273
Cr5 -0.00078 0.11377 0.13897
La1 0.00062 0.01476 0.00181
La2 0.00041 -0.00875 0.00108

O3 moved by 0.00571 0.00000 -0.01387; energy -39672.663219
O1 0.00679 0.00065 0.00158
O2 0.00992 0.00121 0.00177
O3 0.00345 0.16316 0.15835
O4 0.00161 -0.00281 0.00575
O5 -0.00084 -0.00187 -0.00119
O6 -0.00849 0.00005 -0.00152
O7 -0.00014 -0.00150 0.00125
O8 -0.02012 0.00534 0.00138
O9 0.00331 0.00074 -0.00236
O10 -0.00554 -0.00654 0.00159
O11 -0.00195 -0.00314 0.00106
O12 0.00261 -0.00354 -0.00248
O13 0.00782 -0.01136 0.02870
O14 0.00048 -0.00158 -0.00065
O15 -0.00146 0.00041 -0.00357
O16 -0.00297 -0.00514 -0.00783
O17 -0.00002 -0.00197 -0.00094
O18 0.01153 -0.02100 -0.04045
Cr1 0.00168 0.00400 -0.00001
Cr2 0.00903 0.00416 0.00411
Cr3 -0.00588 0.00042 -0.00514
Cr4 -0.00254 0.00288 0.00277
Cr5 -0.00658 -0.11718 -0.13629
La1 -0.00125 -0.01626 -0.00262
La2 -0.00047 0.01087 -0.00325

O3 moved by 0.01075 -0.01046 0.00001; energy -39672.663110
O1 0.01045 0.00049 0.00265
O2 0.01141 0.00267 0.00163
O3 -0.01411 0.21609 0.11587
O4 0.00129 -0.00257 0.00508
O5 -0.00055 -0.00188 -0.00095
O6 -0.01026 -0.00019 -0.00193
O7 0.00017 -0.00165 0.00188
O8 -0.02640 0.02856 0.00582
O9 0.00726 -0.00968 -0.00116
O10 -0.00645 -0.00575 0.00127
O11 -0.00206 -0.00356 0.00124
O12 0.00276 -0.00343 -0.00227
O13 -0.00131 -0.02368 0.00283
O14 0.00025 -0.00653 -0.00020
O15 0.00037 0.00117 -0.00196
O16 -0.00368 -0.00535 -0.00822
O17 -0.00027 -0.00158 -0.00125
O18 0.01185 -0.00224 -0.03105
Cr1 -0.00198 0.00645 -0.00089
Cr2 0.01184 0.00458 0.00583
Cr3 -0.00986 0.00751 -0.00249
Cr4 -0.00320 0.00200 0.00187
Cr5 0.01576 -0.20313 -0.08509
La1 0.00841 -0.01251 -0.00444
La2 -0.00171 0.01420 -0.00407

O3 moved by -0.01075 0.01046 -0.00001; energy -39672.663089
O1 -0.00657 0.00051 -0.00236
O2 -0.01479 -0.00336 -0.00133
O3 0.01822 -0.21388 -0.11239
O4 -0.00142 0.00386 -0.00383
O5 0.00047 0.00065 0.00225
O6 0.00723 0.00086 0.00220
O7 -0.00170 0.00177 -0.00515
O8 0.02951 -0.02810 -0.00466
O9 -0.00706 0.01037 0.00117
O10 0.00669 0.00705 -0.00247
O11 0.00229 0.00297 -0.00121
O12 -0.00261 0.00218 0.00112
O13 0.00167 0.02483 -0.00271
O14 0.00053 0.00660 -0.00096
O15 0.00358 -0.00219 0.00226
O16 0.00219 0.00528 0.00505
O17 0.00036 0.00154 0.00111
O18 -0.00991 0.00214 0.02942
Cr1 -0.00216 -0.00420 -0.00092
Cr2 -0.00831 -0.00684 -0.00035
Cr3 0.00571 -0.00986 0.00072
Cr4 0.00686 0.00027 0.00365
Cr5 -0.02403 0.19902 0.08516
La1 -0.00847 0.01050 0.00237
La2 0.00168 -0.01199 0.00188

O3 moved by 0.01075 0.01046 0.00001; energy -39672.661982
O1 -0.00744 -0.00050 -0.00278
O2 -0.00229 -0.00406 -0.00151
O3 -0.12149 -0.31675 -0.16829
O4 -0.00154 0.00317 -0.00297
O5 0.00189 0.00239 0.00591
O6 0.01016 0.00128 0.00333
O7 -0.00074 0.00122 -0.00336
O8 0.03056 0.01273 0.01848
O9 -0.00630 0.00694 0.00134
O10 0.01060 0.01661 -0.00244
O11 0.00493 0.00569 -0.00229
O12 -0.00187 0.00192 0.00041
O13 -0.00825 0.03201 -0.01814
O14 0.00062 0.00231 -0.00040
O15 0.01437 -0.00161 0.00167
O16 0.00192 0.00475 0.00377
O17 0.00060 0.00837 0.00154
O18 -0.02980 -0.02072 0.02254
Cr1 -0.01222 -0.00462 -0.00443
Cr2 -0.01238 -0.01638 0.00082
Cr3 0.00624 -0.00525 0.00025
Cr4 -0.00101 -0.00221 0.00235
Cr5 0.11425 0.28751 0.14336
La1 0.01019 0.00070 -0.00130
La2 -0.00107 -0.01553 0.00216

O3 moved by -0.01075 -0.01046 -0.00001; energy -39672.661921
O1 0.01144 0.00150 0.00311
O2 -0.00060 0.00342 0.00179
O3 0.12404 0.33295 0.18115
O4 0.00144 -0.00196 0.00428
O5 -0.00198 -0.00364 -0.00461
O6 -0.01327 -0.00061 -0.00309
O7 -0.00076 -0.00117 0.00023
O8 -0.02778 -0.01318 -0.01813
O9 0.00660 -0.00646 -0.00132
O10 -0.01043 -0.01529 0.00135
O11 -0.00473 -0.00633 0.00234
O12 0.00210 -0.00325 -0.00161
O13 0.00907 -0.03125 0.01900
O14 0.00016 -0.00240 -0.00075
O15 -0.01040 0.00059 -0.00140
O16 -0.00344 -0.00488 -0.00703
O17 -0.00052 -0.00829 -0.00171
O18 0.03257 0.02157 -0.02426
Cr1 0.00806 0.00700 0.00260
Cr2 0.01608 0.01415 0.00469
Cr3 -0.01048 0.00306 -0.00206
Cr4 0.00444 0.00444 0.00310
Cr5 -0.12257 -0.30534 -0.15244
La1 -0.01003 -0.00260 -0.00078
La2 0.00099 0.01793 -0.00444

O4 moved by -0.00571 0.00000 0.01387; energy -39672.661103
O1 0.04713 0.00655 -0.01093
O2 -0.01046 -0.00460 -0.00158
O3 0.00087 -0.00519 -0.00401
O4 -0.05698 0.08030 -0.48239
O5 -0.00068 -0.00181 -0.00346
O6 0.00392 -0.00078 0.00153
O7 -0.00157 0.00272 -0.00534
O8 0.00211 0.00035 0.00045
O9 -0.03338 0.02904 0.05393
O10 0.00703 0.00322 -0.00354
O11 -0.00124 -0.00285 0.00100
O12 -0.00273 0.00420 0.00351
O13 0.00226 -0.00321 0.00257
O14 -0.00200 -0.04178 0.00454
O15 0.01198 -0.00331 0.00352
O16 -0.00044 0.00119 0.00333
O17 0.00056 0.00531 -0.00027
O18 0.00051 -0.00648 0.00078
Cr1 -0.01090 0.01757 0.00567
Cr2 -0.00526 -0.00631 0.00404
Cr3 0.04800 -0.08151 0.44140
Cr4 0.00899 -0.00558 0.00439
Cr5 -0.00352 0.00460 0.00049
La1 0.00358 0.00856 -0.01222
La2 -0.00781 -0.00022 -0.00740

O4 moved by 0.00571 0.00000 -0.01387; energy -39672.660964
O1 -0.04431 -0.00578 0.01200
O2 0.00741 0.00400 0.00179
O3 -0.00028 0.00396 0.00447
O4 0.06660 -0.08543 0.51359
O5 0.00060 0.00056 0.00482
O6 -0.00710 0.00146 -0.00129
O7 0.00007 -0.00267 0.00218
O8 0.00138 -0.00035 0.00056
O9 0.03386 -0.02900 -0.05485
O10 -0.00696 -0.00191 0.00231
O11 0.00146 0.00226 -0.00098
O12 0.00295 -0.00553 -0.00470
O13 -0.00170 0.00456 -0.00213
O14 0.00292 0.04228 -0.00564
O15 -0.00799 0.00232 -0.00318
O16 -0.00109 -0.00124 -0.00646
O17 -0.00052 -0.00542 0.00012
O18 0.00151 0.00644 -0.00218
Cr1 0.00673 -0.01531 -0.00761
Cr2 0.00912 0.00408 0.00145
Cr3 -0.06127 0.08604 -0.47331
Cr4 -0.00545 0.00795 0.00105
Cr5 -0.00219 -0.00467 0.00239
La1 -0.00363 -0.01126 0.01037
La2 0.00787 0.00263 0.00527

O4 moved by 0.01075 -0.01046 0.00001; energy -39672.663423
O1 0.01820 -0.00072 0.02538
O2 -0.00922 -0.00280 -0.00110
O3 0.00055 -0.00510 -0.00365
O4 -0.08316 0.08411 -0.14375
O5 -0.00087 -0.00201 -0.00109
O6 0.00362 -0.00061 0.00135
O7 -0.00170 0.00150 -0.00455
O8 0.00164 0.00021 0.00037
O9 -0.03268 0.03528 -0.01404
O10 0.01323 0.00310 -0.00093
O11 -0.00165 -0.00296 0.00113
O12 -0.00201 0.00315 0.00240
O13 0.00187 -0.00278 0.00249
O14 -0.00129 -0.02122 0.00866
O15 0.01137 -0.00279 0.00377
O16 0.00048 0.00113 0.00032
O17 -0.00005 0.00552 0.00003
O18 0.00055 -0.00563 0.00043
Cr1 -0.00831 0.01492 0.00079
Cr2 -0.00627 -0.00838 0.00475
Cr3 0.08820 -0.08221 0.11233
Cr4 0.00712 -0.00489 0.00405
Cr5 -0.00327 0.00480 0.00063
La1 0.00887 -0.01367 0.00510
La2 -0.00524 0.00203 -0.00486

O4 moved by -0.01075 0.01046 -0.00001; energy -39672.663449
O1 -0.01395 0.00172 -0.02564
O2 0.00598 0.00215 0.00131
O3 0.00005 0.00360 0.00400
O4 0.08172 -0.08068 0.14491
O5 0.00078 0.00073 0.00237
O6 -0.00664 0.00126 -0.00107
O7 0.00018 -0.00138 0.00129
O8 0.00185 -0.00020 0.00064
O9 0.03291 -0.03478 0.01404
O10 -0.01268 -0.00175 -0.00022
O11 0.00185 0.00231 -0.00108
O12 0.00218 -0.00439 -0.00353
O13 -0.00126 0.00401 -0.00198
O14 0.00210 0.02077 -0.00998
O15 -0.00721 0.00172 -0.00340
O16 -0.00195 -0.00117 -0.00346
O17 0.00013 -0.00541 -0.00019
O18 0.00153 0.00550 -0.00185
Cr1 0.00396 -0.01235 -0.00259
Cr2 0.00979 0.00596 0.00078
Cr3 -0.09172 0.07899 -0.11398
Cr4 -0.00346 0.00702 0.00148
Cr5 -0.00247 -0.00465 0.00229
La1 -0.00879 0.01065 -0.00668
La2 0.00509 0.00034 0.00253

O4 moved by 0.01075 0.01046 0.00001; energy -39672.663824
O1 -0.00431 -0.00757 0.02535
O2 0.00799 0.00750 0.00037
O3 -0.00009 0.00077 0.00138
O4 -0.04745 -0.04493 -0.00636
O5 0.00056 -0.00072 0.00130
O6 0.00033 0.00062 0.00062
O7 -0.00018 0.00010 0.00008
O8 0.00247 0.00019 0.00070
O9 0.00376 -0.00776 -0.00291
O10 0.00473 -0.00141 0.00072
O11 0.00095 0.00018 0.00004
O12 0.00074 -0.00133 -0.00166
O13 0.00016 0.00154 -0.00016
O14 -0.00759 0.00124 -0.01881
O15 -0.00224 0.00052 -0.00120
O16 0.00125 -0.00184 -0.00141
O17 0.00211 0.00660 -0.00016
O18 0.00173 0.00176 -0.00109
Cr1 -0.00072 -0.00348 -0.00326
Cr2 -0.00413 -0.00486 0.00148
Cr3 0.05052 0.04654 0.00952
Cr4 -0.00703 -0.00446 0.00206
Cr5 -0.00358 -0.00189 0.00154
La1 0.00197 0.01252 -0.00628
La2 -0.00197 0.00016 -0.00185

O4 moved by -0.01075 -0.01046 -0.00001; energy -39672.663814
O1 0.00841 0.00886 -0.02536
O2 -0.01122 -0.00839 -0.00009
O3 0.00068 -0.00209 -0.00095
O4 0.04639 0.04669 0.00336
O5 -0.00063 -0.00053 0.00001
O6 -0.00340 0.00005 -0.00036
O7 -0.00133 0.00001 -0.00332
O8 0.00106 -0.00018 0.00032
O9 -0.00380 0.00873 0.00325
O10 -0.00443 0.00265 -0.00189
O11 -0.00073 -0.00080 0.00000
O12 -0.00057 0.00008 0.00054
O13 0.00043 -0.00022 0.00062
O14 0.00823 -0.00113 0.01733
O15 0.00623 -0.00155 0.00153
O16 -0.00272 0.00172 -0.00181
O17 -0.00197 -0.00655 0.00001
O18 0.00036 -0.00176 -0.00036
Cr1 -0.00348 0.00584 0.00139
Cr2 0.00760 0.00254 0.00403
Cr3 -0.05361 -0.04993 -0.00663
Cr4 0.01065 0.00668 0.00343
Cr5 -0.00220 0.00190 0.00138
La1 -0.00182 -0.01476 0.00401
La2 0.00185 0.00213 -0.00044

O7 moved by -0.00571 0.00000 0.01387; energy -39672.661100
O1 -0.00752 -0.00325 -0.00180
O2 0.04436 0.00986 -0.01141
O3 0.00116 -0.00393 -0.00205
O4 -0.00074 0.00328 -0.00307
O5 0.00047 0.00069 0.00557
O6 0.00945 -0.00235 0.00365
O7 -0.07551 0.10746 -0.49659
O8 0.00367 -0.00003 0.00132
O9 -0.00271 0.00544 0.00401
O10 -0.00129 -0.00174 0.00060
O11 0.00698 0.00237 -0.00299
O12 -0.03625 0.02631 0.06012
O13 -0.00042 -0.00583 0.00534
O14 0.00093 0.00539 -0.00080
O15 0.00784 -0.00142 0.00176
O16 -0.00135 -0.00196 -0.00541
O17 -0.00177 -0.04436 0.00306
O18 0.00377 -0.00727 -0.00153
Cr1 -0.00941 -0.00431 -0.00007
Cr2 -0.00817 0.01674 0.00725
Cr3 0.00548 -0.00873 0.00130
Cr4 0.06832 -0.10279 0.45164
Cr5 -0.00657 0.00698 0.00018
La1 -0.00792 -0.00198 -0.00708
La2 0.00715 0.00542 -0.01300

O7 moved by 0.00571 0.00000 -0.01387; energy -39672.661243
O1 0.01146 0.00422 0.00218
O2 -0.04640 -0.01014 0.01095
O3 -0.00056 0.00261 0.00249
O4 0.00064 -0.00201 0.00435
O5 -0.00053 -0.00197 -0.00436
O6 -0.01260 0.00301 -0.00342
O7 0.06403 -0.10006 0.46610
O8 -0.00018 0.00002 -0.00031
O9 0.00292 -0.00479 -0.00397
O10 0.00149 0.00302 -0.00176
O11 -0.00664 -0.00301 0.00308
O12 0.03630 -0.02714 -0.06030
O13 0.00104 0.00706 -0.00489
O14 -0.00010 -0.00533 -0.00036
O15 -0.00381 0.00040 -0.00143
O16 -0.00015 0.00188 0.00217
O17 0.00171 0.04392 -0.00333
O18 -0.00173 0.00734 0.00014
Cr1 0.00495 0.00657 -0.00175
Cr2 0.01177 -0.01900 -0.00168
Cr3 -0.00964 0.00633 -0.00308
Cr4 -0.05538 0.09707 -0.41865
Cr5 0.00083 -0.00692 0.00269
La1 0.00777 -0.00042 0.00476
La2 -0.00721 -0.00267 0.01040

O7 moved by 0.01075 -0.01046 0.00001; energy -39672.663329
O1 -0.00615 -0.00183 -0.00122
O2 0.01830 -0.00141 0.02391
O3 0.00101 -0.00255 -0.00112
O4 -0.00094 0.00208 -0.00236
O5 0.00124 0.00043 0.00233
O6 0.00818 -0.00181 0.00334
O7 -0.09051 0.09309 -0.17179
O8 0.00800 -0.00061 0.00234
O9 -0.00213 0.00445 0.00308
O10 -0.00155 -0.00188 0.00058
O11 0.01405 0.00247 -0.00028
O12 -0.03548 0.03672 -0.01158
O13 -0.00010 -0.00718 0.00570
O14 0.00029 0.00536 -0.00040
O15 0.00774 -0.00115 0.00160
O16 -0.00149 -0.00142 -0.00382
O17 -0.00156 -0.02597 0.01096
O18 0.00374 -0.00567 -0.00190
Cr1 -0.01069 -0.00666 0.00090
Cr2 -0.00571 0.01403 0.00441
Cr3 0.00367 -0.00759 0.00076
Cr4 0.09554 -0.08590 0.13581
Cr5 -0.01073 0.00759 -0.00102
La1 -0.00526 -0.00079 -0.00478
La2 0.01053 -0.01378 0.00456

O7 moved by -0.01075 0.01046 -0.00001; energy -39672.663335
O1 0.01026 0.00283 0.00159
O2 -0.02165 0.00069 -0.02310
O3 -0.00043 0.00130 0.00161
O4 0.00086 -0.00087 0.00372
O5 -0.00134 -0.00170 -0.00107
O6 -0.01147 0.00253 -0.00314
O7 0.09025 -0.09503 0.16728
O8 -0.00458 0.00062 -0.00135
O9 0.00237 -0.00389 -0.00308
O10 0.00176 0.00320 -0.00177
O11 -0.01421 -0.00316 0.00028
O12 0.03562 -0.03785 0.01037
O13 0.00065 0.00873 -0.00536
O14 0.00050 -0.00549 -0.00076
O15 -0.00386 0.00015 -0.00131
O16 -0.00001 0.00138 0.00063
O17 0.00160 0.02634 -0.01092
O18 -0.00170 0.00580 0.00044
Cr1 0.00656 0.00912 -0.00277
Cr2 0.00947 -0.01655 0.00109
Cr3 -0.00792 0.00541 -0.00264
Cr4 -0.09247 0.08902 -0.12892
Cr5 0.00509 -0.00778 0.00400
La1 0.00531 -0.00158 0.00263
La2 -0.01069 0.01677 -0.00743

O7 moved by 0.01075 0.01046 0.00001; energy -39672.663804
O1 0.01152 0.00744 0.00050
O2 -0.00776 -0.01103 0.02632
O3 0.00051 0.00032 0.00101
O4 0.00049 0.00069 0.00229
O5 0.00185 -0.00246 0.00078
O6 -0.00614 0.00128 -0.00128
O7 -0.04615 -0.04852 0.00562
O8 0.00014 -0.00007 0.00001
O9 0.00076 -0.00048 -0.00111
O10 0.00091 0.00114 -0.00058
O11 0.00517 -0.00236 0.00146
O12 0.00468 -0.00940 -0.00672
O13 0.00040 0.00285 -0.00187
O14 0.00241 0.00644 -0.00073
O15 0.00373 -0.00016 0.00061
O16 -0.00013 -0.00004 -0.00037
O17 -0.00828 0.00469 -0.01862
O18 0.00068 0.00166 0.00020
Cr1 -0.00786 -0.00255 -0.00225
Cr2 0.00372 -0.00662 -0.00002
Cr3 -0.01103 -0.00625 -0.00127
Cr4 0.05360 0.05113 0.00383
Cr5 -0.00100 -0.00225 0.00177
La1 -0.00189 -0.00218 -0.00183
La2 -0.00035 0.01673 -0.00773

O7 moved by -0.01075 -0.01046 -0.00001; energy -39672.663818
O1 -0.00742 -0.00625 -0.00019
O2 0.00457 0.01006 -0.02571
O3 0.00006 -0.00164 -0.00056
O4 -0.00059 0.00052 -0.00094
O5 -0.00196 0.00126 0.00053
O6 0.00300 -0.00059 0.00152
O7 0.04566 0.04797 -0.00463
O8 0.00335 0.00008 0.00100
O9 -0.00050 0.00103 0.00109
O10 -0.00072 0.00015 -0.00060
O11 -0.00507 0.00181 -0.00144
O12 -0.00418 0.00775 0.00519
O13 0.00017 -0.00151 0.00234
O14 -0.00169 -0.00652 -0.00043
O15 0.00020 -0.00085 -0.00031
O16 -0.00138 -0.00003 -0.00285
O17 0.00852 -0.00484 0.01879
O18 0.00137 -0.00165 -0.00166
Cr1 0.00379 0.00491 0.00041
Cr2 -0.00011 0.00430 0.00557
Cr3 0.00679 0.00401 -0.00056
Cr4 -0.05116 -0.04755 -0.00292
Cr5 -0.00472 0.00223 0.00116
La1 0.00192 -0.00010 -0.00034
La2 0.00006 -0.01456 0.00555

O8 moved by 0.01075 -0.01046 0.00001; energy -39672.661421
O1 0.00538 -0.00074 0.00125
O2 -0.00057 -0.00722 -0.00474
O3 -0.01945 0.03686 0.01337
O4 0.00007 0.00105 0.00072
O5 0.00045 -0.00102 0.00140
O6 -0.00352 0.00327 -0.00201
O7 0.00191 -0.00426 0.00102
O8 -0.50015 0.04330 -0.12846
O9 0.00000 -0.00136 -0.00099
O10 0.00404 0.00515 -0.00214
O11 -0.00017 -0.00057 -0.00016
O12 0.00510 -0.00624 -0.00147
O13 0.02130 -0.02119 0.02213
O14 0.00118 -0.00097 -0.00036
O15 0.00521 0.00055 0.00111
O16 0.00127 0.00376 0.00073
O17 0.00135 0.00374 0.00504
O18 0.02328 0.00311 -0.02324
Cr1 -0.00532 0.00112 -0.00214
Cr2 -0.00197 -0.01220 0.00236
Cr3 -0.00539 0.00175 -0.00138
Cr4 -0.00731 0.00915 -0.00071
Cr5 0.47132 -0.06025 0.12527
La1 0.00330 -0.01355 -0.00265
La2 -0.00135 0.01674 -0.00390

O8 moved by -0.01075 0.01046 -0.00001; energy -39672.661451
O1 -0.00140 0.00175 -0.00093
O2 -0.00253 0.00664 0.00512
O3 0.01949 -0.03726 -0.01260
O4 -0.00016 0.00020 0.00058
O5 -0.00054 -0.00021 -0.00010
O6 0.00055 -0.00253 0.00227
O7 -0.00344 0.00439 -0.00421
O8 0.48002 -0.04817 0.12092
O9 0.00021 0.00201 0.00103
O10 -0.00379 -0.00381 0.00095
O11 0.00040 0.00002 0.00018
O12 -0.00493 0.00496 0.00027
O13 -0.02007 0.02216 -0.02111
O14 -0.00041 0.00100 -0.00079
O15 -0.00120 -0.00155 -0.00078
O16 -0.00274 -0.00382 -0.00388
O17 -0.00125 -0.00392 -0.00513
O18 -0.02088 -0.00294 0.02138
Cr1 0.00111 0.00111 0.00033
Cr2 0.00533 0.00993 0.00300
Cr3 0.00117 -0.00411 -0.00045
Cr4 0.01089 -0.00679 0.00620
Cr5 -0.45396 0.06422 -0.11427
La1 -0.00334 0.01115 0.00036
La2 0.00145 -0.01443 0.00168

O8 moved by -0.00571 0.00000 0.01387; energy -39672.663738
O1 0.00176 0.00090 -0.00004
O2 -0.00529 0.00507 0.00563
O3 0.01521 -0.00768 -0.00367
O4 -0.00017 0.00061 0.00039
O5 -0.00017 -0.00061 0.00039
O6 -0.00529 -0.00507 0.00563
O7 -0.00113 0.00067 -0.00175
O8 0.10350 0.00000 -0.04004
O9 0.00025 -0.00011 0.00005
O10 -0.00082 -0.00008 0.00051
O11 0.00025 0.00011 0.00005
O12 -0.00082 0.00008 0.00051
O13 0.01521 0.00768 -0.00367
O14 0.00016 0.00000 -0.00058
O15 0.00176 -0.00090 -0.00004
O16 -0.00113 -0.00067 -0.00175
O17 0.00189 0.00000 0.00568
O18 -0.03244 0.00000 -0.01316
Cr1 -0.00181 0.00113 -0.00050
Cr2 0.00519 -0.00139 -0.00026
Cr3 -0.00181 -0.00113 -0.00050
Cr4 0.00519 0.00139 -0.00026
Cr5 -0.10049 0.00000 0.05126
La1 0.00049 0.00114 -0.00194
La2 0.00049 -0.00114 -0.00194

O8 moved by 0.00571 0.00000 -0.01387; energy -39672.663751
O1 0.00220 0.00011 0.00035
O2 0.00217 -0.00554 -0.00526
O3 -0.01452 0.00617 0.00383
O4 0.00008 0.00062 0.00090
O5 0.00008 -0.00062 0.00090
O6 0.00217 0.00554 -0.00526
O7 -0.00039 -0.00054 -0.00149
O8 -0.09539 0.00000 0.04130
O9 -0.00002 0.00073 -0.00001
O10 0.00096 0.00131 -0.00166
O11 -0.00002 -0.00073 -0.00001
O12 0.00096 -0.00131 -0.00166
O13 -0.01452 -0.00617 0.00383
O14 0.00060 0.00000 -0.00057
O15 0.00220 -0.00011 0.00035
O16 -0.00039 0.00054 -0.00149
O17 -0.00190 0.00000 -0.00601
O18 0.03545 0.00000 0.01178
Cr1 -0.00236 0.00120 -0.00131
Cr2 -0.00156 -0.00079 0.00578
Cr3 -0.00236 -0.00120 -0.00131
Cr4 -0.00156 0.00079 0.00578
Cr5 0.08920 0.00000 -0.04825
La1 -0.00054 -0.00340 -0.00025
La2 -0.00054 0.00340 -0.00025

O9 moved by -0.00571 0.00000 0.01387; energy -39672.661592
O1 -0.03884 -0.00082 -0.01493
O2 0.00637 0.00534 0.00929
O3 0.00020 0.00475 0.00393
O4 -0.00344 -0.00173 0.06795
O5 0.00093 0.00081 0.00261
O6 -0.00593 0.00179 -0.00145
O7 0.00096 -0.00352 0.00426
O8 0.00109 0.00062 0.00021
O9 0.22071 -0.29384 -0.30345
O10 -0.00052 -0.00025 -0.00021
O11 0.00158 0.00308 -0.00083
O12 0.00295 -0.00121 -0.00086
O13 -0.00112 0.00493 -0.00228
O14 0.01376 0.02728 -0.01420
O15 -0.00706 0.00230 -0.00394
O16 -0.00518 -0.00365 -0.00926
O17 0.00125 0.00046 -0.00021
O18 -0.00110 0.00499 -0.00072
Cr1 0.00624 -0.01511 -0.00514
Cr2 0.00317 -0.00135 0.00813
Cr3 -0.19963 0.26350 0.26507
Cr4 -0.00617 0.00362 -0.00187
Cr5 -0.00026 -0.00844 0.00192
La1 0.00473 0.00536 -0.00876
La2 0.00529 0.00109 0.00472

O9 moved by 0.00571 0.00000 -0.01387; energy -39672.661659
O1 0.04218 0.00176 0.01492
O2 -0.00953 -0.00616 -0.00919
O3 0.00037 -0.00598 -0.00355
O4 0.00330 0.00369 -0.06573
O5 -0.00100 -0.00204 -0.00128
O6 0.00279 -0.00111 0.00170
O7 -0.00246 0.00360 -0.00744
O8 0.00240 -0.00059 0.00079
O9 -0.21072 0.27585 0.29313
O10 0.00076 0.00160 -0.00102
O11 -0.00134 -0.00364 0.00084
O12 -0.00270 -0.00002 -0.00020
O13 0.00169 -0.00359 0.00272
O14 -0.01265 -0.02717 0.01276
O15 0.01110 -0.00331 0.00429
O16 0.00352 0.00356 0.00601
O17 -0.00116 -0.00048 0.00006
O18 0.00311 -0.00504 -0.00066
Cr1 -0.01045 0.01735 0.00328
Cr2 0.00049 -0.00093 -0.00251
Cr3 0.18551 -0.24749 -0.25656
Cr4 0.00974 -0.00147 0.00720
Cr5 -0.00543 0.00836 0.00095
La1 -0.00423 -0.00800 0.00642
La2 -0.00534 0.00126 -0.00691

O9 moved by 0.01075 -0.01046 0.00001; energy -39672.661004
O1 0.04999 -0.00471 0.00507
O2 -0.01282 -0.00447 -0.00985
O3 0.00228 -0.01616 -0.00124
O4 -0.02719 0.04054 -0.05825
O5 -0.00153 -0.00352 -0.00293
O6 0.00446 -0.00201 0.00241
O7 -0.00322 0.00400 -0.00866
O8 0.00220 -0.00107 0.00112
O9 -0.27012 0.34925 0.25793
O10 0.00113 0.00209 -0.00103
O11 -0.00340 -0.00577 0.00224
O12 -0.00157 0.00359 0.00158
O13 0.00297 -0.00765 0.00515
O14 -0.00663 -0.04809 0.00320
O15 0.01561 -0.00399 0.00598
O16 0.00922 0.00712 0.00986
O17 -0.00167 0.00133 -0.00018
O18 0.00476 -0.00711 -0.00161
Cr1 -0.01354 0.02546 0.00257
Cr2 -0.00023 -0.00169 -0.00656
Cr3 0.24674 -0.32823 -0.21603
Cr4 0.01432 -0.00343 0.00935
Cr5 -0.00639 0.01723 0.00154
La1 0.00152 -0.01621 0.00645
La2 -0.00690 0.00348 -0.00807

O9 moved by -0.01075 0.01046 -0.00001; energy -39672.660896
O1 -0.04694 0.00606 -0.00442
O2 0.00944 0.00378 0.00993
O3 -0.00167 0.01455 0.00165
O4 0.02783 -0.04034 0.06025
O5 0.00146 0.00227 0.00424
O6 -0.00753 0.00266 -0.00215
O7 0.00172 -0.00389 0.00544
O8 0.00123 0.00109 -0.00012
O9 0.28190 -0.36881 -0.27879
O10 -0.00077 -0.00066 -0.00024
O11 0.00361 0.00514 -0.00220
O12 0.00180 -0.00466 -0.00252
O13 -0.00235 0.00884 -0.00461
O14 0.00753 0.04810 -0.00444
O15 -0.01139 0.00292 -0.00557
O16 -0.01072 -0.00705 -0.01297
O17 0.00174 -0.00117 0.00003
O18 -0.00269 0.00692 0.00020
Cr1 0.00920 -0.02295 -0.00437
Cr2 0.00386 -0.00070 0.01211
Cr3 -0.26414 0.34747 0.23462
Cr4 -0.01056 0.00536 -0.00398
Cr5 0.00072 -0.01701 0.00135
La1 -0.00004 0.01306 -0.00919
La2 0.00674 -0.00099 0.00580

O9 moved by 0.01075 0.01046 0.00001; energy -39672.663729
O1 -0.00400 -0.01972 -0.01752
O2 0.00111 0.00141 0.00241
O3 -0.00096 0.00071 -0.00312
O4 -0.00157 -0.00212 -0.00435
O5 0.00055 -0.00039 0.00178
O6 0.00055 0.00053 0.00090
O7 0.00010 -0.00093 0.00042
O8 0.00089 0.00089 -0.00006
O9 -0.01835 -0.09229 -0.05401
O10 0.00009 0.00025 -0.00029
O11 0.00144 0.00018 -0.00085
O12 0.00400 0.00096 0.00299
O13 0.00029 0.00169 -0.00031
O14 -0.00906 0.01319 0.00937
O15 0.00181 -0.00063 0.00043
O16 0.00863 0.00215 0.00551
O17 0.00026 0.00624 -0.00003
O18 0.00003 -0.00022 0.00016
Cr1 -0.00395 -0.00051 -0.00009
Cr2 -0.00002 -0.00558 -0.00351
Cr3 0.00656 0.10094 0.06128
Cr4 -0.00138 -0.00153 0.00178
Cr5 -0.00081 -0.00277 0.00171
La1 0.01594 -0.00431 -0.00291
La2 -0.00216 0.00186 -0.00169

O9 moved by -0.01075 -0.01046 -0.00001; energy -39672.663709
O1 0.00790 0.02100 0.01784
O2 -0.00421 -0.00203 -0.00213
O3 0.00156 -0.00204 0.00358
O4 0.00139 0.00355 0.00518
O5 -0.00063 -0.00086 -0.00047
O6 -0.00365 0.00014 -0.00064
O7 -0.00160 0.00104 -0.00364
O8 0.00264 -0.00090 0.00108
O9 0.01838 0.09617 0.05629
O10 0.00008 0.00101 -0.00087
O11 -0.00121 -0.00080 0.00087
O12 -0.00401 -0.00228 -0.00427
O13 0.00030 -0.00039 0.00078
O14 0.00963 -0.01284 -0.01038
O15 0.00216 -0.00038 -0.00013
O16 -0.00990 -0.00221 -0.00863
O17 -0.00017 -0.00625 -0.00012
O18 0.00205 0.00021 -0.00160
Cr1 -0.00029 0.00287 -0.00170
Cr2 0.00362 0.00332 0.00896
Cr3 -0.00997 -0.10717 -0.06500
Cr4 0.00493 0.00372 0.00365
Cr5 -0.00498 0.00282 0.00120
La1 -0.01613 0.00182 0.00073
La2 0.00206 0.00047 -0.00057

O10 moved by -0.00571 0.00000 0.01387; energy -39672.661409
O1 -0.00247 -0.00075 -0.00148
O2 -0.01207 -0.00294 -0.00426
O3 -0.00073 -0.00775 -0.00476
O4 -0.00400 0.00400 -0.00679
O5 0.00153 0.00283 0.00657
O6 -0.04506 0.00195 -0.01418
O7 0.00023 -0.00140 0.00055
O8 -0.00217 0.00014 0.00033
O9 -0.00023 0.00105 0.00058
O10 0.23133 0.26886 -0.31946
O11 0.00313 0.00024 -0.00027
O12 0.00130 -0.00367 -0.00129
O13 -0.00034 -0.00240 0.00292
O14 0.00155 -0.00072 -0.00069
O15 0.01021 -0.00563 0.00837
O16 -0.00348 0.00778 0.07191
O17 0.01292 -0.03272 -0.01259
O18 -0.00086 -0.00712 -0.00063
Cr1 -0.00999 -0.00151 -0.00600
Cr2 -0.20199 -0.23957 0.27747
Cr3 -0.00092 -0.00051 0.00436
Cr4 0.01193 0.01856 -0.00074
Cr5 0.00220 0.00711 0.00246
La1 0.00224 -0.00682 -0.00648
La2 0.00570 0.00098 0.00414

O10 moved by 0.00571 0.00000 -0.01387; energy -39672.661343
O1 0.00648 0.00176 0.00182
O2 0.00890 0.00227 0.00448
O3 0.00140 0.00657 0.00526
O4 0.00407 -0.00277 0.00815
O5 -0.00163 -0.00407 -0.00528
O6 0.04275 -0.00138 0.01480
O7 -0.00175 0.00149 -0.00377
O8 0.00568 -0.00015 0.00067
O9 0.00042 -0.00037 -0.00049
O10 -0.24298 -0.28713 0.33159
O11 -0.00297 -0.00078 0.00019
O12 -0.00113 0.00242 0.00015
O13 0.00092 0.00373 -0.00248
O14 -0.00078 0.00069 -0.00047
O15 -0.00617 0.00448 -0.00793
O16 0.00192 -0.00737 -0.07616
O17 -0.01320 0.03288 0.01275
O18 0.00289 0.00703 -0.00073
Cr1 0.00580 0.00368 0.00434
Cr2 0.21764 0.25679 -0.28520
Cr3 -0.00334 -0.00181 -0.00633
Cr4 -0.00832 -0.01635 0.00626
Cr5 -0.00793 -0.00717 0.00037
La1 -0.00292 0.00417 0.00445
La2 -0.00577 0.00138 -0.00641

O10 moved by 0.01075 -0.01046 0.00001; energy -39672.663750
O1 0.00410 0.00022 0.00094
O2 -0.00123 -0.00022 0.00045
O3 -0.00240 -0.00307 -0.00193
O4 0.00842 -0.00145 0.00762
O5 0.00073 0.00022 0.00245
O6 -0.00274 0.02228 -0.01840
O7 -0.00018 -0.00021 -0.00064
O8 0.00130 0.00000 0.00016
O9 0.00012 0.00068 0.00021
O10 -0.03275 0.07337 -0.04146
O11 0.00416 -0.00199 0.00343
O12 0.00135 -0.00100 -0.00141
O13 0.00053 0.00036 0.00057
O14 0.00054 -0.00601 -0.00048
O15 0.00405 -0.00196 0.00219
O16 -0.00230 0.00243 -0.00995
O17 -0.01061 -0.01053 0.01065
O18 0.00165 0.00166 -0.00189
Cr1 -0.00487 0.00363 -0.00177
Cr2 0.02093 -0.08900 0.05640
Cr3 -0.00372 0.00301 -0.00736
Cr4 -0.00036 0.00237 0.00387
Cr5 -0.00281 0.00150 0.00298
La1 0.01836 0.00333 -0.00446
La2 -0.00230 0.00038 -0.00214

O10 moved by -0.01075 0.01046 -0.00001; energy -39672.663770
O1 -0.00015 0.00078 -0.00063
O2 -0.00187 -0.00045 -0.00018
O3 0.00295 0.00172 0.00235
O4 -0.00873 0.00271 -0.00642
O5 -0.00081 -0.00143 -0.00112
O6 -0.00026 -0.02127 0.01857
O7 -0.00133 0.00028 -0.00255
O8 0.00217 -0.00001 0.00084
O9 0.00014 -0.00009 -0.00019
O10 0.03364 -0.06896 0.03752
O11 -0.00374 0.00136 -0.00330
O12 -0.00117 -0.00030 0.00026
O13 0.00004 0.00095 -0.00010
O14 0.00023 0.00600 -0.00067
O15 -0.00008 0.00099 -0.00188
O16 0.00089 -0.00232 0.00726
O17 0.01092 0.01083 -0.01099
O18 0.00041 -0.00168 0.00045
Cr1 0.00071 -0.00141 0.00000
Cr2 -0.01881 0.08291 -0.04838
Cr3 -0.00048 -0.00530 0.00558
Cr4 0.00400 -0.00004 0.00158
Cr5 -0.00290 -0.00147 -0.00005
La1 -0.01812 -0.00575 0.00213
La2 0.00231 0.00195 -0.00006

O10 moved by 0.01075 0.01046 0.00001; energy -39672.661019
O1 0.00819 0.00234 0.00252
O2 0.01319 0.00296 0.00604
O3 0.00687 0.01910 0.01271
O4 0.00890 -0.00583 0.01164
O5 -0.00225 -0.00426 -0.00611
O6 0.05006 0.00416 0.00332
O7 -0.00217 0.00282 -0.00506
O8 0.01101 0.00110 0.00311
O9 0.00100 -0.00098 -0.00073
O10 -0.28982 -0.33710 0.28602
O11 -0.00155 -0.00437 0.00188
O12 -0.00289 0.00406 0.00142
O13 0.00076 0.00570 -0.00372
O14 -0.00113 -0.00085 -0.00070
O15 -0.00936 0.00360 -0.00943
O16 -0.03062 -0.04400 -0.06220
O17 -0.00585 0.05146 0.00243
O18 0.00316 0.00896 -0.00048
Cr1 0.01002 0.00564 0.00598
Cr2 0.26124 0.31016 -0.23548
Cr3 -0.00447 -0.00096 -0.01001
Cr4 -0.01130 -0.02362 0.00487
Cr5 -0.01368 -0.01359 -0.00328
La1 0.00747 0.01367 0.00209
La2 -0.00680 -0.00019 -0.00680

O10 moved by -0.01075 -0.01046 -0.00001; energy -39672.661099
O1 -0.00427 -0.00135 -0.00222
O2 -0.01659 -0.00369 -0.00590
O3 -0.00637 -0.02082 -0.01252
O4 -0.00900 0.00723 -0.01044
O5 0.00217 0.00305 0.00745
O6 -0.05229 -0.00323 -0.00347
O7 0.00066 -0.00275 0.00186
O8 -0.00772 -0.00114 -0.00218
O9 -0.00093 0.00175 0.00087
O10 0.27923 0.32176 -0.26647
O11 0.00172 0.00399 -0.00206
O12 0.00309 -0.00538 -0.00260
O13 -0.00017 -0.00449 0.00424
O14 0.00193 0.00099 -0.00045
O15 0.01367 -0.00466 0.00995
O16 0.02838 0.04297 0.05858
O17 0.00585 -0.05152 -0.00256
O18 -0.00113 -0.00919 -0.00094
Cr1 -0.01442 -0.00367 -0.00770
Cr2 -0.24474 -0.29394 0.22057
Cr3 0.00026 -0.00149 0.00815
Cr4 0.01510 0.02615 0.00061
Cr5 0.00816 0.01382 0.00624
La1 -0.00949 -0.01708 -0.00359
La2 0.00685 0.00268 0.00461

O14 moved by 0.01075 -0.01046 0.00001; energy -39672.661902
O1 -0.03537 0.01206 -0.01384
O2 -0.00693 -0.00373 -0.00099
O3 0.00237 -0.00489 -0.00019
O4 0.00470 -0.01366 0.03247
O5 -0.01419 -0.00857 -0.03830
O6 0.00676 -0.00356 0.00209
O7 -0.00555 0.00061 -0.00721
O8 0.00255 -0.00097 0.00066
O9 0.00873 -0.03163 -0.00653
O10 0.00277 -0.00274 0.00193
O11 -0.02476 -0.02929 0.02001
O12 -0.00393 -0.00231 -0.00187
O13 -0.00169 -0.00396 0.00053
O14 -0.10076 0.35350 0.03652
O15 0.05034 -0.01469 0.00853
O16 0.00596 -0.00166 0.00556
O17 0.00155 -0.00410 0.00039
O18 0.00197 -0.00129 -0.00088
Cr1 0.09617 -0.21121 -0.04598
Cr2 -0.01178 0.00624 -0.00513
Cr3 0.01363 -0.08917 0.00733
Cr4 0.01074 0.00469 0.00630
Cr5 -0.00401 0.00529 0.00154
La1 -0.02983 0.02217 -0.01601
La2 0.03054 0.02284 0.01310

O14 moved by -0.01075 0.01046 -0.00001; energy -39672.661811
O1 0.03930 -0.01049 0.01401
O2 0.00386 0.00311 0.00125
O3 -0.00181 0.00365 0.00064
O4 -0.00492 0.01492 -0.03107
O5 0.01465 0.00720 0.04077
O6 -0.00998 0.00428 -0.00186
O7 0.00408 -0.00054 0.00404
O8 0.00095 0.00099 0.00035
O9 -0.00898 0.03180 0.00677
O10 -0.00259 0.00407 -0.00314
O11 0.02581 0.02948 -0.02069
O12 0.00418 0.00105 0.00073
O13 0.00231 0.00535 -0.00007
O14 0.10874 -0.36989 -0.04372
O15 -0.04809 0.01430 -0.00846
O16 -0.00755 0.00161 -0.00888
O17 -0.00150 0.00419 -0.00055
O18 0.00008 0.00130 -0.00055
Cr1 -0.10589 0.23175 0.04933
Cr2 0.01557 -0.00870 0.01072
Cr3 -0.01847 0.08409 -0.00867
Cr4 -0.00722 -0.00248 -0.00080
Cr5 -0.00174 -0.00538 0.00136
La1 0.03028 -0.02481 0.01403
La2 -0.03110 -0.02085 -0.01552

O14 moved by -0.00571 0.00000 0.01387; energy -39672.663185
O1 -0.00297 -0.00311 -0.00363
O2 -0.00264 -0.00067 -0.00014
O3 0.00062 -0.00089 0.00047
O4 -0.00315 -0.01605 0.00554
O5 -0.00315 0.01605 0.00554
O6 -0.00264 0.00067 -0.00014
O7 -0.00125 -0.00076 -0.00222
O8 0.00161 0.00000 0.00053
O9 0.01338 0.00499 -0.01350
O10 0.00045 0.00096 -0.00104
O11 0.01338 -0.00499 -0.01350
O12 0.00045 -0.00096 -0.00104
O13 0.00062 0.00089 0.00047
O14 0.10775 0.00000 -0.11689
O15 -0.00297 0.00311 -0.00363
O16 -0.00125 0.00076 -0.00222
O17 -0.00032 0.00000 -0.00008
O18 0.00059 0.00000 -0.00054
Cr1 -0.05937 0.09768 0.06943
Cr2 0.00310 -0.00178 0.00423
Cr3 -0.05937 -0.09768 0.06943
Cr4 0.00310 0.00178 0.00423
Cr5 -0.00290 0.00000 0.00085
La1 -0.00155 -0.00036 -0.00106
La2 -0.00155 0.00036 -0.00106

O14 moved by 0.00571 0.00000 -0.01387; energy -39672.663197
O1 0.00696 0.00414 0.00387
O2 -0.00048 0.00000 0.00040
O3 -0.00005 -0.00042 -0.00003
O4 0.00305 0.01688 -0.00411
O5 0.00305 -0.01688 -0.00411
O6 -0.00048 0.00000 0.00040
O7 -0.00025 0.00084 -0.00096
O8 0.00191 0.00000 0.00048
O9 -0.01302 -0.00427 0.01345
O10 -0.00025 0.00034 -0.00014
O11 -0.01302 0.00427 0.01345
O12 -0.00025 -0.00034 -0.00014
O13 -0.00005 0.00042 -0.00003
O14 -0.10689 0.00000 0.11753
O15 0.00696 -0.00414 0.00387
O16 -0.00025 -0.00084 -0.00096
O17 0.00041 0.00000 -0.00008
O18 0.00147 0.00000 -0.00089
Cr1 0.05498 -0.09315 -0.07211
Cr2 0.00051 -0.00051 0.00126
Cr3 0.05498 0.09315 -0.07211
Cr4 0.00051 0.00051 0.00126
Cr5 -0.00284 0.00000 0.00208
La1 0.00151 -0.00198 -0.00118
La2 0.00151 0.00198 -0.00118

O17 moved by 0.01075 -0.01046 0.00001; energy -39672.661729
O1 -0.00370 -0.00268 -0.00103
O2 -0.04407 0.00947 -0.01413
O3 -0.00291 -0.00523 -0.00258
O4 -0.00494 0.00116 -0.00500
O5 0.00684 -0.00228 0.00799
O6 0.04808 -0.01511 0.01039
O7 0.00471 -0.01892 0.03249
O8 0.00292 0.00386 0.00243
O9 -0.00431 -0.00122 -0.00123
O10 -0.02853 -0.02828 0.02308
O11 0.00302 -0.00381 0.00252
O12 0.01187 -0.03400 -0.01053
O13 0.00373 -0.00473 0.00319
O14 0.00193 -0.00420 -0.00023
O15 0.01071 -0.00413 0.00229
O16 -0.01641 -0.01196 -0.04316
O17 -0.09749 0.39762 0.03201
O18 0.00140 0.00003 -0.00045
Cr1 -0.01649 0.00889 -0.00866
Cr2 0.10004 -0.24627 -0.04190
Cr3 0.00761 0.00236 0.00246
Cr4 0.01934 -0.09353 0.01214
Cr5 -0.00431 0.00285 0.00102
La1 0.03389 0.02300 0.01584
La2 -0.03295 0.02709 -0.01893

O17 moved by -0.01075 0.01046 -0.00001; energy -39672.661810
O1 0.00762 0.00364 0.00134
O2 0.04117 -0.01068 0.01453
O3 0.00343 0.00376 0.00294
O4 0.00481 0.00009 0.00627
O5 -0.00682 0.00101 -0.00657
O6 -0.04949 0.01514 -0.00984
O7 -0.00607 0.01902 -0.03581
O8 0.00031 -0.00380 -0.00158
O9 0.00447 0.00180 0.00123
O10 0.02781 0.02884 -0.02344
O11 -0.00277 0.00315 -0.00245
O12 -0.01123 0.03321 0.00919
O13 -0.00310 0.00606 -0.00274
O14 -0.00112 0.00409 -0.00092
O15 -0.00663 0.00307 -0.00195
O16 0.01434 0.01193 0.03876
O17 0.09059 -0.38103 -0.02716
O18 0.00062 -0.00003 -0.00090
Cr1 0.01210 -0.00639 0.00674
Cr2 -0.09129 0.22463 0.04320
Cr3 -0.01172 -0.00462 -0.00429
Cr4 -0.01487 0.09930 -0.00708
Cr5 -0.00116 -0.00282 0.00196
La1 -0.03341 -0.02488 -0.01784
La2 0.03239 -0.02451 0.01643

O17 moved by -0.00571 0.00000 0.01387; energy -39672.663356
O1 0.00126 0.00014 -0.00003
O2 -0.00550 -0.00434 -0.00294
O3 0.00052 0.00097 0.00118
O4 -0.00055 -0.00009 0.00002
O5 -0.00055 0.00009 0.00002
O6 -0.00550 0.00434 -0.00294
O7 -0.00311 -0.01755 0.00130
O8 0.00767 0.00000 0.00804
O9 0.00047 -0.00011 -0.00047
O10 0.01307 -0.00616 -0.01327
O11 0.00047 0.00011 -0.00047
O12 0.01307 0.00616 -0.01327
O13 0.00052 -0.00097 0.00118
O14 0.00018 0.00000 -0.00051
O15 0.00126 -0.00014 -0.00003
O16 -0.00311 0.01755 0.00130
O17 0.08846 0.00000 -0.10146
O18 0.00229 0.00000 -0.00271
Cr1 -0.00123 0.00046 0.00049
Cr2 -0.04899 0.08413 0.06285
Cr3 -0.00123 -0.00046 0.00049
Cr4 -0.04899 -0.08413 0.06285
Cr5 -0.00792 0.00000 0.00123
La1 -0.00130 -0.00321 -0.00143
La2 -0.00130 0.00321 -0.00143

O17 moved by 0.00571 0.00000 -0.01387; energy -39672.663371
O1 0.00272 0.00086 0.00034
O2 0.00235 0.00365 0.00324
O3 0.00007 -0.00227 -0.00071
O4 0.00046 0.00133 0.00127
O5 0.00046 -0.00133 0.00127
O6 0.00235 -0.00365 0.00324
O7 0.00162 0.01805 -0.00459
O8 -0.00406 0.00000 -0.00692
O9 -0.00025 0.00073 0.00050
O10 -0.01294 0.00756 0.01212
O11 -0.00025 -0.00073 0.00050
O12 -0.01294 -0.00756 0.01212
O13 0.00007 0.00227 -0.00071
O14 0.00058 0.00000 -0.00064
O15 0.00272 -0.00086 0.00034
O16 0.00162 -0.01805 -0.00459
O17 -0.08766 0.00000 0.09904
O18 -0.00020 0.00000 0.00126
Cr1 -0.00297 0.00186 -0.00231
Cr2 0.05229 -0.08735 -0.05628
Cr3 -0.00297 -0.00186 -0.00231
Cr4 0.05229 0.08735 -0.05628
Cr5 0.00215 0.00000 0.00171
La1 0.00123 0.00085 -0.00078
La2 0.00123 -0.00085 -0.00078

O18 moved by 0.01075 -0.01046 0.00001; energy -39672.663093
O1 0.01675 -0.00253 0.00601
O2 0.01089 -0.00376 0.00675
O3 0.00152 -0.01289 -0.02276
O4 0.00191 -0.00246 0.00598
O5 -0.00182 -0.00495 -0.00542
O6 -0.00991 0.00243 -0.00417
O7 0.00244 -0.00528 0.00742
O8 0.02374 0.00292 -0.01640
O9 0.00501 -0.00556 -0.00341
O10 -0.00375 -0.00229 0.00171
O11 -0.00208 -0.00128 0.00130
O12 0.00677 -0.00518 -0.00468
O13 -0.02115 0.03183 -0.00168
O14 0.00133 -0.00129 -0.00053
O15 -0.00072 0.00246 -0.00052
O16 -0.00154 -0.00216 -0.00531
O17 0.00045 -0.00002 0.00108
O18 -0.13645 0.09374 0.11997
Cr1 -0.00177 0.00224 0.00101
Cr2 0.00610 -0.00124 0.00280
Cr3 -0.01299 0.00364 -0.00263
Cr4 -0.00965 0.00539 -0.00182
Cr5 0.12051 -0.06903 -0.08893
La1 0.00290 -0.01547 -0.00026
La2 0.00149 -0.00929 0.00452

O18 moved by -0.01075 0.01046 -0.00001; energy -39672.663075
O1 -0.01250 0.00346 -0.00556
O2 -0.01391 0.00314 -0.00656
O3 -0.00090 0.01137 0.02353
O4 -0.00198 0.00366 -0.00459
O5 0.00168 0.00359 0.00654
O6 0.00677 -0.00168 0.00443
O7 -0.00390 0.00526 -0.01047
O8 -0.02043 -0.00314 0.01805
O9 -0.00473 0.00610 0.00340
O10 0.00395 0.00355 -0.00288
O11 0.00224 0.00065 -0.00123
O12 -0.00645 0.00380 0.00345
O13 0.02185 -0.03035 0.00172
O14 -0.00055 0.00130 -0.00063
O15 0.00454 -0.00347 0.00079
O16 0.00005 0.00207 0.00210
O17 -0.00034 -0.00008 -0.00118
O18 0.13955 -0.09153 -0.12511
Cr1 -0.00231 0.00008 -0.00277
Cr2 -0.00258 -0.00104 0.00263
Cr3 0.00866 -0.00593 0.00079
Cr4 0.01307 -0.00295 0.00723
Cr5 -0.12792 0.06800 0.09535
La1 -0.00260 0.01412 -0.00211
La2 -0.00130 0.00997 -0.00692

O18 moved by -0.00571 0.00000 0.01387; energy -39672.660924
O1 -0.00235 0.00200 -0.00266
O2 0.00428 -0.00201 0.00511
O3 0.00146 0.04709 0.04497
O4 0.00041 -0.00071 0.00253
O5 0.00041 0.00071 0.00253
O6 0.00428 0.00201 0.00511
O7 -0.00154 0.00229 -0.00390
O8 -0.03935 0.00000 -0.01523
O9 -0.00063 0.00279 0.00056
O10 -0.00128 0.00115 -0.00030
O11 -0.00063 -0.00279 0.00056
O12 -0.00128 -0.00115 -0.00030
O13 0.00146 -0.04709 0.04497
O14 -0.00033 0.00000 -0.00051
O15 -0.00235 -0.00200 -0.00266
O16 -0.00154 -0.00229 -0.00390
O17 0.00012 0.00000 -0.00255
O18 0.24294 0.00000 -0.39332
Cr1 0.00191 0.00301 -0.00208
Cr2 -0.00003 0.00277 0.00481
Cr3 0.00191 -0.00301 -0.00208
Cr4 -0.00003 -0.00277 0.00481
Cr5 -0.21353 0.00000 0.32403
La1 0.00285 0.00795 -0.00524
La2 0.00285 -0.00795 -0.00524

O18 moved by 0.00571 0.00000 -0.01387; energy -39672.661122
O1 0.00613 -0.00092 0.00293
O2 -0.00730 0.00136 -0.00474
O3 -0.00047 -0.04702 -0.04384
O4 -0.00049 0.00193 -0.00121
O5 -0.00049 -0.00193 -0.00121
O6 -0.00730 -0.00136 -0.00474
O7 0.00003 -0.00218 0.00068
O8 0.04167 0.00000 0.01513
O9 0.00083 -0.00215 -0.00050
O10 0.00140 0.00012 -0.00083
O11 0.00083 0.00215 -0.00050
O12 0.00140 -0.00012 -0.00083
O13 -0.00047 0.04702 -0.04384
O14 0.00109 0.00000 -0.00064
O15 0.00613 0.00092 0.00293
O16 0.00003 0.00218 0.00068
O17 -0.00005 0.00000 0.00236
O18 -0.22072 0.00000 0.36416
Cr1 -0.00597 -0.00065 0.00026
Cr2 0.00357 -0.00499 0.00067
Cr3 -0.00597 0.00065 0.00026
Cr4 0.00357 0.00499 0.00067
Cr5 0.18770 0.00000 -0.29280
La1 -0.00261 -0.00980 0.00248
La2 -0.00261 0.00980 0.00248

Cr1 moved by -0.00571 0.00000 0.01387; energy -39672.657165
O1 -0.01122 -0.00048 -0.00143
O2 -0.00253 -0.00075 0.00072
O3 0.00069 -0.00026 0.00104
O4 0.00084 -0.00407 0.01144
O5 0.04512 0.06251 0.46807
O6 0.00322 -0.00327 -0.00259
O7 0.00332 -0.00281 0.00379
O8 0.00235 0.00052 0.00105
O9 0.00642 -0.00414 -0.00510
O10 0.00152 0.00167 -0.00196
O11 -0.16902 -0.24948 0.26305
O12 -0.00894 0.00087 0.00056
O13 -0.00017 0.00319 0.00273
O14 -0.05565 0.05846 0.07054
O15 -0.13330 -0.00039 0.06513
O16 0.00097 -0.00261 -0.00172
O17 -0.00152 0.00080 0.00033
O18 0.00392 0.00059 -0.00230
Cr1 0.32747 0.09493 -0.89751
Cr2 -0.00479 -0.00078 0.00683
Cr3 0.01110 0.02185 -0.00990
Cr4 0.01099 -0.00044 -0.00740
Cr5 -0.00559 -0.00372 0.00251
La1 -0.01259 0.00586 -0.01001
La2 -0.01266 0.02194 0.04217

Cr1 moved by 0.00571 0.00000 -0.01387; energy -39672.657223
O1 0.01483 0.00139 0.00165
O2 -0.00076 0.00003 -0.00053
O3 -0.00013 -0.00115 -0.00063
O4 -0.00085 0.00534 -0.00979
O5 -0.03574 -0.05636 -0.43496
O6 -0.00596 0.00365 0.00297
O7 -0.00500 0.00291 -0.00723
O8 0.00110 -0.00054 -0.00006
O9 -0.00610 0.00460 0.00503
O10 -0.00115 -0.00038 0.00078
O11 0.18031 0.26805 -0.27331
O12 0.00901 -0.00219 -0.00175
O13 0.00072 -0.00197 -0.00225
O14 0.05766 -0.06163 -0.07142
O15 0.13588 0.00009 -0.06584
O16 -0.00241 0.00268 -0.00127
O17 0.00160 -0.00080 -0.00047
O18 -0.00191 -0.00070 0.00088
Cr1 -0.35288 -0.11751 0.87474
Cr2 0.00792 -0.00142 -0.00165
Cr3 -0.01503 -0.02367 0.00770
Cr4 -0.00717 0.00268 0.01304
Cr5 -0.00005 0.00388 0.00040
La1 0.01271 -0.00826 0.00807
La2 0.01339 -0.01874 -0.04408

Cr1 moved by 0.01075 -0.01046 0.00001; energy -39672.658479
O1 0.03095 0.00601 0.00584
O2 -0.00443 0.00215 -0.00153
O3 -0.00447 -0.00027 -0.00252
O4 -0.00672 0.01364 -0.02123
O5 0.05486 -0.04650 0.00152
O6 -0.00676 0.00436 0.00205
O7 -0.00229 -0.00066 -0.00363
O8 -0.00011 0.00144 -0.00001
O9 -0.01739 0.01818 0.01147
O10 0.00130 0.00723 -0.00418
O11 0.01849 -0.09548 0.05058
O12 0.00032 0.00166 0.00090
O13 0.00279 -0.00110 0.00299
O14 0.12768 -0.20760 -0.06899
O15 0.39606 -0.05855 0.04558
O16 -0.00798 0.00679 -0.00447
O17 -0.00432 0.01777 -0.00067
O18 -0.00247 -0.00274 -0.00047
Cr1 -0.60587 0.49065 -0.06290
Cr2 0.01859 -0.02703 0.00581
Cr3 -0.02490 -0.09144 0.01718
Cr4 0.00679 -0.01049 0.00968
Cr5 0.00061 0.00134 0.00086
La1 0.05371 -0.03064 0.02850
La2 -0.02448 0.00127 -0.01235

Cr1 moved by -0.01075 0.01046 -0.00001; energy -39672.658581
O1 -0.02685 -0.00479 -0.00550
O2 0.00142 -0.00278 0.00181
O3 0.00511 -0.00089 0.00302
O4 0.00674 -0.01238 0.02276
O5 -0.05572 0.04331 -0.00264
O6 0.00346 -0.00370 -0.00196
O7 0.00086 0.00063 0.00059
O8 0.00354 -0.00144 0.00101
O9 0.01772 -0.01753 -0.01148
O10 -0.00116 -0.00606 0.00314
O11 -0.01774 0.09234 -0.05115
O12 0.00002 -0.00300 -0.00209
O13 -0.00219 0.00266 -0.00261
O14 -0.12044 0.18803 0.06156
O15 -0.41795 0.05290 -0.05069
O16 0.00645 -0.00695 0.00110
O17 0.00435 -0.01801 0.00050
O18 0.00449 0.00280 -0.00095
Cr1 0.62236 -0.45759 0.07580
Cr2 -0.01487 0.02502 -0.00014
Cr3 0.02006 0.08761 -0.01889
Cr4 -0.00327 0.01300 -0.00421
Cr5 -0.00629 -0.00159 0.00206
La1 -0.05391 0.02808 -0.03091
La2 0.02379 0.00032 0.00989

Cr1 moved by 0.01075 0.01046 0.00001; energy -39672.656764
O1 -0.01192 -0.00414 -0.00624
O2 -0.01675 -0.00394 -0.00492
O3 -0.00492 -0.01152 -0.00709
O4 0.00198 -0.00473 0.00716
O5 0.08646 0.08358 0.14347
O6 0.01496 -0.00524 0.00542
O7 -0.01379 0.00360 -0.01668
O8 -0.00289 -0.00151 -0.00123
O9 0.00456 -0.00790 -0.00404
O10 0.00834 0.00936 -0.00521
O11 0.25235 0.35910 -0.25203
O12 -0.00402 -0.00222 -0.00187
O13 -0.00164 -0.01415 0.00363
O14 -0.00566 0.10838 0.02356
O15 0.37831 0.03677 0.04026
O16 0.00338 0.00815 0.01162
O17 -0.00022 0.00675 -0.00005
O18 -0.00602 -0.00860 0.00082
Cr1 -0.77328 -0.65010 0.03678
Cr2 -0.01697 -0.01061 -0.00936
Cr3 0.00861 0.05506 -0.00385
Cr4 0.02118 -0.00333 0.01988
Cr5 0.00839 0.02088 0.00217
La1 0.02162 -0.00777 0.01592
La2 0.04790 0.04411 0.00190

Cr1 moved by -0.01075 -0.01046 -0.00001; energy -39672.656846
O1 0.01517 0.00529 0.00644
O2 0.01363 0.00324 0.00516
O3 0.00559 0.01013 0.00752
O4 -0.00199 0.00585 -0.00561
O5 -0.08695 -0.08427 -0.13904
O6 -0.01793 0.00583 -0.00505
O7 0.01194 -0.00343 0.01324
O8 0.00645 0.00149 0.00225
O9 -0.00415 0.00819 0.00391
O10 -0.00808 -0.00821 0.00418
O11 -0.23881 -0.33690 0.22963
O12 0.00427 0.00091 0.00064
O13 0.00220 0.01529 -0.00319
O14 0.00835 -0.11225 -0.02602
O15 -0.39627 -0.03317 -0.04438
O16 -0.00481 -0.00834 -0.01483
O17 0.00038 -0.00674 -0.00010
O18 0.00815 0.00867 -0.00221
Cr1 0.77580 0.62794 -0.01288
Cr2 0.02033 0.00852 0.01470
Cr3 -0.01178 -0.05681 0.00183
Cr4 -0.01758 0.00553 -0.01405
Cr5 -0.01425 -0.02074 0.00069
La1 -0.02212 0.00589 -0.01845
La2 -0.04758 -0.04192 -0.00435

Cr2 moved by -0.00571 0.00000 0.01387; energy -39672.657258
O1 0.00131 0.00038 0.00081
O2 -0.01142 -0.00156 -0.00121
O3 0.00216 0.00268 0.00260
O4 0.00419 -0.00215 0.00675
O5 0.00126 -0.00325 -0.00021
O6 -0.14388 0.01116 0.06196
O7 -0.00003 -0.00549 0.00712
O8 0.00249 -0.00067 -0.00360
O9 -0.00885 0.00232 0.00109
O10 -0.19223 -0.25910 0.29729
O11 0.00126 0.00049 -0.00074
O12 0.00623 -0.00421 -0.00564
O13 0.00153 0.00105 -0.00115
O14 -0.00119 0.00141 -0.00028
O15 0.00536 -0.00300 -0.00296
O16 0.04292 0.06984 0.41349
O17 -0.05154 0.05704 0.05892
O18 0.00001 0.00126 0.00173
Cr1 -0.00721 0.00082 0.00392
Cr2 0.36624 0.09420 -0.86719
Cr3 0.00675 -0.00387 -0.01126
Cr4 0.01150 0.02090 -0.00053
Cr5 -0.00136 -0.00166 0.00196
La1 -0.02231 0.01334 0.04681
La2 -0.01325 0.00806 -0.00967

Cr2 moved by 0.00571 0.00000 -0.01387; energy -39672.657176
O1 0.00283 0.00068 -0.00043
O2 0.00874 0.00099 0.00158
O3 -0.00153 -0.00393 -0.00209
O4 -0.00410 0.00336 -0.00518
O5 -0.00140 0.00186 0.00130
O6 0.14208 -0.01165 -0.06031
O7 -0.00157 0.00561 -0.01065
O8 0.00059 0.00051 0.00444
O9 0.00919 -0.00167 -0.00103
O10 0.17941 0.24015 -0.28512
O11 -0.00120 -0.00108 0.00077
O12 -0.00617 0.00310 0.00459
O13 -0.00095 0.00047 0.00145
O14 0.00196 -0.00144 -0.00089
O15 -0.00173 0.00223 0.00314
O16 -0.05435 -0.07871 -0.44593
O17 0.05082 -0.05493 -0.05976
O18 0.00201 -0.00119 -0.00307
Cr1 0.00347 0.00141 -0.00540
Cr2 -0.33907 -0.06730 0.88806
Cr3 -0.01114 0.00158 0.00928
Cr4 -0.00827 -0.01929 0.00631
Cr5 -0.00402 0.00151 0.00105
La1 0.02137 -0.01650 -0.04930
La2 0.01303 -0.00579 0.00721

Cr2 moved by 0.01075 -0.01046 0.00001; energy -39672.658173
O1 -0.00100 0.00279 -0.00165
O2 0.02622 0.00593 0.00622
O3 0.00283 -0.00278 -0.00039
O4 -0.00175 0.00005 -0.00176
O5 -0.00741 0.00650 -0.00180
O6 0.45400 -0.08138 0.05199
O7 -0.00842 0.01529 -0.02603
O8 0.00453 -0.00435 0.00449
O9 0.00051 0.00243 0.00142
O10 0.03154 -0.07230 0.03685
O11 0.00137 0.00688 -0.00379
O12 -0.01917 0.01804 0.01254
O13 -0.00480 0.00147 0.00023
O14 -0.00382 0.01727 -0.00083
O15 -0.00209 0.00305 0.00219
O16 0.05437 -0.04601 -0.00532
O17 0.12085 -0.19610 -0.05051
O18 -0.00040 -0.00608 -0.00561
Cr1 0.01419 -0.02540 0.00055
Cr2 -0.67436 0.48305 -0.06427
Cr3 0.00228 -0.01231 0.00674
Cr4 -0.02045 -0.09225 0.01624
Cr5 -0.00425 0.00557 0.00378
La1 -0.02266 -0.00012 -0.01235
La2 0.05789 -0.02927 0.03110

Cr2 moved by -0.01075 0.01046 -0.00001; energy -39672.658100
O1 0.00487 -0.00181 0.00194
O2 -0.02943 -0.00677 -0.00601
O3 -0.00231 0.00124 0.00075
O4 0.00158 0.00130 0.00293
O5 0.00735 -0.00764 0.00329
O6 -0.42667 0.08461 -0.04607
O7 0.00679 -0.01523 0.02262
O8 -0.00123 0.00434 -0.00357
O9 -0.00043 -0.00176 -0.00136
O10 -0.03104 0.07610 -0.03797
O11 -0.00109 -0.00738 0.00370
O12 0.01926 -0.01937 -0.01366
O13 0.00535 -0.00034 0.00032
O14 0.00465 -0.01708 -0.00031
O15 0.00626 -0.00407 -0.00172
O16 -0.05499 0.04792 0.00421
O17 -0.12701 0.21671 0.05541
O18 0.00246 0.00599 0.00421
Cr1 -0.01850 0.02744 -0.00259
Cr2 0.65154 -0.51527 0.05687
Cr3 -0.00640 0.00976 -0.00855
Cr4 0.02472 0.09611 -0.01080
Cr5 -0.00129 -0.00532 -0.00085
La1 0.02334 -0.00134 0.01039
La2 -0.05776 0.03182 -0.03315

Cr2 moved by 0.01075 0.01046 0.00001; energy -39672.657016
O1 -0.01377 -0.00230 -0.00519
O2 -0.01663 -0.00579 -0.00532
O3 -0.00637 -0.02358 -0.01225
O4 -0.01212 0.00342 -0.01375
O5 0.00375 0.00689 0.01293
O6 0.39125 0.00912 0.04404
O7 0.00114 -0.00538 0.00482
O8 -0.01400 -0.00129 -0.00352
O9 -0.00425 -0.00155 -0.00086
O10 0.23512 0.30468 -0.23957
O11 0.00814 0.00867 -0.00482
O12 0.00382 -0.00787 -0.00423
O13 -0.00245 -0.00256 0.00381
O14 -0.00010 0.00610 -0.00024
O15 0.01804 -0.00545 0.00544
O16 0.09097 0.08952 0.15722
O17 -0.01229 0.12789 0.02137
O18 -0.00460 -0.01012 -0.00150
Cr1 -0.02025 -0.00890 -0.01304
Cr2 -0.77055 -0.60035 0.00756
Cr3 0.01796 -0.00484 0.01540
Cr4 0.01440 0.05838 0.00071
Cr5 0.01892 0.01914 0.01109
La1 0.05364 0.05274 0.00639
La2 0.02019 -0.00657 0.01354

Cr2 moved by -0.01075 -0.01046 -0.00001; energy -39672.656937
O1 0.01774 0.00333 0.00552
O2 0.01417 0.00504 0.00573
O3 0.00707 0.02239 0.01273
O4 0.01233 -0.00227 0.01529
O5 -0.00389 -0.00802 -0.01161
O6 -0.37533 -0.01439 -0.03985
O7 -0.00274 0.00560 -0.00828
O8 0.01727 0.00122 0.00456
O9 0.00443 0.00217 0.00095
O10 -0.24803 -0.32294 0.26097
O11 -0.00798 -0.00914 0.00472
O12 -0.00383 0.00689 0.00325
O13 0.00291 0.00400 -0.00339
O14 0.00082 -0.00614 -0.00092
O15 -0.01421 0.00452 -0.00524
O16 -0.09240 -0.09016 -0.16490
O17 0.01008 -0.12309 -0.02031
O18 0.00658 0.01008 0.00004
Cr1 0.01628 0.01102 0.01135
Cr2 0.77096 0.61968 -0.02605
Cr3 -0.02217 0.00260 -0.01754
Cr4 -0.01175 -0.05665 0.00492
Cr5 -0.02442 -0.01920 -0.00818
La1 -0.05412 -0.05500 -0.00834
La2 -0.01979 0.00843 -0.01543

Cr5 moved by 0.01075 -0.01046 0.00001; energy -39672.656843
O1 -0.01713 0.00215 -0.00495
O2 -0.01222 0.00077 -0.00370
O3 0.02456 -0.19529 -0.07275
O4 -0.00200 0.00382 -0.00423
O5 0.00082 0.00287 0.00402
O6 0.01290 -0.00495 0.00597
O7 -0.00642 0.01004 -0.01206
O8 0.45171 -0.06440 0.11341
O9 -0.00763 0.01312 0.00519
O10 0.00065 0.00265 -0.00186
O11 0.00641 0.00681 -0.00175
O12 -0.01133 0.01267 0.00406
O13 0.11690 -0.30850 0.14333
O14 -0.00074 0.00526 -0.00107
O15 0.00765 -0.00385 0.00192
O16 -0.00112 -0.00007 0.00064
O17 -0.00153 0.00302 -0.00460
O18 0.12642 -0.06829 -0.10709
Cr1 -0.00567 -0.00448 -0.00164
Cr2 -0.00005 0.00373 0.00420
Cr3 0.01623 -0.01481 0.00164
Cr4 0.02376 -0.01775 0.01165
Cr5 -0.72404 0.68044 -0.06276
La1 -0.00554 -0.00620 -0.01202
La2 0.00739 -0.05880 -0.00552

Cr5 moved by -0.01075 0.01046 -0.00001; energy -39672.656902
O1 0.02078 -0.00115 0.00524
O2 0.00924 -0.00155 0.00384
O3 -0.02120 0.20072 0.07803
O4 0.00184 -0.00251 0.00538
O5 -0.00084 -0.00405 -0.00262
O6 -0.01590 0.00560 -0.00571
O7 0.00491 -0.00992 0.00882
O8 -0.47363 0.06005 -0.12050
O9 0.00778 -0.01259 -0.00514
O10 -0.00036 -0.00126 0.00063
O11 -0.00606 -0.00730 0.00178
O12 0.01144 -0.01378 -0.00519
O13 -0.11390 0.29057 -0.13070
O14 0.00152 -0.00541 -0.00009
O15 -0.00345 0.00282 -0.00154
O16 -0.00036 0.00006 -0.00380
O17 0.00162 -0.00264 0.00451
O18 -0.12205 0.06874 0.10103
Cr1 0.00122 0.00678 -0.00024
Cr2 0.00369 -0.00635 0.00129
Cr3 -0.02020 0.01264 -0.00333
Cr4 -0.02037 0.01977 -0.00619
Cr5 0.73594 -0.66314 0.06197
La1 0.00581 0.00336 0.00988
La2 -0.00753 0.06053 0.00266

Cr5 moved by -0.00571 0.00000 0.01387; energy -39672.658717
O1 0.00611 -0.00151 0.00250
O2 -0.00549 0.00071 -0.00283
O3 0.00557 0.12910 0.13788
O4 -0.00023 0.00129 -0.00009
O5 -0.00023 -0.00129 -0.00009
O6 -0.00549 -0.00071 -0.00283
O7 -0.00057 -0.00073 -0.00129
O8 -0.08742 0.00000 0.05046
O9 0.00074 -0.00110 -0.00030
O10 0.00089 -0.00050 -0.00131
O11 0.00074 0.00110 -0.00030
O12 0.00089 0.00050 -0.00131
O13 0.00557 -0.12910 0.13788
O14 0.00110 0.00000 -0.00089
O15 0.00611 0.00151 0.00250
O16 -0.00057 0.00073 -0.00129
O17 0.00028 0.00000 0.00181
O18 -0.17356 0.00000 0.29875
Cr1 -0.00587 -0.00009 -0.00030
Cr2 0.00399 -0.00259 0.00366
Cr3 -0.00587 0.00009 -0.00030
Cr4 0.00399 0.00259 0.00366
Cr5 0.28873 0.00000 -0.68247
La1 -0.01971 -0.03912 0.02826
La2 -0.01971 0.03912 0.02826

Cr5 moved by 0.00571 0.00000 -0.01387; energy -39672.658422
O1 -0.00233 0.00256 -0.00227
O2 0.00267 -0.00144 0.00324
O3 -0.00170 -0.12594 -0.13794
O4 0.00016 -0.00008 0.00142
O5 0.00016 0.00008 0.00142
O6 0.00267 0.00144 0.00324
O7 -0.00095 0.00087 -0.00197
O8 0.09493 0.00000 -0.05202
O9 -0.00050 0.00176 0.00034
O10 -0.00069 0.00184 0.00012
O11 -0.00050 -0.00176 0.00034
O12 -0.00069 -0.00184 0.00012
O13 -0.00170 0.12594 -0.13794
O14 -0.00033 0.00000 -0.00027
O15 -0.00233 -0.00256 -0.00227
O16 -0.00095 -0.00087 -0.00197
O17 -0.00019 0.00000 -0.00205
O18 0.19699 0.00000 -0.33071
Cr1 0.00180 0.00243 -0.00154
Cr2 -0.00070 0.00034 0.00191
Cr3 0.00180 -0.00243 -0.00154
Cr4 -0.00070 -0.00034 0.00191
Cr5 -0.32702 0.00000 0.71994
La1 0.02004 0.03816 -0.03074
La2 0.02004 -0.03816 -0.03074

La1 moved by -0.00571 0.00000 0.01387; energy -39672.663588
O1 0.00539 0.00110 0.00115
O2 -0.00202 0.00153 0.00646
O3 -0.00652 0.00077 -0.00175
O4 -0.00252 -0.00452 -0.01329
O5 -0.00099 -0.00169 -0.00281
O6 -0.00039 -0.00034 0.00043
O7 -0.00173 0.00110 -0.00472
O8 -0.00144 0.00047 -0.00188
O9 -0.00085 -0.01012 -0.00956
O10 -0.00680 0.00765 -0.01023
O11 -0.00232 -0.00319 0.00260
O12 -0.00186 0.00126 0.00158
O13 0.00120 -0.00319 0.00253
O14 -0.00027 0.00275 -0.00016
O15 -0.00057 -0.00200 0.00525
O16 -0.00380 0.00574 -0.01733
O17 -0.00075 -0.00487 -0.00020
O18 0.00398 0.00345 -0.00401
Cr1 0.00789 0.00157 -0.00056
Cr2 -0.00891 -0.00950 0.05537
Cr3 -0.01367 0.00923 0.04295
Cr4 0.01136 0.00254 0.00358
Cr5 -0.01313 0.00011 0.03450
La1 0.03621 -0.00141 -0.08791
La2 0.00246 0.00154 -0.00196

La1 moved by 0.00571 0.00000 -0.01387; energy -39672.663611
O1 -0.00141 -0.00010 -0.00083
O2 -0.00153 -0.00227 -0.00631
O3 0.00807 -0.00250 0.00058
O4 0.00221 0.00633 0.01422
O5 0.00093 0.00049 0.00419
O6 -0.00269 0.00103 -0.00017
O7 0.00020 -0.00098 0.00145
O8 0.00512 -0.00040 0.00294
O9 0.00033 0.01101 0.00979
O10 0.00796 -0.00583 0.00891
O11 0.00261 0.00269 -0.00264
O12 0.00199 -0.00246 -0.00267
O13 -0.00066 0.00478 -0.00220
O14 0.00105 -0.00291 -0.00100
O15 0.00493 0.00095 -0.00483
O16 0.00254 -0.00512 0.01460
O17 0.00085 0.00469 0.00006
O18 -0.00239 -0.00364 0.00333
Cr1 -0.01241 0.00074 -0.00125
Cr2 0.01270 0.00762 -0.04981
Cr3 0.00922 -0.01112 -0.04460
Cr4 -0.00745 -0.00020 0.00189
Cr5 0.00726 -0.00182 -0.03248
La1 -0.03695 -0.00157 0.08708
La2 -0.00251 0.00058 -0.00022

La1 moved by 0.01075 -0.01046 0.00001; energy -39672.663253
O1 -0.02853 0.00148 -0.00951
O2 -0.00251 -0.00374 0.00570
O3 0.01444 -0.00660 -0.00534
O4 0.00443 -0.01521 -0.00267
O5 -0.00368 -0.00143 -0.00806
O6 0.00857 -0.00001 0.00227
O7 -0.00406 0.00254 -0.00852
O8 0.01630 -0.00080 0.00518
O9 0.01611 0.00276 0.00577
O10 0.00390 -0.00965 0.00696
O11 -0.00299 -0.00202 0.00285
O12 -0.00561 0.00209 0.00145
O13 -0.00280 0.01515 -0.00804
O14 -0.00007 0.05387 -0.00255
O15 -0.01541 -0.00862 0.00607
O16 0.00469 -0.00981 0.00938
O17 0.00142 -0.00913 0.00105
O18 0.00550 -0.01345 -0.00331
Cr1 0.05367 -0.02644 0.00692
Cr2 -0.00933 0.01164 -0.02993
Cr3 0.03061 -0.05907 0.01799
Cr4 0.02231 0.00891 0.00619
Cr5 -0.02875 -0.02530 0.00448
La1 -0.09341 0.10687 -0.01170
La2 0.01515 -0.01404 0.00740

La1 moved by -0.01075 0.01046 -0.00001; energy -39672.663219
O1 0.03269 -0.00037 0.00988
O2 -0.00118 0.00291 -0.00577
O3 -0.01371 0.00484 0.00500
O4 -0.00485 0.01773 0.00286
O5 0.00353 0.00009 0.00922
O6 -0.01145 0.00062 -0.00196
O7 0.00249 -0.00238 0.00517
O8 -0.01279 0.00082 -0.00418
O9 -0.01794 -0.00136 -0.00510
O10 -0.00343 0.01122 -0.00834
O11 0.00310 0.00128 -0.00276
O12 0.00569 -0.00321 -0.00250
O13 0.00346 -0.01400 0.00864
O14 0.00077 -0.05408 0.00140
O15 0.02037 0.00713 -0.00477
O16 -0.00606 0.01000 -0.01227
O17 -0.00137 0.00932 -0.00119
O18 -0.00368 0.01236 0.00206
Cr1 -0.05724 0.02893 -0.00847
Cr2 0.01276 -0.01414 0.03548
Cr3 -0.03529 0.05738 -0.01964
Cr4 -0.01851 -0.00694 -0.00068
Cr5 0.02287 0.02564 -0.00174
La1 0.09503 -0.11029 0.00938
La2 -0.01527 0.01646 -0.00970

La1 moved by 0.01075 0.01046 0.00001; energy -39672.662973
O1 0.01145 0.00111 0.00252
O2 -0.02027 0.00512 0.00615
O3 0.00471 0.00642 0.01426
O4 0.00595 0.01017 0.01318
O5 -0.00347 -0.00317 -0.00569
O6 -0.03576 0.00071 -0.00999
O7 -0.00463 0.00102 -0.00980
O8 -0.01100 -0.00403 -0.00265
O9 -0.00019 0.01401 0.00850
O10 0.02447 0.00161 0.00641
O11 -0.00570 -0.00339 0.00171
O12 -0.00335 0.00130 0.00255
O13 0.00069 -0.01462 0.00816
O14 0.00159 0.00870 -0.00067
O15 0.00128 0.00177 0.00485
O16 0.00441 0.02168 0.00370
O17 -0.00033 -0.05908 -0.00277
O18 0.00046 0.01050 0.00798
Cr1 0.01799 -0.00416 0.00291
Cr2 0.04403 0.06541 0.01416
Cr3 -0.01136 -0.01692 -0.03012
Cr4 0.05891 0.03217 0.01085
Cr5 0.02473 0.03893 -0.03113
La1 -0.11803 -0.13352 -0.02104
La2 0.01339 0.01826 0.00599

La1 moved by -0.01075 -0.01046 -0.00001; energy -39672.663004
O1 -0.00775 -0.00016 -0.00227
O2 0.01618 -0.00615 -0.00684
O3 -0.00423 -0.00846 -0.01426
O4 -0.00621 -0.00849 -0.01235
O5 0.00346 0.00201 0.00718
O6 0.03251 0.00008 0.01020
O7 0.00318 -0.00103 0.00675
O8 0.01426 0.00406 0.00353
O9 0.00023 -0.01324 -0.00834
O10 -0.02165 0.00082 -0.00825
O11 0.00607 0.00299 -0.00181
O12 0.00363 -0.00269 -0.00377
O13 -0.00012 0.01589 -0.00765
O14 -0.00078 -0.00855 -0.00049
O15 0.00331 -0.00294 -0.00422
O16 -0.00563 -0.02039 -0.00546
O17 0.00050 0.05886 0.00260
O18 0.00135 -0.01256 -0.00925
Cr1 -0.02251 0.00615 -0.00478
Cr2 -0.03984 -0.06691 -0.00904
Cr3 0.00732 0.01443 0.02840
Cr4 -0.05593 -0.02978 -0.00560
Cr5 -0.03048 -0.03902 0.03520
La1 0.11650 0.13104 0.01872
La2 -0.01340 -0.01598 -0.00818
```

The force constants are Φ(iα, jβ) = −ΔF(jβ)/Δu(iα), with the forces at rest taken off. In the first cell the force on O1 changes by -0.09762 eV/Å along its shift, so its spring that way is 0.09762/0.015 = 6.508 eV/Å² from this one sense. The two senses are averaged, and symmetry supplies the other atoms.

An exact Φ is symmetric, and each row sums to zero over the atoms, since moving the whole crystal costs nothing. The raw one is asymmetric by 0.0017 eV/Å² in root mean square and 0.021 at most, and its sums miss zero by up to 0.00036. Both faults were taken out. That repair, weighted by the masses and applied to a mode's eigenvector, measures the mode's noise, which is taken as no less than the root-mean-square asymmetry divided by the mode's mean mass, weighted by the squared displacements. For the lowest mode its size is 0.000156 eV/Å²/amu, which is worth 521.47 × √0.000156 = 6.5 cm⁻¹. A mode whose frequency is under its own noise can't be told from zero.

Each site's own block of Φ gives the springs that hold it when all other atoms stand still, and the frequencies at which it would rattle alone:

| Site | Atoms | Principal springs (eV/Å²) | Lone frequencies (cm⁻¹) |
| --- | --- | --- | --- |
| O1 | 2 | 3.76 5.17 41.44 | 253 297 839 |
| O2 | 2 | 3.75 5.56 43.47 | 253 307 860 |
| O3 | 2 | 3.82 5.38 35.66 | 255 302 779 |
| O4 | 2 | 4.36 5.04 41.49 | 272 293 840 |
| O7 | 2 | 4.43 4.83 41.72 | 274 287 842 |
| O8 | 1 | 4.37 4.44 48.84 | 273 275 911 |
| O9 | 2 | 3.74 5.51 43.53 | 252 306 860 |
| O10 | 2 | 3.76 5.69 43.41 | 253 311 859 |
| O14 | 1 | 4.34 12.32 34.58 | 272 458 767 |
| O17 | 1 | 4.37 10.48 37.22 | 272 422 795 |
| O18 | 1 | 5.31 8.86 30.14 | 300 388 716 |
| Cr1 | 2 | 47.90 66.16 68.45 | 501 588 598 |
| Cr2 | 2 | 50.07 65.17 68.55 | 512 584 599 |
| Cr5 | 1 | 50.97 64.23 69.85 | 516 580 604 |
| La1 | 2 | 6.32 9.64 12.27 | 111 137 155 |

### The modes

Dividing Φ by the square roots of the two masses gives the dynamical matrix, whose eigenvalues are the squared frequencies. Three are the crystal's rigid translations, which leaves 72 optical modes. The matrix was first split by the point group's representations, so that each mode has a label however close two frequencies lie. By symmetry the optical modes are 38A′ + 34A″, allowed in both Raman and infrared spectra.

For the highest mode the eigenvalue is 4.0633 eV/Å²/amu, and 521.47 × √4.0633 = 1051.2 cm⁻¹. These are transverse frequencies, without the field of a long polar wave. The number of atoms that take part is the inverse of the sum of the squares of their shares of the kinetic energy.

| Mode | cm⁻¹ | THz | Symmetry | Allowed in | Atoms taking part | Kinetic energy and motion |
| --- | --- | --- | --- | --- | --- | --- |
| 1 | 41.1 | 1.23 | A″ | Raman and infrared | 10.3 | O 65%, Cr 29%; turns Cr₂O₇ groups |
| 2 | 43.4 | 1.30 | A″ | Raman and infrared | 11.7 | O 73%, Cr 26%; turns Cr₂O₇ groups |
| 3 | 61.6 | 1.85 | A′ | Raman and infrared | 16.1 | O 67%, Cr 30%; shifts Cr₂O₇ groups |
| 4 | 75.6 | 2.27 | A′ | Raman and infrared | 14.4 | O 81% |
| 5 | 84.1 | 2.52 | A′ | Raman and infrared | 9.3 | O 57%, Cr 32% |
| 6 | 86.8 | 2.60 | A″ | Raman and infrared | 5.6 | La 57%, O 29% |
| 7 | 91.8 | 2.75 | A′ | Raman and infrared | 15.5 | O 62%, La 19%, Cr 19% |
| 8 | 98.2 | 2.94 | A″ | Raman and infrared | 10.2 | O 44%, La 38%, Cr 19% |
| 9 | 102.1 | 3.06 | A′ | Raman and infrared | 10.4 | O 73%, Cr 22% |
| 10 | 103.0 | 3.09 | A″ | Raman and infrared | 10.7 | O 64%, Cr 34% |
| 11 | 112.2 | 3.36 | A″ | Raman and infrared | 15.7 | O 59%, La 22%, Cr 19% |
| 12 | 121.9 | 3.66 | A′ | Raman and infrared | 12.0 | O 43%, La 34%, Cr 23% |
| 13 | 126.8 | 3.80 | A″ | Raman and infrared | 10.2 | O 62%, La 24% |
| 14 | 131.0 | 3.93 | A″ | Raman and infrared | 14.9 | O 69%, Cr 18% |
| 15 | 136.7 | 4.10 | A′ | Raman and infrared | 10.1 | O 51%, La 30%, Cr 18% |
| 16 | 138.2 | 4.14 | A″ | Raman and infrared | 16.5 | O 71%, La 17% |
| 17 | 140.7 | 4.22 | A′ | Raman and infrared | 9.2 | O 72%, La 16% |
| 18 | 143.1 | 4.29 | A′ | Raman and infrared | 15.1 | O 57%, Cr 33%; shifts Cr₂O₇ groups |
| 19 | 149.1 | 4.47 | A″ | Raman and infrared | 9.3 | O 42%, La 42%, Cr 17% |
| 20 | 160.3 | 4.81 | A′ | Raman and infrared | 12.7 | O 71%, La 17% |
| 21 | 163.0 | 4.89 | A′ | Raman and infrared | 14.5 | O 63%, La 28% |
| 22 | 165.5 | 4.96 | A″ | Raman and infrared | 13.4 | O 60%, Cr 27% |
| 23 | 175.7 | 5.27 | A′ | Raman and infrared | 13.3 | O 61%, La 26% |
| 24 | 190.8 | 5.72 | A′ | Raman and infrared | 13.1 | O 74% |
| 25 | 191.3 | 5.74 | A″ | Raman and infrared | 11.0 | O 60%, Cr 25% |
| 26 | 208.2 | 6.24 | A′ | Raman and infrared | 8.8 | O 86% |
| 27 | 235.3 | 7.05 | A″ | Raman and infrared | 8.3 | O 88%; bends Cr₂O₇ groups |
| 28 | 241.5 | 7.24 | A′ | Raman and infrared | 4.9 | O 85%; bends Cr₂O₇ groups |
| 29 | 245.7 | 7.37 | A″ | Raman and infrared | 8.5 | O 84%; bends Cr₂O₇ groups |
| 30 | 246.9 | 7.40 | A′ | Raman and infrared | 6.3 | O 77%, Cr 20%; bends Cr₂O₇ groups |
| 31 | 252.3 | 7.57 | A″ | Raman and infrared | 6.1 | O 81%; stretches La–O |
| 32 | 269.6 | 8.08 | A″ | Raman and infrared | 10.9 | O 79%, Cr 19%; bends Cr₂O₇ groups |
| 33 | 294.8 | 8.84 | A″ | Raman and infrared | 13.5 | O 74%, Cr 25%; bends Cr₂O₇ groups |
| 34 | 329.9 | 9.89 | A′ | Raman and infrared | 4.6 | O 94%; bends CrO₄ groups |
| 35 | 346.5 | 10.39 | A′ | Raman and infrared | 9.6 | O 90%; bends Cr₂O₇ groups |
| 36 | 350.8 | 10.52 | A′ | Raman and infrared | 6.0 | O 90%; bends Cr₂O₇ groups |
| 37 | 358.1 | 10.73 | A′ | Raman and infrared | 8.7 | O 90%; bends Cr₂O₇ groups |
| 38 | 369.4 | 11.08 | A′ | Raman and infrared | 11.6 | O 94%; bends Cr₂O₇ groups |
| 39 | 370.5 | 11.11 | A″ | Raman and infrared | 15.1 | O 74%, Cr 26%; bends Cr₂O₇ groups |
| 40 | 373.1 | 11.18 | A″ | Raman and infrared | 15.7 | O 87%; bends Cr₂O₇ groups |
| 41 | 377.8 | 11.33 | A′ | Raman and infrared | 12.4 | O 86%; bends Cr₂O₇ groups |
| 42 | 378.5 | 11.35 | A″ | Raman and infrared | 12.1 | O 84%, Cr 16%; bends Cr₂O₇ groups |
| 43 | 380.1 | 11.40 | A″ | Raman and infrared | 14.7 | O 89%; bends Cr₂O₇ groups |
| 44 | 380.9 | 11.42 | A″ | Raman and infrared | 14.0 | O 87%; bends Cr₂O₇ groups |
| 45 | 381.8 | 11.45 | A′ | Raman and infrared | 8.1 | O 83%, Cr 17%; bends CrO₄ groups |
| 46 | 390.2 | 11.70 | A′ | Raman and infrared | 17.1 | O 87%; bends Cr₂O₇ groups |
| 47 | 393.7 | 11.80 | A″ | Raman and infrared | 7.9 | O 89%; bends Cr₂O₇ groups |
| 48 | 397.0 | 11.90 | A″ | Raman and infrared | 14.1 | O 86%; bends Cr₂O₇ groups |
| 49 | 400.0 | 11.99 | A′ | Raman and infrared | 11.3 | O 82%, Cr 18%; bends CrO₄ groups |
| 50 | 401.0 | 12.02 | A′ | Raman and infrared | 15.7 | O 84%, Cr 16%; bends Cr₂O₇ groups |
| 51 | 406.6 | 12.19 | A′ | Raman and infrared | 14.5 | O 86%; bends Cr₂O₇ groups |
| 52 | 437.0 | 13.10 | A″ | Raman and infrared | 2.5 | O 88%; bends CrO₄ groups |
| 53 | 575.9 | 17.27 | A′ | Raman and infrared | 4.3 | O 51%, Cr 49%; stretches Cr–O symmetrically |
| 54 | 592.4 | 17.76 | A′ | Raman and infrared | 3.8 | O 56%, Cr 44%; stretches Cr–O symmetrically |
| 55 | 804.8 | 24.13 | A″ | Raman and infrared | 2.8 | O 76%, Cr 24%; stretches Cr–O out of phase |
| 56 | 807.0 | 24.19 | A′ | Raman and infrared | 1.9 | O 69%, Cr 31%; stretches Cr–O out of phase |
| 57 | 839.7 | 25.17 | A″ | Raman and infrared | 3.3 | O 74%, Cr 26%; stretches Cr–O out of phase |
| 58 | 883.6 | 26.49 | A′ | Raman and infrared | 3.0 | O 91%; stretches Cr–O |
| 59 | 886.7 | 26.58 | A″ | Raman and infrared | 3.7 | O 63%, Cr 37%; stretches Cr–O out of phase |
| 60 | 942.4 | 28.25 | A″ | Raman and infrared | 11.6 | O 73%, Cr 27%; stretches Cr–O out of phase |
| 61 | 947.8 | 28.41 | A″ | Raman and infrared | 11.9 | O 68%, Cr 32%; stretches Cr–O out of phase |
| 62 | 953.0 | 28.57 | A′ | Raman and infrared | 6.4 | O 67%, Cr 33%; stretches Cr–O out of phase |
| 63 | 959.4 | 28.76 | A″ | Raman and infrared | 9.2 | O 85%, Cr 15%; stretches Cr–O |
| 64 | 960.5 | 28.79 | A′ | Raman and infrared | 5.2 | O 67%, Cr 33%; stretches Cr–O out of phase |
| 65 | 966.8 | 28.98 | A′ | Raman and infrared | 4.4 | O 72%, Cr 28%; stretches Cr–O |
| 66 | 974.1 | 29.20 | A″ | Raman and infrared | 9.1 | O 83%, Cr 17%; stretches Cr–O |
| 67 | 977.6 | 29.31 | A″ | Raman and infrared | 7.0 | O 86%; stretches Cr–O |
| 68 | 981.7 | 29.43 | A′ | Raman and infrared | 6.9 | O 68%, Cr 32%; stretches Cr–O out of phase |
| 69 | 1001.3 | 30.02 | A′ | Raman and infrared | 9.8 | O 82%, Cr 18%; stretches Cr–O |
| 70 | 1009.1 | 30.25 | A′ | Raman and infrared | 12.2 | O 86%; stretches Cr–O |
| 71 | 1046.4 | 31.37 | A″ | Raman and infrared | 16.9 | O 70%, Cr 30%; stretches Cr–O out of phase |
| 72 | 1051.2 | 31.51 | A′ | Raman and infrared | 2.1 | O 73%, Cr 27%; stretches Cr–O out of phase |

The eigenvectors of the lowest and highest modes follow, weighted by mass and of unit length, with one partner of any degenerate set:

| Atom | 41 cm⁻¹ (A″) | 43 cm⁻¹ (A″) | 62 cm⁻¹ (A′) | 1046 cm⁻¹ (A″) | 1051 cm⁻¹ (A′) |
| --- | --- | --- | --- | --- | --- |
| O1 | -0.042 -0.056 0.036 | -0.038 -0.024 0.050 | -0.086 -0.087 0.068 | 0.236 0.011 0.048 | 0.054 -0.001 0.010 |
| O2 | 0.063 0.038 -0.031 | -0.001 0.060 0.009 | 0.077 0.130 -0.063 | 0.293 0.027 0.055 | -0.044 -0.014 -0.013 |
| O3 | 0.064 -0.007 0.039 | 0.056 -0.151 0.145 | 0.014 -0.009 0.039 | 0.023 0.136 0.075 | -0.033 -0.015 -0.016 |
| O4 | -0.044 -0.040 0.049 | -0.174 0.111 0.212 | -0.126 0.130 0.138 | 0.049 -0.052 0.177 | 0.003 0.000 0.007 |
| O5 | 0.044 -0.040 -0.049 | 0.174 0.111 -0.212 | -0.126 -0.130 0.138 | -0.049 -0.052 -0.177 | 0.003 0.000 0.007 |
| O6 | -0.063 0.038 0.031 | 0.001 0.060 -0.009 | 0.077 -0.130 -0.063 | -0.293 0.027 -0.055 | -0.044 0.014 -0.013 |
| O7 | 0.216 -0.084 -0.223 | -0.094 0.123 0.116 | 0.149 -0.176 -0.184 | 0.057 -0.062 0.190 | 0.026 -0.038 0.094 |
| O8 | 0.000 0.098 0.000 | 0.000 0.070 0.000 | -0.005 0.000 0.070 | 0.000 0.013 0.000 | -0.776 0.000 -0.220 |
| O9 | -0.073 -0.131 0.067 | -0.011 -0.181 0.332 | -0.015 -0.037 0.209 | 0.120 -0.146 -0.113 | 0.009 -0.016 -0.012 |
| O10 | -0.041 0.210 0.321 | -0.032 -0.004 -0.170 | -0.010 -0.054 -0.263 | -0.124 -0.133 0.117 | 0.078 0.098 -0.083 |
| O11 | 0.073 -0.131 -0.067 | 0.011 -0.181 -0.332 | -0.015 0.037 0.209 | -0.120 -0.146 0.113 | 0.009 0.016 -0.012 |
| O12 | 0.041 0.210 -0.321 | 0.032 -0.004 0.170 | -0.010 0.054 -0.263 | 0.124 -0.133 -0.117 | 0.078 -0.098 -0.083 |
| O13 | -0.064 -0.007 -0.039 | -0.056 -0.151 -0.145 | 0.014 0.009 0.039 | -0.023 0.136 -0.075 | -0.033 0.015 -0.016 |
| O14 | 0.000 -0.112 0.000 | 0.000 -0.121 0.000 | -0.148 0.000 0.025 | 0.000 -0.042 0.000 | 0.005 0.000 0.000 |
| O15 | 0.042 -0.056 -0.036 | 0.038 -0.024 -0.050 | -0.086 0.087 0.068 | -0.236 0.011 -0.048 | 0.054 0.001 0.010 |
| O16 | -0.216 -0.084 0.223 | 0.094 0.123 -0.116 | 0.149 0.176 -0.184 | -0.057 -0.062 -0.190 | 0.026 0.038 0.094 |
| O17 | 0.000 0.134 0.000 | 0.000 0.028 0.000 | 0.190 0.000 0.013 | 0.000 -0.049 0.000 | 0.000 0.000 0.011 |
| O18 | 0.000 0.010 0.000 | 0.000 0.024 0.000 | -0.023 0.000 0.007 | 0.000 0.058 0.000 | -0.026 0.000 -0.010 |
| Cr1 | 0.073 -0.156 -0.067 | 0.101 -0.102 -0.274 | -0.164 0.002 0.194 | 0.213 0.111 0.059 | -0.039 -0.011 -0.003 |
| Cr2 | -0.143 0.137 0.269 | 0.025 0.093 -0.142 | 0.172 -0.008 -0.234 | 0.249 0.100 0.068 | -0.034 -0.081 -0.003 |
| Cr3 | -0.073 -0.156 0.067 | -0.101 -0.102 0.274 | -0.164 -0.002 0.194 | -0.213 0.111 -0.059 | -0.039 0.011 -0.003 |
| Cr4 | 0.143 0.137 -0.269 | -0.025 0.093 0.142 | 0.172 0.008 -0.234 | -0.249 0.100 -0.068 | -0.034 0.081 -0.003 |
| Cr5 | 0.000 0.049 0.000 | 0.000 -0.082 0.000 | 0.014 0.000 0.053 | 0.000 -0.152 0.000 | 0.475 0.000 0.148 |
| La1 | 0.015 -0.002 0.173 | 0.039 0.053 0.058 | -0.013 0.112 0.008 | 0.001 -0.005 -0.001 | 0.003 -0.010 0.000 |
| La2 | -0.015 -0.002 -0.173 | -0.039 0.053 -0.058 | -0.013 -0.112 0.008 | -0.001 -0.005 0.001 | 0.003 0.010 0.000 |

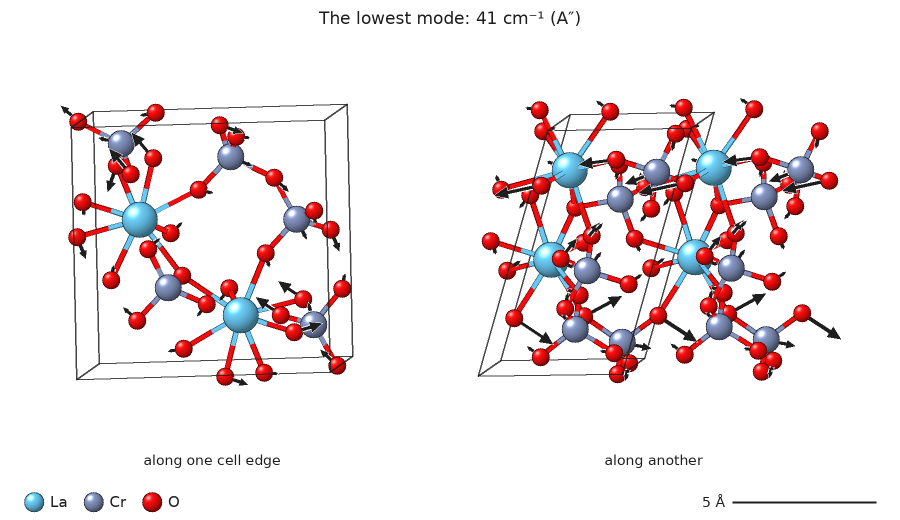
The lowest mode of polymorph S2 of La2Cr5O18, at 41 cm⁻¹ (A″). Its kinetic energy and motion: O 65%, Cr 29%; turns Cr₂O₇ groups. The arrows give the atoms' displacements, much enlarged and seen along two edges of the cell. Those under 15% of the largest are left out.

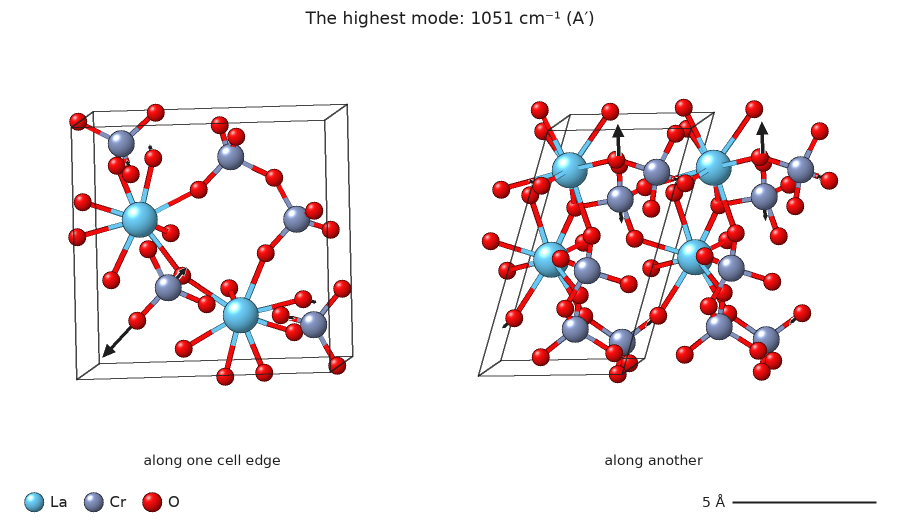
The highest mode of polymorph S2 of La2Cr5O18, at 1051 cm⁻¹ (A′). Its kinetic energy and motion: O 73%, Cr 27%; stretches Cr–O out of phase. The arrows give the atoms' displacements, much enlarged and seen along two edges of the cell. Those under 15% of the largest are left out.

### Convergence and error bars

To test the settings, a mode was frozen in, by 0.03 Å for the atom that moves most, in both senses. The table has its normal coordinate Q in Å √amu, and the returned forces projected on it, in eV/(Å √amu). The frequency is 521.47 times the root of (F₋ − F₊)/2Q.

| Mode | k-mesh | Cutoff (eV) | Q | F₊ | F₋ | cm⁻¹ |
| --- | --- | --- | --- | --- | --- | --- |
| 163 cm⁻¹ (A′) | 5×3×3 | 500 | 0.45151 | -0.043556 | 0.044939 | 163.25 |
| 163 cm⁻¹ (A′) | 7×4×4 | 500 | 0.45151 | -0.043557 | 0.044938 | 163.25 |
| 163 cm⁻¹ (A′) | 5×3×3 | 650 | 0.45151 | -0.043596 | 0.044969 | 163.31 |
| 1051 cm⁻¹ (A′) | 5×3×3 | 500 | 0.14872 | -0.663216 | 0.551134 | 1053.68 |
| 1051 cm⁻¹ (A′) | 7×4×4 | 500 | 0.14872 | -0.663219 | 0.551133 | 1053.68 |
| 1051 cm⁻¹ (A′) | 5×3×3 | 650 | 0.14872 | -0.663419 | 0.551551 | 1053.94 |

So the mode at 163 cm⁻¹ (A′) moves by 0.00 for the finer mesh, 0.06 for the higher cutoff, 0.28 for freezing the mode in place of single atoms and 0.22 for the noise in the force constants, which add in quadrature to ±0.4 cm⁻¹.

So the mode at 1051 cm⁻¹ (A′) moves by 0.00 for the finer mesh, 0.27 for the higher cutoff, 2.51 for freezing the mode in place of single atoms and 0.03 for the noise in the force constants, which add in quadrature to ±2.6 cm⁻¹.

The error bars are numerical, and rounded up. They leave out the functional's own error, which is usually the larger, and all effects of temperature.

### Against the learned potential

The search for structures calculated the same modes in its learned interatomic potential, which is neither PET-MAD nor PET-OMat, and returned the frequencies in the last column.

| Place | DFT (cm⁻¹) | Potential (cm⁻¹) |
| --- | --- | --- |
| 1 | 41 | 41 |
| 2 | 43 | 43 |
| 3 | 62 | 59 |
| 4 | 76 | 78 |
| 5 | 84 | 86 |
| 6 | 87 | 89 |
| 7 | 92 | 90 |
| 8 | 98 | 97 |
| 9 | 102 | 102 |
| 10 | 103 | 103 |
| 11 | 112 | 111 |
| 12 | 122 | 121 |
| 13 | 127 | 122 |
| 14 | 131 | 129 |
| 15 | 137 | 135 |
| 16 | 138 | 136 |
| 17 | 141 | 139 |
| 18 | 143 | 142 |
| 19 | 149 | 145 |
| 20 | 160 | 161 |
| 21 | 163 | 163 |
| 22 | 165 | 163 |
| 23 | 176 | 174 |
| 24 | 191 | 187 |
| 25 | 191 | 189 |
| 26 | 208 | 204 |
| 27 | 235 | 235 |
| 28 | 241 | 239 |
| 29 | 246 | 244 |
| 30 | 247 | 244 |
| 31 | 252 | 260 |
| 32 | 270 | 266 |
| 33 | 295 | 292 |
| 34 | 330 | 323 |
| 35 | 346 | 339 |
| 36 | 351 | 342 |
| 37 | 358 | 348 |
| 38 | 369 | 360 |
| 39 | 370 | 362 |
| 40 | 373 | 364 |
| 41 | 378 | 367 |
| 42 | 379 | 369 |
| 43 | 380 | 370 |
| 44 | 381 | 373 |
| 45 | 382 | 373 |
| 46 | 390 | 380 |
| 47 | 394 | 384 |
| 48 | 397 | 386 |
| 49 | 400 | 389 |
| 50 | 401 | 392 |
| 51 | 407 | 396 |
| 52 | 437 | 442 |
| 53 | 576 | 560 |
| 54 | 592 | 574 |
| 55 | 805 | 777 |
| 56 | 807 | 778 |
| 57 | 840 | 816 |
| 58 | 884 | 859 |
| 59 | 887 | 876 |
| 60 | 942 | 916 |
| 61 | 948 | 929 |
| 62 | 953 | 936 |
| 63 | 959 | 937 |
| 64 | 960 | 942 |
| 65 | 967 | 942 |
| 66 | 974 | 943 |
| 67 | 978 | 957 |
| 68 | 982 | 963 |
| 69 | 1001 | 973 |
| 70 | 1009 | 976 |
| 71 | 1046 | 1015 |
| 72 | 1051 | 1021 |

Paired in order of frequency, the learned potential's 72 optical modes differ from DFT's by 14 cm⁻¹ in root mean square, and by 33 at most. Above 100 cm⁻¹ the potential is 2.2% lower at the median. Its lowest is 41 cm⁻¹ and its highest 1021. Each method is on its own relaxed cell.

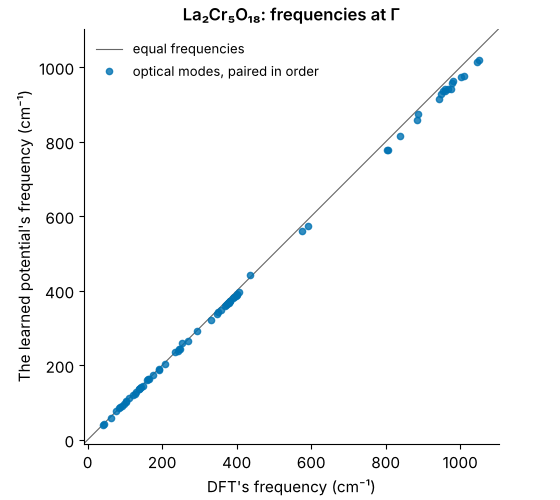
The optical frequencies at Γ of polymorph S2 of La2Cr5O18, in the learned potential against DFT, paired in order of frequency and not by symmetry. An imaginary frequency is drawn as negative.

```
Our DFT code, r²SCAN+rVV10, a relaxation of the cell and the atoms: 25 atoms (Cm at rest), 5×3×3 k-points, 500 eV, 5 s on one NVIDIA H100 GPU
Our DFT code, r²SCAN+rVV10, the forces and stress at rest: 25 atoms (Cm at rest), 5×3×3 k-points, 500 eV, 3 s on one NVIDIA H100 GPU
Our DFT code, r²SCAN+rVV10, the forces of a displaced cell: 25 atoms (Cm at rest), 5×3×3 k-points, 500 eV, 3 s (median of 80 runs) on one NVIDIA H100 GPU
Our DFT code, r²SCAN+rVV10, the forces of a frozen mode: 25 atoms (Cm at rest), 5×3×3 k-points, 500 eV, 3 s (median of 4 runs) on one NVIDIA H100 GPU
Our DFT code, r²SCAN+rVV10, the forces of a frozen mode: 25 atoms (Cm at rest), 7×4×4 k-points, 500 eV, 4 s (median of 4 runs) on one NVIDIA H100 GPU
Our DFT code, r²SCAN+rVV10, the forces of a frozen mode: 25 atoms (Cm at rest), 5×3×3 k-points, 650 eV, 4 s (median of 4 runs) on one NVIDIA H100 GPU
```

### Limits

Only Γ was calculated, so these modes say nothing of distortions that enlarge the cell. They are harmonic, at 0 K.

## The vibrations under pressure: polymorph S2 of La2Cr5O18

The modes are from r²SCAN+rVV10, in our DFT code.

Pressure shortens bonds and usually raises their frequencies, and a mode that falls instead may point to a coming distortion. The elastic constants and the atoms' shifts under strain, from strained cells, gave the cell and the atoms for a small pressure of each sign. Each of those cells then had its force constants calculated as the relaxed one had, by displacements of 0.015 Å in r²SCAN+rVV10, in our DFT code.

### The squeezed cell

Its vectors, as rows in Å, are:

```
-1.9321   0.0000   4.6889
 6.3841  -6.2218   0.0181
 6.3841   6.2218   0.0181
```

It returned this stress in GPa, positive in tension:

```
-0.3229   0.0000   0.0076
 0.0000  -0.3208   0.0000
 0.0076   0.0000  -0.3066
```

So its pressure is +0.3198 GPa from the relaxed cell's -0.0030, at a volume -1.20% from it. The largest force left on an atom is 17.3 meV/Å. Its displaced cells returned these forces in eV/Å, with the shifts in Å:

```
at rest
O1 0.00892 0.00166 0.00042
O2 -0.01114 -0.00113 -0.00094
O3 -0.00170 -0.00334 0.00017
O4 -0.00264 0.00199 -0.01284
O5 -0.00264 -0.00199 -0.01284
O6 -0.01114 0.00113 -0.00094
O7 0.00351 -0.00306 0.01670
O8 0.00780 0.00000 0.00346
O9 -0.00107 0.00464 0.00382
O10 0.00203 0.00559 -0.00533
O11 -0.00107 -0.00464 0.00382
O12 0.00203 -0.00559 -0.00533
O13 -0.00170 0.00334 0.00017
O14 -0.00672 0.00000 0.00424
O15 0.00892 -0.00166 0.00042
O16 0.00351 0.00306 0.01670
O17 0.00730 0.00000 -0.00626
O18 -0.00078 0.00000 0.00141
Cr1 -0.00037 0.00053 0.00490
Cr2 0.00095 -0.00129 -0.00707
Cr3 -0.00037 -0.00053 0.00490
Cr4 0.00095 0.00129 -0.00707
Cr5 -0.00510 0.00000 0.00237
La1 0.00027 0.00149 -0.00245
La2 0.00027 -0.00149 -0.00245

O1 moved by -0.00571 0.00000 0.01387
O1 0.15841 -0.00335 -0.04691
O2 -0.01086 -0.00136 0.00035
O3 -0.00173 -0.00193 0.00074
O4 0.02739 0.00794 -0.03133
O5 -0.00254 -0.00239 -0.01354
O6 -0.01125 0.00082 -0.00080
O7 0.00251 -0.00653 0.01798
O8 0.00730 -0.00003 0.00314
O9 -0.02034 0.00500 -0.00171
O10 0.00181 0.00550 -0.00519
O11 -0.00072 -0.00478 0.00363
O12 -0.00048 -0.00183 -0.00149
O13 -0.00548 0.00496 0.00110
O14 -0.01369 -0.00923 0.00000
O15 0.01092 -0.00044 0.00023
O16 0.00269 0.00262 0.01552
O17 0.00709 -0.00179 -0.00623
O18 -0.00052 0.00041 0.00038
Cr1 -0.00507 0.00429 0.00694
Cr2 0.00137 -0.00009 -0.00594
Cr3 -0.15922 -0.00257 0.06372
Cr4 0.00261 0.00494 -0.01085
Cr5 -0.00368 -0.00246 0.00380
La1 0.00122 -0.00171 -0.00254
La2 0.01228 0.00399 0.00898

O1 moved by 0.00571 0.00000 -0.01387
O1 -0.13951 0.00696 0.04560
O2 -0.01136 -0.00091 -0.00218
O3 -0.00169 -0.00469 -0.00040
O4 -0.03253 -0.00403 0.00580
O5 -0.00274 -0.00160 -0.01214
O6 -0.01103 0.00144 -0.00108
O7 0.00451 0.00037 0.01541
O8 0.00827 0.00003 0.00377
O9 0.01862 0.00434 0.00966
O10 0.00222 0.00567 -0.00546
O11 -0.00143 -0.00453 0.00404
O12 0.00455 -0.00950 -0.00922
O13 0.00199 0.00176 -0.00079
O14 0.00034 0.00905 0.00859
O15 0.00693 -0.00288 0.00061
O16 0.00430 0.00351 0.01785
O17 0.00750 0.00177 -0.00628
O18 -0.00104 -0.00040 0.00242
Cr1 0.00430 -0.00318 0.00288
Cr2 0.00055 -0.00246 -0.00819
Cr3 0.15675 0.00148 -0.05257
Cr4 -0.00074 -0.00227 -0.00332
Cr5 -0.00648 0.00239 0.00096
La1 -0.00061 0.00459 -0.00235
La2 -0.01168 -0.00689 -0.01363

O1 moved by 0.01074 -0.01047 0.00003
O1 -0.42263 0.02975 -0.05563
O2 -0.01702 -0.00435 -0.00280
O3 -0.00176 -0.01211 -0.00334
O4 0.00708 -0.00558 0.02172
O5 -0.00072 0.00328 -0.00660
O6 -0.00215 -0.00004 0.00223
O7 0.00202 0.00137 0.01170
O8 0.01222 -0.00021 0.00481
O9 0.03340 -0.01620 -0.01281
O10 0.00539 0.00661 -0.00643
O11 0.00385 0.00075 0.00097
O12 -0.00145 -0.00117 -0.00418
O13 0.00462 -0.00267 0.00432
O14 -0.01375 0.04278 0.00004
O15 0.00337 -0.00288 0.00060
O16 0.00720 0.00461 0.02205
O17 0.00858 0.00391 -0.00601
O18 0.00779 -0.00868 0.00081
Cr1 0.00710 -0.01606 -0.00173
Cr2 -0.00825 -0.00516 -0.01136
Cr3 0.39587 -0.03213 0.05798
Cr4 0.00629 -0.00494 -0.00420
Cr5 -0.01427 0.01209 0.00315
La1 -0.01100 0.02231 -0.00482
La2 -0.01178 -0.01528 -0.01050

O1 moved by -0.01074 0.01047 -0.00003
O1 0.41955 -0.03104 0.05298
O2 -0.00533 0.00212 0.00090
O3 -0.00166 0.00544 0.00365
O4 -0.01231 0.00949 -0.04669
O5 -0.00454 -0.00727 -0.01904
O6 -0.02006 0.00230 -0.00408
O7 0.00504 -0.00745 0.02168
O8 0.00333 0.00021 0.00211
O9 -0.03431 0.02510 0.02006
O10 -0.00130 0.00459 -0.00425
O11 -0.00594 -0.01000 0.00666
O12 0.00548 -0.00986 -0.00637
O13 -0.00805 0.00930 -0.00394
O14 -0.00008 -0.04226 0.00824
O15 0.01445 -0.00046 0.00024
O16 -0.00016 0.00155 0.01140
O17 0.00602 -0.00374 -0.00650
O18 -0.00950 0.00872 0.00197
Cr1 -0.00778 0.01714 0.01148
Cr2 0.01010 0.00247 -0.00283
Cr3 -0.37619 0.03529 -0.04478
Cr4 -0.00436 0.00726 -0.00992
Cr5 0.00410 -0.01203 0.00157
La1 0.01146 -0.01917 -0.00005
La2 0.01205 0.01231 0.00547

O1 moved by 0.01074 0.01047 0.00003
O1 -0.45041 -0.05434 -0.07441
O2 -0.02083 -0.00340 -0.00474
O3 -0.00275 -0.01320 -0.00398
O4 -0.00151 -0.01244 0.02758
O5 0.00052 0.00654 -0.00192
O6 0.00058 -0.00059 0.00387
O7 0.00618 0.01011 0.00821
O8 0.01005 -0.00002 0.00451
O9 0.00719 -0.03189 -0.02511
O10 0.00695 0.00876 -0.00768
O11 0.00737 0.00413 -0.00184
O12 -0.00404 0.00429 0.00207
O13 0.00407 -0.00553 0.00548
O14 0.01192 0.04636 0.00483
O15 0.00472 -0.00196 -0.00066
O16 0.00752 0.00555 0.02352
O17 0.00899 0.01061 -0.00640
O18 0.00222 -0.00874 0.00060
Cr1 0.00773 -0.02632 -0.00299
Cr2 -0.00882 -0.01030 -0.01183
Cr3 0.42098 0.05522 0.06792
Cr4 0.00727 -0.01356 0.00030
Cr5 -0.00945 0.01385 0.00213
La1 -0.00952 0.02215 -0.00327
La2 -0.00694 -0.00527 -0.00622

O1 moved by -0.01074 -0.01047 -0.00003
O1 0.44536 0.06145 0.07182
O2 -0.00132 0.00118 0.00288
O3 -0.00063 0.00657 0.00434
O4 -0.00419 0.01631 -0.05267
O5 -0.00583 -0.01063 -0.02384
O6 -0.02298 0.00288 -0.00581
O7 0.00079 -0.01650 0.02531
O8 0.00555 0.00001 0.00241
O9 -0.00964 0.04055 0.03205
O10 -0.00293 0.00238 -0.00295
O11 -0.00959 -0.01349 0.00953
O12 0.00815 -0.01545 -0.01275
O13 -0.00746 0.01231 -0.00516
O14 -0.02467 -0.04600 0.00362
O15 0.01297 -0.00148 0.00149
O16 -0.00055 0.00056 0.00982
O17 0.00559 -0.01067 -0.00610
O18 -0.00375 0.00883 0.00223
Cr1 -0.00816 0.02754 0.01281
Cr2 0.01079 0.00779 -0.00228
Cr3 -0.39770 -0.05914 -0.05370
Cr4 -0.00548 0.01610 -0.01456
Cr5 -0.00083 -0.01389 0.00258
La1 0.01001 -0.01916 -0.00165
La2 0.00650 0.00192 0.00054

O2 moved by -0.00571 0.00000 0.01387
O1 0.00939 0.00144 0.00177
O2 0.15081 -0.00117 -0.05155
O3 -0.00506 -0.00166 0.00182
O4 -0.00381 -0.00163 -0.01152
O5 -0.00344 -0.00242 -0.01406
O6 -0.00983 0.00143 -0.00102
O7 0.03141 0.00591 -0.00236
O8 0.00322 0.00306 0.00893
O9 -0.00390 0.00880 0.00897
O10 0.00202 0.00532 -0.00537
O11 -0.00127 -0.00472 0.00398
O12 -0.02127 -0.00555 -0.01071
O13 -0.00177 0.00551 -0.00110
O14 -0.00697 -0.00179 0.00431
O15 0.00857 -0.00201 0.00046
O16 0.00328 0.00221 0.01561
O17 0.00271 -0.00896 -0.00937
O18 -0.00027 -0.00167 0.00414
Cr1 0.00015 0.00172 0.00615
Cr2 -0.00204 0.00293 -0.00549
Cr3 0.00146 0.00360 0.00098
Cr4 -0.16398 -0.01135 0.04650
Cr5 -0.00478 -0.00031 0.00128
La1 0.01382 0.00691 0.00977
La2 0.00155 -0.00562 -0.00219

O2 moved by 0.00571 0.00000 -0.01387
O1 0.00841 0.00191 -0.00097
O2 -0.17418 -0.00123 0.05209
O3 0.00172 -0.00501 -0.00150
O4 -0.00147 0.00565 -0.01416
O5 -0.00184 -0.00157 -0.01162
O6 -0.01246 0.00083 -0.00086
O7 -0.02453 -0.01196 0.03560
O8 0.01246 -0.00322 -0.00210
O9 0.00177 0.00066 -0.00125
O10 0.00207 0.00589 -0.00530
O11 -0.00084 -0.00456 0.00366
O12 0.02478 -0.00564 -0.00020
O13 -0.00163 0.00112 0.00147
O14 -0.00647 0.00183 0.00417
O15 0.00927 -0.00131 0.00039
O16 0.00373 0.00393 0.01778
O17 0.01183 0.00918 -0.00321
O18 -0.00125 0.00163 -0.00134
Cr1 -0.00092 -0.00069 0.00365
Cr2 0.00395 -0.00559 -0.00865
Cr3 -0.00220 -0.00475 0.00886
Cr4 0.16756 0.01396 -0.06225
Cr5 -0.00537 0.00025 0.00342
La1 -0.01335 -0.00403 -0.01495
La2 -0.00105 0.00274 -0.00273

O2 moved by 0.01074 -0.01047 0.00003
O1 0.00384 -0.00083 -0.00131
O2 -0.42362 0.01436 -0.04734
O3 0.00484 -0.00708 -0.00486
O4 -0.00429 0.00548 -0.01701
O5 0.00057 -0.00095 -0.00812
O6 -0.01466 0.00109 -0.00115
O7 0.01621 -0.01110 0.04856
O8 0.01233 -0.00398 -0.00226
O9 -0.00411 0.00885 0.00425
O10 0.00796 0.01150 -0.00901
O11 0.00182 -0.00396 0.00281
O12 0.03914 -0.02322 -0.02232
O13 0.00005 -0.00793 0.00635
O14 -0.00548 0.00323 0.00415
O15 0.01785 -0.00284 0.00378
O16 0.00551 0.00893 0.02389
O17 -0.00216 0.04379 -0.01027
O18 0.00408 -0.01159 0.00936
Cr1 -0.00891 -0.00255 0.00099
Cr2 0.00659 -0.01747 -0.01181
Cr3 0.00454 -0.00674 0.00777
Cr4 0.36549 -0.01648 0.04061
Cr5 -0.00614 0.01055 -0.00234
La1 -0.00970 -0.01178 -0.00800
La2 -0.01175 0.02072 -0.00672

O2 moved by -0.01074 0.01047 -0.00003
O1 0.01406 0.00413 0.00218
O2 0.41897 -0.01053 0.04833
O3 -0.00808 0.00042 0.00510
O4 -0.00103 -0.00153 -0.00870
O5 -0.00588 -0.00306 -0.01762
O6 -0.00759 0.00119 -0.00072
O7 -0.00937 0.00502 -0.01577
O8 0.00320 0.00395 0.00898
O9 0.00200 0.00029 0.00329
O10 -0.00393 -0.00035 -0.00163
O11 -0.00398 -0.00535 0.00486
O12 -0.03636 0.01229 0.01206
O13 -0.00345 0.01459 -0.00602
O14 -0.00797 -0.00337 0.00433
O15 -0.00005 -0.00049 -0.00296
O16 0.00147 -0.00279 0.00945
O17 0.01704 -0.04434 -0.00209
O18 -0.00557 0.01148 -0.00637
Cr1 0.00819 0.00370 0.00887
Cr2 -0.00474 0.01488 -0.00227
Cr3 -0.00530 0.00594 0.00204
Cr4 -0.38063 0.01362 -0.05750
Cr5 -0.00385 -0.01063 0.00711
La1 0.01048 0.01480 0.00323
La2 0.01237 -0.02384 0.00180

O2 moved by 0.01074 0.01047 0.00003
O1 -0.00164 0.00012 -0.00389
O2 -0.48617 -0.08375 -0.07454
O3 0.00408 -0.01418 -0.00749
O4 0.00106 0.01611 -0.02114
O5 0.00131 0.00027 -0.00606
O6 -0.01438 0.00098 -0.00149
O7 0.00623 -0.02036 0.05972
O8 0.00208 0.00062 0.00257
O9 -0.00647 0.01474 0.01179
O10 0.01144 0.01483 -0.01161
O11 0.00405 -0.00132 0.00143
O12 0.01474 -0.04210 -0.03482
O13 -0.00035 -0.00653 0.00581
O14 -0.00499 0.01081 0.00382
O15 0.02075 -0.00341 0.00546
O16 0.00681 0.01207 0.02847
O17 0.02199 0.04986 -0.00645
O18 -0.00154 -0.01009 0.00442
Cr1 -0.01021 -0.00889 -0.00020
Cr2 0.00735 -0.02965 -0.01365
Cr3 0.00575 -0.01677 0.01387
Cr4 0.43744 0.08263 0.05170
Cr5 0.00022 0.01517 0.00206
La1 -0.00764 -0.00294 -0.00412
La2 -0.01192 0.02178 -0.00569

O2 moved by -0.01074 -0.01047 -0.00003
O1 0.01934 0.00318 0.00470
O2 0.49144 0.07956 0.07661
O3 -0.00744 0.00726 0.00766
O4 -0.00628 -0.01183 -0.00466
O5 -0.00657 -0.00425 -0.01959
O6 -0.00777 0.00136 -0.00036
O7 0.00123 0.01450 -0.02713
O8 0.01319 -0.00050 0.00432
O9 0.00432 -0.00553 -0.00416
O10 -0.00731 -0.00360 0.00091
O11 -0.00614 -0.00792 0.00619
O12 -0.01036 0.03163 0.02492
O13 -0.00306 0.01327 -0.00550
O14 -0.00845 -0.01076 0.00465
O15 -0.00281 0.00006 -0.00456
O16 0.00022 -0.00585 0.00499
O17 -0.00795 -0.05015 -0.00605
O18 -0.00014 0.01006 -0.00159
Cr1 0.00942 0.00988 0.00999
Cr2 -0.00572 0.02694 -0.00051
Cr3 -0.00640 0.01577 -0.00393
Cr4 -0.46445 -0.07933 -0.07060
Cr5 -0.01000 -0.01513 0.00282
La1 0.00916 0.00626 0.00004
La2 0.01253 -0.02487 0.00082

O3 moved by -0.00571 0.00000 0.01387
O1 0.00419 0.00150 -0.00094
O2 -0.02260 -0.00269 -0.00260
O3 -0.00238 -0.16222 -0.15791
O4 -0.00422 0.00522 -0.01778
O5 -0.00188 -0.00084 -0.01117
O6 -0.00422 0.00138 0.00064
O7 0.00289 -0.00158 0.01392
O8 0.02923 -0.00532 0.00232
O9 -0.00428 0.00420 0.00619
O10 0.00764 0.01290 -0.00744
O11 0.00096 -0.00183 0.00285
O12 -0.00045 -0.00268 -0.00349
O13 -0.00945 0.01540 -0.02730
O14 -0.00682 0.00151 0.00433
O15 0.01190 -0.00263 0.00414
O16 0.00575 0.00824 0.02277
O17 0.00735 0.00194 -0.00535
O18 -0.01086 0.02006 0.04060
Cr1 -0.00404 -0.00222 0.00411
Cr2 -0.00624 -0.00654 -0.00852
Cr3 0.00343 -0.00206 0.00895
Cr4 0.00519 -0.00036 -0.00714
Cr5 -0.00252 0.11204 0.13770
La1 0.00070 0.01758 0.00154
La2 0.00075 -0.01101 -0.00045

O3 moved by 0.00571 0.00000 -0.01387
O1 0.01348 0.00183 0.00173
O2 0.00010 0.00037 0.00064
O3 0.00117 0.15822 0.15697
O4 -0.00111 -0.00113 -0.00805
O5 -0.00338 -0.00312 -0.01445
O6 -0.01785 0.00089 -0.00246
O7 0.00412 -0.00451 0.01942
O8 -0.01338 0.00552 0.00471
O9 0.00197 0.00518 0.00152
O10 -0.00343 -0.00159 -0.00330
O11 -0.00302 -0.00737 0.00477
O12 0.00448 -0.00845 -0.00714
O13 0.00614 -0.00836 0.02760
O14 -0.00662 -0.00146 0.00415
O15 0.00615 -0.00074 -0.00320
O16 0.00135 -0.00189 0.01086
O17 0.00725 -0.00186 -0.00712
O18 0.00897 -0.02124 -0.03801
Cr1 0.00317 0.00319 0.00568
Cr2 0.00794 0.00382 -0.00575
Cr3 -0.00403 0.00094 0.00093
Cr4 -0.00327 0.00290 -0.00699
Cr5 -0.00925 -0.11518 -0.13303
La1 -0.00071 -0.01375 -0.00510
La2 -0.00022 0.00781 -0.00440

O3 moved by 0.01074 -0.01047 0.00003
O1 0.01739 0.00170 0.00286
O2 0.00187 0.00198 0.00062
O3 -0.01573 0.21254 0.11434
O4 -0.00152 -0.00079 -0.00870
O5 -0.00312 -0.00318 -0.01430
O6 -0.01983 0.00065 -0.00293
O7 0.00443 -0.00468 0.02010
O8 -0.02008 0.02839 0.00882
O9 0.00645 -0.00607 0.00288
O10 -0.00472 -0.00100 -0.00349
O11 -0.00323 -0.00793 0.00500
O12 0.00467 -0.00838 -0.00695
O13 -0.00310 -0.02043 0.00233
O14 -0.00687 -0.00650 0.00463
O15 0.00771 0.00009 -0.00176
O16 0.00061 -0.00213 0.01026
O17 0.00697 -0.00155 -0.00751
O18 0.00959 -0.00238 -0.02874
Cr1 -0.00036 0.00578 0.00484
Cr2 0.01107 0.00445 -0.00409
Cr3 -0.00819 0.00827 0.00382
Cr4 -0.00395 0.00197 -0.00788
Cr5 0.01250 -0.20218 -0.08247
La1 0.00897 -0.01015 -0.00648
La2 -0.00151 0.01151 -0.00521

O3 moved by -0.01074 0.01047 -0.00003
O1 0.00035 0.00163 -0.00205
O2 -0.02441 -0.00426 -0.00244
O3 0.01585 -0.21582 -0.11110
O4 -0.00379 0.00481 -0.01703
O5 -0.00216 -0.00080 -0.01138
O6 -0.00236 0.00161 0.00108
O7 0.00257 -0.00141 0.01322
O8 0.03526 -0.02794 -0.00175
O9 -0.00860 0.01544 0.00473
O10 0.00881 0.01218 -0.00719
O11 0.00112 -0.00134 0.00264
O12 -0.00064 -0.00276 -0.00368
O13 -0.00051 0.02695 -0.00234
O14 -0.00657 0.00659 0.00384
O15 0.01010 -0.00343 0.00259
O16 0.00640 0.00828 0.02316
O17 0.00762 0.00153 -0.00499
O18 -0.01128 0.00228 0.03136
Cr1 -0.00033 -0.00478 0.00497
Cr2 -0.00925 -0.00701 -0.01006
Cr3 0.00748 -0.00935 0.00604
Cr4 0.00592 0.00059 -0.00623
Cr5 -0.02521 0.19817 0.08449
La1 -0.00844 0.01347 0.00175
La2 0.00208 -0.01462 0.00035

O3 moved by 0.01074 0.01047 0.00003
O1 -0.00072 0.00059 -0.00252
O2 -0.01198 -0.00497 -0.00267
O3 -0.12651 -0.32252 -0.16827
O4 -0.00406 0.00444 -0.01641
O5 -0.00066 0.00102 -0.00744
O6 0.00074 0.00201 0.00223
O7 0.00358 -0.00189 0.01497
O8 0.03722 0.01271 0.02103
O9 -0.00777 0.01157 0.00508
O10 0.01306 0.02230 -0.00708
O11 0.00394 0.00162 0.00144
O12 0.00002 -0.00292 -0.00436
O13 -0.01063 0.03477 -0.01842
O14 -0.00648 0.00212 0.00442
O15 0.02224 -0.00284 0.00179
O16 0.00610 0.00766 0.02199
O17 0.00787 0.00842 -0.00449
O18 -0.03148 -0.02012 0.02492
Cr1 -0.01093 -0.00523 0.00134
Cr2 -0.01354 -0.01679 -0.00878
Cr3 0.00817 -0.00457 0.00583
Cr4 -0.00191 -0.00199 -0.00745
Cr5 0.11389 0.28945 0.14435
La1 0.01058 0.00375 -0.00214
La2 -0.00071 -0.01858 0.00062

O3 moved by -0.01074 -0.01047 -0.00003
O1 0.01858 0.00274 0.00337
O2 -0.01007 0.00273 0.00082
O3 0.12533 0.33383 0.18111
O4 -0.00124 -0.00048 -0.00927
O5 -0.00462 -0.00501 -0.01824
O6 -0.02300 0.00025 -0.00412
O7 0.00346 -0.00426 0.01848
O8 -0.02239 -0.01317 -0.01476
O9 0.00571 -0.00244 0.00255
O10 -0.00904 -0.01109 -0.00348
O11 -0.00608 -0.01093 0.00622
O12 0.00409 -0.00830 -0.00633
O13 0.00748 -0.02866 0.01917
O14 -0.00696 -0.00219 0.00406
O15 -0.00441 -0.00049 -0.00099
O16 0.00088 -0.00158 0.01134
O17 0.00671 -0.00833 -0.00803
O18 0.03064 0.02099 -0.02240
Cr1 0.01021 0.00635 0.00846
Cr2 0.01554 0.01427 -0.00534
Cr3 -0.00897 0.00366 0.00400
Cr4 0.00364 0.00451 -0.00673
Cr5 -0.12691 -0.30775 -0.15171
La1 -0.00981 -0.00030 -0.00263
La2 0.00123 0.01566 -0.00557

O4 moved by -0.00571 0.00000 0.01387
O1 0.05343 0.00775 -0.01154
O2 -0.01964 -0.00525 -0.00268
O3 -0.00124 -0.00772 -0.00386
O4 -0.06344 0.07419 -0.49595
O5 -0.00331 -0.00296 -0.01694
O6 -0.00565 -0.00001 0.00044
O7 0.00268 -0.00057 0.01323
O8 0.00820 0.00035 0.00342
O9 -0.03414 0.03373 0.05721
O10 0.00866 0.00803 -0.00815
O11 -0.00232 -0.00711 0.00472
O12 -0.00076 -0.00066 -0.00126
O13 0.00042 -0.00052 0.00237
O14 -0.00886 -0.04117 0.01008
O15 0.01864 -0.00444 0.00370
O16 0.00399 0.00427 0.02212
O17 0.00788 0.00547 -0.00642
O18 -0.00136 -0.00631 0.00290
Cr1 -0.00897 0.01652 0.01197
Cr2 -0.00614 -0.00637 -0.00614
Cr3 0.05336 -0.07457 0.44733
Cr4 0.00778 -0.00556 -0.00565
Cr5 -0.00584 0.00454 0.00128
La1 0.00407 0.01135 -0.01346
La2 -0.00748 -0.00296 -0.00874

O4 moved by 0.00571 0.00000 -0.01387
O1 -0.03674 -0.00465 0.01314
O2 -0.00256 0.00305 0.00075
O3 -0.00217 0.00114 0.00419
O4 0.06816 -0.07592 0.49994
O5 -0.00196 -0.00104 -0.00868
O6 -0.01669 0.00228 -0.00233
O7 0.00435 -0.00559 0.02019
O8 0.00736 -0.00035 0.00350
O9 0.03224 -0.02503 -0.05050
O10 -0.00473 0.00317 -0.00256
O11 0.00019 -0.00216 0.00292
O12 0.00486 -0.01056 -0.00942
O13 -0.00385 0.00722 -0.00205
O14 -0.00444 0.04170 -0.00158
O15 -0.00081 0.00115 -0.00283
O16 0.00299 0.00189 0.01135
O17 0.00665 -0.00557 -0.00609
O18 -0.00025 0.00628 -0.00005
Cr1 0.00824 -0.01552 -0.00229
Cr2 0.00831 0.00384 -0.00799
Cr3 -0.06351 0.07971 -0.46739
Cr4 -0.00594 0.00824 -0.00853
Cr5 -0.00432 -0.00461 0.00342
La1 -0.00352 -0.00872 0.00893
La2 0.00813 0.00005 0.00394

O4 moved by 0.01074 -0.01047 0.00003
O1 0.02528 0.00080 0.02547
O2 -0.01870 -0.00364 -0.00220
O3 -0.00166 -0.00737 -0.00347
O4 -0.08688 0.08357 -0.15593
O5 -0.00350 -0.00333 -0.01446
O6 -0.00588 0.00015 0.00028
O7 0.00255 -0.00165 0.01383
O8 0.00776 0.00021 0.00334
O9 -0.03422 0.03950 -0.01068
O10 0.01520 0.00790 -0.00567
O11 -0.00281 -0.00728 0.00494
O12 -0.00010 -0.00173 -0.00232
O13 -0.00004 -0.00008 0.00231
O14 -0.00828 -0.02079 0.01343
O15 0.01832 -0.00400 0.00406
O16 0.00482 0.00428 0.01878
O17 0.00727 0.00561 -0.00612
O18 -0.00134 -0.00559 0.00260
Cr1 -0.00650 0.01416 0.00672
Cr2 -0.00726 -0.00856 -0.00527
Cr3 0.09093 -0.07983 0.11707
Cr4 0.00619 -0.00479 -0.00581
Cr5 -0.00563 0.00464 0.00141
La1 0.00942 -0.01150 0.00390
La2 -0.00494 -0.00069 -0.00622

O4 moved by -0.01074 0.01047 -0.00003
O1 -0.00717 0.00251 -0.02521
O2 -0.00369 0.00139 0.00029
O3 -0.00174 0.00053 0.00372
O4 0.08022 -0.07734 0.13000
O5 -0.00178 -0.00070 -0.01124
O6 -0.01629 0.00209 -0.00213
O7 0.00446 -0.00444 0.01950
O8 0.00781 -0.00021 0.00358
O9 0.03209 -0.03033 0.01827
O10 -0.01078 0.00334 -0.00496
O11 0.00066 -0.00204 0.00273
O12 0.00415 -0.00939 -0.00830
O13 -0.00332 0.00667 -0.00192
O14 -0.00512 0.02035 -0.00511
O15 -0.00031 0.00062 -0.00316
O16 0.00221 0.00190 0.01467
O17 0.00731 -0.00549 -0.00638
O18 -0.00022 0.00547 0.00023
Cr1 0.00559 -0.01285 0.00312
Cr2 0.00908 0.00584 -0.00883
Cr3 -0.09101 0.07787 -0.10700
Cr4 -0.00424 0.00723 -0.00828
Cr5 -0.00456 -0.00450 0.00332
La1 -0.00873 0.01375 -0.00813
La2 0.00537 -0.00226 0.00122

O4 moved by 0.01074 0.01047 0.00003
O1 0.00385 -0.00589 0.02581
O2 -0.00167 0.00671 -0.00066
O3 -0.00201 -0.00202 0.00121
O4 -0.05266 -0.04293 -0.03068
O5 -0.00205 -0.00217 -0.01240
O6 -0.00913 0.00136 -0.00042
O7 0.00410 -0.00294 0.01827
O8 0.00854 0.00018 0.00366
O9 0.00239 -0.00277 0.00155
O10 0.00658 0.00343 -0.00403
O11 -0.00025 -0.00424 0.00386
O12 0.00261 -0.00622 -0.00637
O13 -0.00183 0.00416 -0.00016
O14 -0.01499 0.00005 -0.01373
O15 0.00474 -0.00067 -0.00092
O16 0.00566 0.00118 0.01713
O17 0.00946 0.00673 -0.00636
O18 -0.00002 0.00172 0.00103
Cr1 0.00089 -0.00370 0.00273
Cr2 -0.00522 -0.00496 -0.00850
Cr3 0.05435 0.04572 0.02543
Cr4 -0.00784 -0.00446 -0.00756
Cr5 -0.00587 -0.00180 0.00248
La1 0.00217 0.01610 -0.00809
La2 -0.00181 -0.00256 -0.00331

O4 moved by -0.01074 -0.01047 -0.00003
O1 0.01410 0.00950 -0.02534
O2 -0.02071 -0.00919 -0.00120
O3 -0.00140 -0.00465 -0.00090
O4 0.04622 0.04723 0.00073
O5 -0.00322 -0.00184 -0.01327
O6 -0.01309 0.00090 -0.00145
O7 0.00292 -0.00317 0.01509
O8 0.00707 -0.00018 0.00327
O9 -0.00479 0.01241 0.00639
O10 -0.00242 0.00770 -0.00661
O11 -0.00188 -0.00505 0.00379
O12 0.00144 -0.00491 -0.00424
O13 -0.00156 0.00250 0.00050
O14 0.00142 0.00007 0.02191
O15 0.01311 -0.00267 0.00178
O16 0.00137 0.00492 0.01625
O17 0.00518 -0.00665 -0.00615
O18 -0.00152 -0.00171 0.00178
Cr1 -0.00164 0.00480 0.00703
Cr2 0.00699 0.00234 -0.00562
Cr3 -0.05385 -0.04765 -0.01094
Cr4 0.00976 0.00698 -0.00659
Cr5 -0.00436 0.00181 0.00225
La1 -0.00141 -0.01304 0.00318
La2 0.00229 -0.00047 -0.00165

O7 moved by -0.00571 0.00000 0.01387
O1 -0.00015 -0.00186 -0.00158
O2 0.03417 0.00932 -0.01337
O3 -0.00087 -0.00654 -0.00199
O4 -0.00334 0.00452 -0.01628
O5 -0.00195 -0.00072 -0.00743
O6 -0.00033 -0.00152 0.00251
O7 -0.07554 0.09518 -0.47919
O8 0.00968 -0.00003 0.00424
O9 -0.00381 0.00986 0.00775
O10 0.00073 0.00327 -0.00423
O11 0.00549 -0.00212 0.00094
O12 -0.03410 0.02189 0.05487
O13 -0.00235 -0.00301 0.00494
O14 -0.00609 0.00560 0.00404
O15 0.01474 -0.00258 0.00199
O16 0.00286 0.00134 0.01287
O17 0.00588 -0.04400 -0.00225
O18 0.00198 -0.00732 0.00055
Cr1 -0.00769 -0.00484 0.00539
Cr2 -0.00888 0.01626 -0.00205
Cr3 0.00682 -0.00834 0.00692
Cr4 0.07156 -0.09483 0.44267
Cr5 -0.00879 0.00682 0.00115
La1 -0.00755 0.00072 -0.00850
La2 0.00750 0.00293 -0.01400

O7 moved by 0.00571 0.00000 -0.01387
O1 0.01794 0.00515 0.00247
O2 -0.05537 -0.01120 0.01076
O3 -0.00253 -0.00013 0.00231
O4 -0.00195 -0.00050 -0.00944
O5 -0.00331 -0.00331 -0.01834
O6 -0.02196 0.00377 -0.00441
O7 0.07225 -0.09471 0.48539
O8 0.00588 0.00001 0.00267
O9 0.00165 -0.00055 -0.00010
O10 0.00333 0.00789 -0.00641
O11 -0.00750 -0.00719 0.00676
O12 0.03804 -0.03259 -0.06456
O13 -0.00102 0.00959 -0.00460
O14 -0.00729 -0.00551 0.00444
O15 0.00314 -0.00075 -0.00113
O16 0.00413 0.00480 0.02048
O17 0.00856 0.04356 -0.01034
O18 -0.00356 0.00739 0.00231
Cr1 0.00668 0.00584 0.00441
Cr2 0.01077 -0.01881 -0.01200
Cr3 -0.00753 0.00720 0.00293
Cr4 -0.05999 0.09015 -0.42939
Cr5 -0.00140 -0.00676 0.00353
La1 0.00800 0.00220 0.00352
La2 -0.00696 -0.00551 0.00874

O7 moved by 0.01074 -0.01047 0.00003
O1 0.00092 -0.00063 -0.00105
O2 0.00886 -0.00173 0.02250
O3 -0.00099 -0.00516 -0.00111
O4 -0.00355 0.00341 -0.01574
O5 -0.00126 -0.00091 -0.01099
O6 -0.00133 -0.00106 0.00229
O7 -0.08735 0.08726 -0.15133
O8 0.01418 -0.00061 0.00529
O9 -0.00332 0.00887 0.00690
O10 0.00040 0.00311 -0.00418
O11 0.01284 -0.00206 0.00350
O12 -0.03393 0.03161 -0.01680
O13 -0.00216 -0.00430 0.00547
O14 -0.00675 0.00546 0.00443
O15 0.01470 -0.00232 0.00185
O16 0.00274 0.00184 0.01458
O17 0.00588 -0.02555 0.00502
O18 0.00202 -0.00580 0.00007
Cr1 -0.00906 -0.00731 0.00650
Cr2 -0.00652 0.01375 -0.00517
Cr3 0.00530 -0.00710 0.00651
Cr4 0.09534 -0.08261 0.12358
Cr5 -0.01308 0.00747 0.00002
La1 -0.00492 0.00187 -0.00621
La2 0.01102 -0.01748 0.00402

O7 moved by -0.01074 0.01047 -0.00003
O1 0.01704 0.00395 0.00193
O2 -0.03137 -0.00059 -0.02383
O3 -0.00243 -0.00144 0.00147
O4 -0.00173 0.00053 -0.00989
O5 -0.00405 -0.00312 -0.01474
O6 -0.02112 0.00337 -0.00422
O7 0.09562 -0.09553 0.18364
O8 0.00132 0.00062 0.00161
O9 0.00120 0.00036 0.00070
O10 0.00366 0.00810 -0.00649
O11 -0.01537 -0.00730 0.00412
O12 0.03795 -0.04265 0.00611
O13 -0.00127 0.01120 -0.00525
O14 -0.00667 -0.00558 0.00404
O15 0.00303 -0.00099 -0.00103
O16 0.00426 0.00434 0.01882
O17 0.00866 0.02595 -0.01733
O18 -0.00361 0.00593 0.00272
Cr1 0.00838 0.00852 0.00326
Cr2 0.00858 -0.01658 -0.00896
Cr3 -0.00611 0.00619 0.00324
Cr4 -0.09397 0.08608 -0.13651
Cr5 0.00301 -0.00766 0.00476
La1 0.00557 0.00107 0.00140
La2 -0.01060 0.01522 -0.00959

O7 moved by 0.01074 0.01047 0.00003
O1 0.01817 0.00835 0.00082
O2 -0.01592 -0.01123 0.02567
O3 -0.00144 -0.00238 0.00090
O4 -0.00210 0.00214 -0.01136
O5 -0.00060 -0.00393 -0.01249
O6 -0.01568 0.00203 -0.00234
O7 -0.04477 -0.05047 0.01208
O8 0.00616 -0.00006 0.00298
O9 -0.00053 0.00396 0.00278
O10 0.00280 0.00599 -0.00529
O11 0.00389 -0.00682 0.00524
O12 0.00635 -0.01355 -0.01085
O13 -0.00155 0.00542 -0.00187
O14 -0.00456 0.00652 0.00407
O15 0.01081 -0.00137 0.00091
O16 0.00409 0.00293 0.01773
O17 -0.00136 0.00342 -0.02464
O18 -0.00111 0.00166 0.00244
Cr1 -0.00644 -0.00309 0.00344
Cr2 0.00278 -0.00636 -0.00976
Cr3 -0.00916 -0.00575 0.00475
Cr4 0.05538 0.04887 0.00551
Cr5 -0.00325 -0.00215 0.00260
La1 -0.00176 0.00037 -0.00326
La2 -0.00022 0.01552 -0.01010

O7 moved by -0.01074 -0.01047 -0.00003
O1 -0.00023 -0.00485 -0.00001
O2 -0.00643 0.00866 -0.02716
O3 -0.00199 -0.00429 -0.00057
O4 -0.00319 0.00182 -0.01429
O5 -0.00472 -0.00002 -0.01319
O6 -0.00661 0.00025 0.00045
O7 0.05300 0.04394 0.02549
O8 0.00940 0.00006 0.00394
O9 -0.00157 0.00527 0.00480
O10 0.00125 0.00520 -0.00538
O11 -0.00613 -0.00241 0.00240
O12 -0.00197 0.00201 -0.00018
O13 -0.00185 0.00127 0.00222
O14 -0.00894 -0.00659 0.00441
O15 0.00698 -0.00196 -0.00008
O16 0.00290 0.00322 0.01564
O17 0.01609 -0.00354 0.01244
O18 -0.00046 -0.00165 0.00036
Cr1 0.00583 0.00419 0.00637
Cr2 -0.00087 0.00373 -0.00432
Cr3 0.00838 0.00477 0.00505
Cr4 -0.05481 -0.04523 -0.02421
Cr5 -0.00691 0.00213 0.00214
La1 0.00239 0.00266 -0.00157
La2 0.00050 -0.01864 0.00521

O8 moved by 0.01074 -0.01047 0.00003
O1 0.01237 0.00044 0.00149
O2 -0.00995 -0.00854 -0.00633
O3 -0.02094 0.03425 0.01310
O4 -0.00248 0.00240 -0.01272
O5 -0.00210 -0.00237 -0.01203
O6 -0.01321 0.00409 -0.00302
O7 0.00622 -0.00745 0.01931
O8 -0.49767 0.04357 -0.12213
O9 -0.00121 0.00301 0.00279
O10 0.00610 0.01022 -0.00695
O11 -0.00138 -0.00494 0.00364
O12 0.00720 -0.01134 -0.00634
O13 0.01971 -0.01873 0.02154
O14 -0.00594 -0.00092 0.00446
O15 0.01217 -0.00063 0.00136
O16 0.00559 0.00693 0.01904
O17 0.00873 0.00394 -0.00056
O18 0.02117 0.00301 -0.02147
Cr1 -0.00363 0.00048 0.00360
Cr2 -0.00291 -0.01262 -0.00740
Cr3 -0.00374 0.00232 0.00434
Cr4 -0.00833 0.00949 -0.01052
Cr5 0.47185 -0.05993 0.12356
La1 0.00353 -0.01094 -0.00379
La2 -0.00118 0.01422 -0.00499

O8 moved by -0.01074 0.01047 -0.00003
O1 0.00546 0.00289 -0.00066
O2 -0.01229 0.00636 0.00458
O3 0.01699 -0.03999 -0.01246
O4 -0.00281 0.00159 -0.01297
O5 -0.00319 -0.00162 -0.01366
O6 -0.00890 -0.00176 0.00115
O7 0.00077 0.00137 0.01408
O8 0.48934 -0.04847 0.12069
O9 -0.00093 0.00630 0.00485
O10 -0.00199 0.00101 -0.00372
O11 -0.00074 -0.00429 0.00400
O12 -0.00316 0.00017 -0.00436
O13 -0.02243 0.02505 -0.02065
O14 -0.00750 0.00097 0.00403
O15 0.00569 -0.00268 -0.00051
O16 0.00144 -0.00078 0.01441
O17 0.00587 -0.00411 -0.01188
O18 -0.02241 -0.00284 0.02384
Cr1 0.00286 0.00048 0.00622
Cr2 0.00457 0.01005 -0.00687
Cr3 0.00297 -0.00342 0.00546
Cr4 0.01020 -0.00682 -0.00362
Cr5 -0.45870 0.06391 -0.11093
La1 -0.00297 0.01386 -0.00116
La2 0.00188 -0.01724 0.00010

O8 moved by -0.00571 0.00000 0.01387
O1 0.00867 0.00207 0.00021
O2 -0.01509 0.00488 0.00491
O3 0.01275 -0.01076 -0.00401
O4 -0.00279 0.00199 -0.01312
O5 -0.00279 -0.00199 -0.01312
O6 -0.01509 -0.00488 0.00491
O7 0.00310 -0.00239 0.01651
O8 0.11597 0.00000 -0.03736
O9 -0.00090 0.00420 0.00387
O10 0.00102 0.00473 -0.00420
O11 -0.00090 -0.00420 0.00387
O12 0.00102 -0.00473 -0.00420
O13 0.01275 0.01076 -0.00401
O14 -0.00694 0.00000 0.00423
O15 0.00867 -0.00207 0.00021
O16 0.00310 0.00239 0.01651
O17 0.00961 0.00000 0.00033
O18 -0.03488 0.00000 -0.01030
Cr1 -0.00006 0.00049 0.00534
Cr2 0.00449 -0.00147 -0.01003
Cr3 -0.00006 -0.00049 0.00534
Cr4 0.00449 0.00147 -0.01003
Cr5 -0.10772 0.00000 0.05059
La1 0.00079 0.00402 -0.00324
La2 0.00079 -0.00402 -0.00324

O8 moved by 0.00571 0.00000 -0.01387
O1 0.00914 0.00126 0.00063
O2 -0.00719 -0.00693 -0.00666
O3 -0.01606 0.00391 0.00407
O4 -0.00250 0.00199 -0.01257
O5 -0.00250 -0.00199 -0.01257
O6 -0.00719 0.00693 -0.00666
O7 0.00390 -0.00370 0.01684
O8 -0.09584 0.00000 0.04438
O9 -0.00122 0.00509 0.00378
O10 0.00299 0.00639 -0.00644
O11 -0.00122 -0.00509 0.00378
O12 0.00299 -0.00639 -0.00644
O13 -0.01606 -0.00391 0.00407
O14 -0.00650 0.00000 0.00425
O15 0.00914 -0.00126 0.00063
O16 0.00390 0.00370 0.01684
O17 0.00485 0.00000 -0.01304
O18 0.03427 0.00000 0.01317
Cr1 -0.00067 0.00057 0.00447
Cr2 -0.00257 -0.00102 -0.00408
Cr3 -0.00067 -0.00057 0.00447
Cr4 -0.00257 0.00102 -0.00408
Cr5 0.09208 0.00000 -0.04562
La1 -0.00025 -0.00096 -0.00162
La2 -0.00025 0.00096 -0.00162

O9 moved by -0.00571 0.00000 0.01387
O1 -0.03166 0.00054 -0.01398
O2 -0.00347 0.00439 0.00843
O3 -0.00171 0.00206 0.00375
O4 -0.00590 0.00033 0.05380
O5 -0.00166 -0.00059 -0.01102
O6 -0.01547 0.00263 -0.00248
O7 0.00531 -0.00655 0.02249
O8 0.00712 0.00062 0.00316
O9 0.21636 -0.29082 -0.29502
O10 0.00129 0.00459 -0.00489
O11 0.00044 -0.00123 0.00298
O12 0.00492 -0.00604 -0.00535
O13 -0.00323 0.00768 -0.00225
O14 0.00653 0.02655 -0.00954
O15 -0.00011 0.00120 -0.00364
O16 -0.00092 -0.00056 0.00930
O17 0.00847 0.00059 -0.00643
O18 -0.00284 0.00495 0.00140
Cr1 0.00786 -0.01566 0.00053
Cr2 0.00235 -0.00173 -0.00185
Cr3 -0.19412 0.26474 0.26547
Cr4 -0.00680 0.00375 -0.01163
Cr5 -0.00245 -0.00859 0.00290
La1 0.00423 0.00871 -0.00957
La2 0.00546 -0.00155 0.00340

O9 moved by 0.00571 0.00000 -0.01387
O1 0.04886 0.00274 0.01451
O2 -0.01884 -0.00682 -0.01046
O3 -0.00171 -0.00863 -0.00349
O4 0.00057 0.00441 -0.07860
O5 -0.00360 -0.00340 -0.01465
O6 -0.00682 -0.00036 0.00059
O7 0.00172 0.00042 0.01091
O8 0.00844 -0.00061 0.00375
O9 -0.20920 0.28173 0.29287
O10 0.00280 0.00665 -0.00582
O11 -0.00255 -0.00800 0.00465
O12 -0.00079 -0.00508 -0.00520
O13 -0.00017 -0.00098 0.00258
O14 -0.01963 -0.02642 0.01774
O15 0.01800 -0.00452 0.00453
O16 0.00777 0.00669 0.02405
O17 0.00612 -0.00060 -0.00607
O18 0.00122 -0.00500 0.00147
Cr1 -0.00863 0.01664 0.00924
Cr2 -0.00040 -0.00085 -0.01216
Cr3 0.18389 -0.24774 -0.24587
Cr4 0.00866 -0.00131 -0.00268
Cr5 -0.00768 0.00851 0.00179
La1 -0.00311 -0.00604 0.00458
La2 -0.00491 -0.00142 -0.00826

O9 moved by 0.01074 -0.01047 0.00003
O1 0.05723 -0.00345 0.00532
O2 -0.02247 -0.00525 -0.01091
O3 0.00053 -0.01968 -0.00098
O4 -0.03023 0.04160 -0.07178
O5 -0.00416 -0.00482 -0.01630
O6 -0.00518 -0.00131 0.00129
O7 0.00091 0.00082 0.00958
O8 0.00816 -0.00108 0.00408
O9 -0.27115 0.35930 0.26016
O10 0.00321 0.00720 -0.00588
O11 -0.00463 -0.01017 0.00607
O12 0.00047 -0.00114 -0.00317
O13 0.00117 -0.00519 0.00501
O14 -0.01370 -0.04789 0.00834
O15 0.02260 -0.00524 0.00625
O16 0.01323 0.01022 0.02769
O17 0.00560 0.00108 -0.00634
O18 0.00292 -0.00708 0.00047
Cr1 -0.01176 0.02481 0.00864
Cr2 -0.00111 -0.00142 -0.01608
Cr3 0.24715 -0.33238 -0.20855
Cr4 0.01370 -0.00306 -0.00031
Cr5 -0.00852 0.01769 0.00249
La1 0.00258 -0.01432 0.00436
La2 -0.00654 0.00079 -0.00947

O9 moved by -0.01074 0.01047 -0.00003
O1 -0.04032 0.00712 -0.00416
O2 -0.00005 0.00298 0.00885
O3 -0.00392 0.01271 0.00128
O4 0.02569 -0.03866 0.04681
O5 -0.00111 0.00081 -0.00937
O6 -0.01705 0.00355 -0.00315
O7 0.00612 -0.00692 0.02379
O8 0.00734 0.00108 0.00283
O9 0.28044 -0.37065 -0.27330
O10 0.00100 0.00412 -0.00487
O11 0.00249 0.00087 0.00159
O12 0.00364 -0.00981 -0.00726
O13 -0.00453 0.01174 -0.00460
O14 0.00038 0.04793 0.00004
O15 -0.00454 0.00186 -0.00531
O16 -0.00624 -0.00393 0.00578
O17 0.00898 -0.00090 -0.00617
O18 -0.00448 0.00689 0.00237
Cr1 0.01086 -0.02356 0.00118
Cr2 0.00303 -0.00128 0.00199
Cr3 -0.26102 0.35335 0.23864
Cr4 -0.01165 0.00529 -0.01396
Cr5 -0.00159 -0.01747 0.00222
La1 -0.00045 0.01649 -0.00978
La2 0.00697 -0.00362 0.00453

O9 moved by 0.01074 0.01047 0.00003
O1 0.00228 -0.01906 -0.01716
O2 -0.00832 0.00063 0.00112
O3 -0.00312 -0.00177 -0.00320
O4 -0.00417 -0.00030 -0.01710
O5 -0.00202 -0.00180 -0.01168
O6 -0.00908 0.00131 -0.00019
O7 0.00439 -0.00409 0.01887
O8 0.00693 0.00088 0.00290
O9 -0.01779 -0.09372 -0.05385
O10 0.00201 0.00520 -0.00504
O11 0.00025 -0.00412 0.00296
O12 0.00638 -0.00384 -0.00141
O13 -0.00173 0.00443 -0.00039
O14 -0.01580 0.01358 0.01386
O15 0.00867 -0.00178 0.00069
O16 0.01295 0.00533 0.02369
O17 0.00752 0.00630 -0.00620
O18 -0.00181 -0.00020 0.00228
Cr1 -0.00214 -0.00122 0.00559
Cr2 -0.00091 -0.00562 -0.01339
Cr3 0.00550 0.10693 0.07064
Cr4 -0.00229 -0.00141 -0.00809
Cr5 -0.00302 -0.00289 0.00256
La1 0.01713 -0.00203 -0.00452
La2 -0.00180 -0.00075 -0.00295

O9 moved by -0.01074 -0.01047 -0.00003
O1 0.01546 0.02265 0.01798
O2 -0.01393 -0.00284 -0.00296
O3 -0.00027 -0.00491 0.00354
O4 -0.00121 0.00446 -0.00905
O5 -0.00326 -0.00220 -0.01399
O6 -0.01317 0.00095 -0.00167
O7 0.00263 -0.00201 0.01450
O8 0.00868 -0.00090 0.00404
O9 0.01566 0.10623 0.06361
O10 0.00202 0.00595 -0.00560
O11 -0.00237 -0.00517 0.00467
O12 -0.00252 -0.00737 -0.00938
O13 -0.00166 0.00222 0.00074
O14 0.00217 -0.01322 -0.00523
O15 0.00915 -0.00155 0.00015
O16 -0.00572 0.00083 0.00978
O17 0.00707 -0.00630 -0.00631
O18 0.00027 0.00020 0.00053
Cr1 0.00135 0.00232 0.00426
Cr2 0.00281 0.00306 -0.00078
Cr3 -0.00565 -0.11183 -0.06257
Cr4 0.00413 0.00391 -0.00610
Cr5 -0.00723 0.00293 0.00216
La1 -0.01671 0.00484 -0.00033
La2 0.00229 -0.00224 -0.00198

O10 moved by -0.00571 0.00000 0.01387
O1 0.00450 0.00039 -0.00118
O2 -0.02165 -0.00377 -0.00530
O3 -0.00276 -0.01054 -0.00461
O4 -0.00659 0.00539 -0.02003
O5 -0.00101 0.00143 -0.00694
O6 -0.05445 0.00261 -0.01455
O7 0.00450 -0.00445 0.01872
O8 0.00366 0.00009 0.00328
O9 -0.00153 0.00549 0.00444
O10 0.23206 0.27602 -0.31951
O11 0.00203 -0.00424 0.00380
O12 0.00325 -0.00862 -0.00601
O13 -0.00229 0.00032 0.00276
O14 -0.00558 -0.00081 0.00410
O15 0.01695 -0.00663 0.00868
O16 0.00086 0.01023 0.08970
O17 0.02014 -0.03206 -0.01904
O18 -0.00270 -0.00708 0.00143
Cr1 -0.00805 -0.00215 -0.00021
Cr2 -0.20060 -0.24094 0.26228
Cr3 0.00083 0.00029 0.01000
Cr4 0.01103 0.01866 -0.01080
Cr5 0.00022 0.00724 0.00344
La1 0.00133 -0.00521 -0.00741
La2 0.00584 -0.00167 0.00294

O10 moved by 0.00571 0.00000 -0.01387
O1 0.01336 0.00295 0.00203
O2 -0.00068 0.00150 0.00339
O3 -0.00057 0.00401 0.00499
O4 0.00146 -0.00142 -0.00560
O5 -0.00429 -0.00542 -0.01876
O6 0.03298 -0.00044 0.01301
O7 0.00251 -0.00167 0.01465
O8 0.01192 -0.00011 0.00364
O9 -0.00064 0.00385 0.00325
O10 -0.23938 -0.28424 0.32150
O11 -0.00423 -0.00497 0.00373
O12 0.00080 -0.00253 -0.00463
O13 -0.00111 0.00636 -0.00244
O14 -0.00786 0.00080 0.00438
O15 0.00094 0.00317 -0.00771
O16 0.00606 -0.00355 -0.05732
O17 -0.00592 0.03223 0.00685
O18 0.00110 0.00699 0.00146
Cr1 0.00732 0.00306 0.01018
Cr2 0.21413 0.25764 -0.28900
Cr3 -0.00164 -0.00135 -0.00034
Cr4 -0.00913 -0.01615 -0.00330
Cr5 -0.01040 -0.00729 0.00120
La1 -0.00143 0.00787 0.00270
La2 -0.00531 -0.00130 -0.00788

O10 moved by 0.01074 -0.01047 0.00003
O1 0.01099 0.00139 0.00117
O2 -0.01087 -0.00102 -0.00063
O3 -0.00450 -0.00586 -0.00218
O4 0.00590 -0.00014 -0.00598
O5 -0.00187 -0.00113 -0.01094
O6 -0.01255 0.02380 -0.01939
O7 0.00411 -0.00328 0.01768
O8 0.00734 0.00000 0.00314
O9 -0.00107 0.00501 0.00400
O10 -0.02980 0.08268 -0.04939
O11 0.00345 -0.00647 0.00754
O12 0.00327 -0.00597 -0.00616
O13 -0.00146 0.00299 0.00055
O14 -0.00656 -0.00600 0.00435
O15 0.01106 -0.00306 0.00226
O16 0.00196 0.00503 0.00904
O17 -0.00304 -0.01093 0.00411
O18 -0.00019 0.00161 0.00024
Cr1 -0.00316 0.00298 0.00402
Cr2 0.01737 -0.09359 0.04985
Cr3 -0.00203 0.00353 -0.00159
Cr4 -0.00112 0.00256 -0.00606
Cr5 -0.00501 0.00158 0.00385
La1 0.01972 0.00658 -0.00613
La2 -0.00194 -0.00229 -0.00340

O10 moved by -0.01074 0.01047 -0.00003
O1 0.00681 0.00194 -0.00035
O2 -0.01139 -0.00124 -0.00123
O3 0.00105 -0.00084 0.00248
O4 -0.01141 0.00415 -0.01980
O5 -0.00342 -0.00284 -0.01472
O6 -0.00959 -0.02120 0.01745
O7 0.00291 -0.00286 0.01571
O8 0.00821 -0.00001 0.00377
O9 -0.00103 0.00424 0.00362
O10 0.03441 -0.06835 0.03605
O11 -0.00536 -0.00284 0.00022
O12 0.00079 -0.00522 -0.00448
O13 -0.00196 0.00368 -0.00020
O14 -0.00688 0.00600 0.00413
O15 0.00676 -0.00022 -0.00142
O16 0.00513 0.00129 0.02485
O17 0.01784 0.01124 -0.01680
O18 -0.00138 -0.00164 0.00257
Cr1 0.00245 -0.00202 0.00584
Cr2 -0.01682 0.08720 -0.06158
Cr3 0.00129 -0.00456 0.01143
Cr4 0.00306 0.00007 -0.00812
Cr5 -0.00514 -0.00154 0.00089
La1 -0.01888 -0.00370 0.00115
La2 0.00254 -0.00071 -0.00147

O10 moved by 0.01074 0.01047 0.00003
O1 0.01507 0.00356 0.00273
O2 0.00373 0.00224 0.00495
O3 0.00528 0.01724 0.01268
O4 0.00614 -0.00449 -0.00225
O5 -0.00494 -0.00561 -0.01968
O6 0.04101 0.00464 0.00228
O7 0.00207 -0.00039 0.01335
O8 0.01733 0.00114 0.00602
O9 -0.00003 0.00319 0.00297
O10 -0.28988 -0.33870 0.28036
O11 -0.00262 -0.00891 0.00566
O12 -0.00098 -0.00087 -0.00333
O13 -0.00132 0.00844 -0.00373
O14 -0.00823 -0.00063 0.00412
O15 -0.00259 0.00242 -0.00911
O16 -0.02692 -0.04044 -0.04428
O17 0.00145 0.05151 -0.00330
O18 0.00133 0.00891 0.00178
Cr1 0.01197 0.00491 0.01198
Cr2 0.26068 0.31538 -0.24394
Cr3 -0.00278 -0.00064 -0.00393
Cr4 -0.01217 -0.02348 -0.00463
Cr5 -0.01620 -0.01393 -0.00250
La1 0.00901 0.01743 0.00015
La2 -0.00641 -0.00291 -0.00836

O10 moved by -0.01074 -0.01047 -0.00003
O1 0.00271 -0.00025 -0.00191
O2 -0.02628 -0.00457 -0.00694
O3 -0.00878 -0.02431 -0.01262
O4 -0.01143 0.00863 -0.02353
O5 -0.00034 0.00165 -0.00598
O6 -0.06237 -0.00213 -0.00456
O7 0.00495 -0.00575 0.02003
O8 -0.00197 -0.00118 0.00083
O9 -0.00227 0.00624 0.00477
O10 0.28315 0.33272 -0.27031
O11 0.00045 -0.00014 0.00177
O12 0.00506 -0.01034 -0.00734
O13 -0.00207 -0.00188 0.00413
O14 -0.00519 0.00078 0.00436
O15 0.02075 -0.00579 0.01017
O16 0.03317 0.04563 0.07723
O17 0.01305 -0.05154 -0.00919
O18 -0.00292 -0.00914 0.00106
Cr1 -0.01292 -0.00420 -0.00207
Cr2 -0.24581 -0.29891 0.20942
Cr3 0.00202 -0.00055 0.01369
Cr4 0.01427 0.02632 -0.00952
Cr5 0.00624 0.01417 0.00727
La1 -0.01049 -0.01554 -0.00430
La2 0.00706 0.00008 0.00350

O14 moved by 0.01074 -0.01047 0.00003
O1 -0.02857 0.01302 -0.01364
O2 -0.01649 -0.00460 -0.00198
O3 0.00046 -0.00745 -0.00014
O4 0.00233 -0.01171 0.01886
O5 -0.01719 -0.00892 -0.05136
O6 -0.00284 -0.00283 0.00093
O7 -0.00126 -0.00244 0.01101
O8 0.00857 -0.00094 0.00361
O9 0.00754 -0.02723 -0.00232
O10 0.00459 0.00210 -0.00279
O11 -0.02553 -0.03390 0.02333
O12 -0.00188 -0.00736 -0.00666
O13 -0.00377 -0.00117 0.00035
O14 -0.10683 0.35144 0.04373
O15 0.05699 -0.01608 0.00813
O16 0.01039 0.00142 0.02415
O17 0.00861 -0.00407 -0.00590
O18 0.00013 -0.00127 0.00127
Cr1 0.09688 -0.21030 -0.04332
Cr2 -0.01261 0.00627 -0.01509
Cr3 0.01552 -0.08900 0.01454
Cr4 0.00988 0.00522 -0.00352
Cr5 -0.00623 0.00501 0.00242
La1 -0.02942 0.02475 -0.01726
La2 0.03073 0.02005 0.01165

O14 moved by -0.01074 0.01047 -0.00003
O1 0.04635 -0.00912 0.01432
O2 -0.00574 0.00239 0.00011
O3 -0.00390 0.00085 0.00047
O4 -0.00774 0.01572 -0.04444
O5 0.01246 0.00476 0.02682
O6 -0.01953 0.00514 -0.00283
O7 0.00832 -0.00370 0.02242
O8 0.00701 0.00095 0.00331
O9 -0.01014 0.03606 0.01017
O10 -0.00056 0.00912 -0.00790
O11 0.02421 0.02543 -0.01637
O12 0.00601 -0.00379 -0.00397
O13 0.00041 0.00792 -0.00001
O14 0.10046 -0.36749 -0.04169
O15 -0.04087 0.01338 -0.00750
O16 -0.00349 0.00474 0.00912
O17 0.00594 0.00418 -0.00661
O18 -0.00170 0.00129 0.00155
Cr1 -0.10300 0.22924 0.05861
Cr2 0.01471 -0.00903 0.00106
Cr3 -0.01692 0.08521 -0.00421
Cr4 -0.00806 -0.00272 -0.01061
Cr5 -0.00397 -0.00509 0.00229
La1 0.03045 -0.02206 0.01262
La2 -0.03069 -0.02338 -0.01674

O14 moved by -0.00571 0.00000 0.01387
O1 0.00363 -0.00207 -0.00320
O2 -0.01225 -0.00148 -0.00122
O3 -0.00136 -0.00359 0.00044
O4 -0.00557 -0.01435 -0.00724
O5 -0.00557 0.01435 -0.00724
O6 -0.01225 0.00148 -0.00122
O7 0.00295 -0.00391 0.01602
O8 0.00766 0.00000 0.00348
O9 0.01215 0.00880 -0.00984
O10 0.00239 0.00590 -0.00579
O11 0.01215 -0.00880 -0.00984
O12 0.00239 -0.00590 -0.00579
O13 -0.00136 0.00359 0.00044
O14 0.10394 0.00000 -0.11978
O15 0.00363 0.00207 -0.00320
O16 0.00295 0.00391 0.01602
O17 0.00689 0.00000 -0.00627
O18 -0.00122 0.00000 0.00157
Cr1 -0.05897 0.10133 0.07836
Cr2 0.00230 -0.00194 -0.00555
Cr3 -0.05897 -0.10133 0.07836
Cr4 0.00230 0.00194 -0.00555
Cr5 -0.00516 0.00000 0.00174
La1 -0.00131 0.00233 -0.00236
La2 -0.00131 -0.00233 -0.00236

O14 moved by 0.00571 0.00000 -0.01387
O1 0.01421 0.00542 0.00396
O2 -0.01002 -0.00078 -0.00065
O3 -0.00205 -0.00308 -0.00011
O4 0.00029 0.01793 -0.01831
O5 0.00029 -0.01793 -0.01831
O6 -0.01002 0.00078 -0.00065
O7 0.00406 -0.00221 0.01738
O8 0.00793 0.00000 0.00344
O9 -0.01413 0.00060 0.01738
O10 0.00168 0.00529 -0.00487
O11 -0.01413 -0.00060 0.01738
O12 0.00168 -0.00529 -0.00487
O13 -0.00205 0.00308 -0.00011
O14 -0.11708 0.00000 0.12992
O15 0.01421 -0.00542 0.00396
O16 0.00406 0.00221 0.01738
O17 0.00770 0.00000 -0.00624
O18 -0.00034 0.00000 0.00125
Cr1 0.05791 -0.09769 -0.06934
Cr2 -0.00039 -0.00066 -0.00859
Cr3 0.05791 0.09769 -0.06934
Cr4 -0.00039 0.00066 -0.00859
Cr5 -0.00504 0.00000 0.00300
La1 0.00186 0.00065 -0.00255
La2 0.00186 -0.00065 -0.00255

O17 moved by 0.01074 -0.01047 0.00003
O1 0.00333 -0.00155 -0.00069
O2 -0.05413 0.00824 -0.01532
O3 -0.00493 -0.00790 -0.00260
O4 -0.00755 0.00254 -0.01857
O5 0.00441 -0.00369 -0.00526
O6 0.03820 -0.01478 0.00879
O7 0.00927 -0.02147 0.05098
O8 0.00908 0.00405 0.00582
O9 -0.00538 0.00295 0.00250
O10 -0.02630 -0.02372 0.01792
O11 0.00176 -0.00830 0.00636
O12 0.01389 -0.03901 -0.01483
O13 0.00177 -0.00209 0.00306
O14 -0.00537 -0.00417 0.00448
O15 0.01750 -0.00531 0.00245
O16 -0.01261 -0.00768 -0.02448
O17 -0.08802 0.39638 0.02842
O18 -0.00045 0.00018 0.00158
Cr1 -0.01469 0.00848 -0.00292
Cr2 0.09705 -0.24474 -0.05617
Cr3 0.00931 0.00343 0.00823
Cr4 0.01896 -0.09472 0.00409
Cr5 -0.00666 0.00282 0.00195
La1 0.03425 0.02563 0.01434
La2 -0.03269 0.02444 -0.02015

O17 moved by -0.01074 0.01047 -0.00003
O1 0.01445 0.00484 0.00152
O2 0.03210 -0.01104 0.01360
O3 0.00146 0.00108 0.00283
O4 0.00222 0.00146 -0.00715
O5 -0.00959 -0.00033 -0.02031
O6 -0.05878 0.01639 -0.01039
O7 -0.00210 0.01537 -0.01774
O8 0.00620 -0.00400 0.00092
O9 0.00319 0.00630 0.00511
O10 0.02946 0.03415 -0.02778
O11 -0.00386 -0.00103 0.00133
O12 -0.00937 0.02834 0.00399
O13 -0.00513 0.00877 -0.00273
O14 -0.00803 0.00408 0.00401
O15 0.00043 0.00193 -0.00158
O16 0.01902 0.01393 0.05671
O17 0.09581 -0.38018 -0.03541
O18 -0.00116 -0.00017 0.00132
Cr1 0.01374 -0.00724 0.01263
Cr2 -0.09021 0.22312 0.03747
Cr3 -0.00997 -0.00442 0.00156
Cr4 -0.01617 0.10083 -0.01873
Cr5 -0.00325 -0.00278 0.00284
La1 -0.03317 -0.02219 -0.01901
La2 0.03273 -0.02719 0.01499

O17 moved by -0.00571 0.00000 0.01387
O1 0.00819 0.00129 0.00023
O2 -0.01533 -0.00527 -0.00384
O3 -0.00144 -0.00156 0.00114
O4 -0.00319 0.00125 -0.01349
O5 -0.00319 -0.00125 -0.01349
O6 -0.01533 0.00527 -0.00384
O7 0.00144 -0.02054 0.02039
O8 0.01436 0.00000 0.01191
O9 -0.00069 0.00421 0.00331
O10 0.01500 -0.00060 -0.01827
O11 -0.00069 -0.00421 0.00331
O12 0.01500 0.00060 -0.01827
O13 -0.00144 0.00156 0.00114
O14 -0.00697 0.00000 0.00429
O15 0.00819 -0.00129 0.00023
O16 0.00144 0.02054 0.02039
O17 0.09786 0.00000 -0.11539
O18 0.00056 0.00000 -0.00073
Cr1 0.00051 -0.00020 0.00632
Cr2 -0.05106 0.08870 0.05571
Cr3 0.00051 0.00020 0.00632
Cr4 -0.05106 -0.08870 0.05571
Cr5 -0.01045 0.00000 0.00235
La1 -0.00108 -0.00071 -0.00272
La2 -0.00108 0.00071 -0.00272

O17 moved by 0.00571 0.00000 -0.01387
O1 0.00965 0.00204 0.00061
O2 -0.00697 0.00299 0.00202
O3 -0.00196 -0.00508 -0.00080
O4 -0.00210 0.00274 -0.01221
O5 -0.00210 -0.00274 -0.01221
O6 -0.00697 -0.00299 0.00202
O7 0.00558 0.01483 0.01289
O8 0.00133 0.00000 -0.00487
O9 -0.00143 0.00508 0.00433
O10 -0.01101 0.01189 0.00764
O11 -0.00143 -0.00508 0.00433
O12 -0.01101 -0.01189 0.00764
O13 -0.00196 0.00508 -0.00080
O14 -0.00647 0.00000 0.00419
O15 0.00965 -0.00204 0.00061
O16 0.00558 -0.01483 0.01289
O17 -0.08274 0.00000 0.10064
O18 -0.00210 0.00000 0.00353
Cr1 -0.00127 0.00126 0.00349
Cr2 0.05276 -0.09258 -0.06878
Cr3 -0.00127 -0.00126 0.00349
Cr4 0.05276 0.09258 -0.06878
Cr5 0.00024 0.00000 0.00241
La1 0.00161 0.00367 -0.00216
La2 0.00161 -0.00367 -0.00216

O18 moved by 0.01074 -0.01047 0.00003
O1 0.02337 -0.00123 0.00627
O2 0.00150 -0.00468 0.00585
O3 -0.00079 -0.01553 -0.02248
O4 -0.00069 -0.00098 -0.00767
O5 -0.00442 -0.00635 -0.01883
O6 -0.01958 0.00328 -0.00527
O7 0.00681 -0.00848 0.02581
O8 0.02948 0.00281 -0.01405
O9 0.00380 -0.00122 0.00046
O10 -0.00181 0.00267 -0.00307
O11 -0.00327 -0.00562 0.00513
O12 0.00866 -0.01012 -0.00945
O13 -0.02311 0.03374 -0.00089
O14 -0.00580 -0.00126 0.00428
O15 0.00613 0.00129 -0.00021
O16 0.00271 0.00091 0.01295
O17 0.00766 0.00013 -0.00506
O18 -0.13622 0.09573 0.12178
Cr1 0.00000 0.00160 0.00686
Cr2 0.00533 -0.00156 -0.00702
Cr3 -0.01119 0.00417 0.00331
Cr4 -0.01067 0.00529 -0.01164
Cr5 0.11689 -0.06908 -0.08760
La1 0.00321 -0.01305 -0.00227
La2 0.00200 -0.01247 0.00278

O18 moved by -0.01074 0.01047 -0.00003
O1 -0.00527 0.00449 -0.00531
O2 -0.02368 0.00246 -0.00779
O3 -0.00258 0.00867 0.02313
O4 -0.00458 0.00492 -0.01793
O5 -0.00092 0.00224 -0.00703
O6 -0.00271 -0.00094 0.00340
O7 0.00027 0.00225 0.00772
O8 -0.01408 -0.00303 0.02161
O9 -0.00588 0.01043 0.00713
O10 0.00586 0.00849 -0.00758
O11 0.00108 -0.00369 0.00256
O12 -0.00446 -0.00115 -0.00128
O13 0.01982 -0.02690 0.00081
O14 -0.00763 0.00129 0.00420
O15 0.01154 -0.00461 0.00102
O16 0.00431 0.00522 0.02043
O17 0.00695 -0.00022 -0.00740
O18 0.13554 -0.09349 -0.12254
Cr1 -0.00064 -0.00054 0.00301
Cr2 -0.00351 -0.00102 -0.00718
Cr3 0.01030 -0.00520 0.00648
Cr4 0.01238 -0.00255 -0.00258
Cr5 -0.12860 0.06804 0.09568
La1 -0.00231 0.01704 -0.00274
La2 -0.00121 0.00780 -0.00783

O18 moved by -0.00571 0.00000 0.01387
O1 0.00483 0.00308 -0.00238
O2 -0.00518 -0.00284 0.00409
O3 -0.00025 0.04428 0.04438
O4 -0.00217 0.00059 -0.01094
O5 -0.00217 -0.00059 -0.01094
O6 -0.00518 0.00284 0.00409
O7 0.00266 -0.00063 0.01432
O8 -0.03363 0.00000 -0.01141
O9 -0.00184 0.00716 0.00433
O10 0.00075 0.00617 -0.00505
O11 -0.00184 -0.00716 0.00433
O12 0.00075 -0.00617 -0.00505
O13 -0.00025 -0.04428 0.04438
O14 -0.00739 0.00000 0.00431
O15 0.00483 -0.00308 -0.00238
O16 0.00266 0.00063 0.01432
O17 0.00727 0.00000 -0.00896
O18 0.24065 0.00000 -0.39861
Cr1 0.00352 0.00235 0.00360
Cr2 -0.00095 0.00280 -0.00488
Cr3 0.00352 -0.00235 0.00360
Cr4 -0.00095 -0.00280 -0.00488
Cr5 -0.21525 0.00000 0.33030
La1 0.00280 0.01091 -0.00529
La2 0.00280 -0.01091 -0.00529

O18 moved by 0.00571 0.00000 -0.01387
O1 0.01281 0.00031 0.00317
O2 -0.01699 0.00058 -0.00585
O3 -0.00273 -0.04953 -0.04340
O4 -0.00311 0.00337 -0.01473
O5 -0.00311 -0.00337 -0.01473
O6 -0.01699 -0.00058 -0.00585
O7 0.00434 -0.00547 0.01905
O8 0.04799 0.00000 0.01723
O9 -0.00032 0.00216 0.00334
O10 0.00324 0.00499 -0.00557
O11 -0.00032 -0.00216 0.00334
O12 0.00324 -0.00499 -0.00557
O13 -0.00273 0.04953 -0.04340
O14 -0.00606 0.00000 0.00418
O15 0.01281 -0.00031 0.00317
O16 0.00434 0.00547 0.01905
O17 0.00730 0.00000 -0.00359
O18 -0.22209 0.00000 0.37318
Cr1 -0.00414 -0.00126 0.00620
Cr2 0.00278 -0.00532 -0.00927
Cr3 -0.00414 0.00126 0.00620
Cr4 0.00278 0.00532 -0.00927
Cr5 0.18500 0.00000 -0.29669
La1 -0.00197 -0.00745 -0.00011
La2 -0.00197 0.00745 -0.00011

Cr1 moved by -0.00571 0.00000 0.01387
O1 -0.00471 0.00062 -0.00121
O2 -0.01217 -0.00157 -0.00033
O3 -0.00125 -0.00282 0.00104
O4 -0.00159 -0.00260 -0.00158
O5 0.04662 0.05353 0.45453
O6 -0.00627 -0.00270 -0.00364
O7 0.00746 -0.00580 0.02168
O8 0.00831 0.00051 0.00399
O9 0.00530 -0.00007 -0.00138
O10 0.00350 0.00669 -0.00679
O11 -0.16679 -0.25525 0.26201
O12 -0.00683 -0.00428 -0.00431
O13 -0.00204 0.00643 0.00251
O14 -0.06395 0.06104 0.07839
O15 -0.13121 -0.00121 0.06571
O16 0.00531 0.00037 0.01657
O17 0.00564 0.00085 -0.00588
O18 0.00219 0.00064 -0.00023
Cr1 0.32748 0.09921 -0.88797
Cr2 -0.00583 -0.00084 -0.00280
Cr3 0.01341 0.02310 -0.00546
Cr4 0.01019 -0.00027 -0.01688
Cr5 -0.00774 -0.00407 0.00358
La1 -0.01274 0.00882 -0.01174
La2 -0.01227 0.01967 0.04015

Cr1 moved by 0.00571 0.00000 -0.01387
O1 0.02218 0.00262 0.00195
O2 -0.01028 -0.00074 -0.00161
O3 -0.00219 -0.00394 -0.00075
O4 -0.00362 0.00662 -0.02377
O5 -0.04213 -0.05085 -0.44860
O6 -0.01562 0.00467 0.00189
O7 -0.00061 -0.00031 0.01145
O8 0.00721 -0.00054 0.00292
O9 -0.00734 0.00920 0.00892
O10 0.00072 0.00449 -0.00387
O11 0.17530 0.26486 -0.26411
O12 0.01079 -0.00693 -0.00637
O13 -0.00138 0.00015 -0.00216
O14 0.05186 -0.06449 -0.06975
O15 0.14741 -0.00144 -0.06595
O16 0.00176 0.00591 0.01702
O17 0.00894 -0.00084 -0.00662
O18 -0.00380 -0.00074 0.00306
Cr1 -0.34917 -0.12170 0.87667
Cr2 0.00726 -0.00167 -0.01164
Cr3 -0.01390 -0.02369 0.01488
Cr4 -0.00807 0.00282 0.00289
Cr5 -0.00234 0.00424 0.00115
La1 0.01346 -0.00590 0.00713
La2 0.01358 -0.02180 -0.04475

Cr1 moved by 0.01074 -0.01047 0.00003
O1 0.03784 0.00719 0.00588
O2 -0.01418 0.00137 -0.00269
O3 -0.00672 -0.00314 -0.00264
O4 -0.00943 0.01462 -0.03429
O5 0.05391 -0.04659 -0.00258
O6 -0.01672 0.00549 0.00126
O7 0.00177 -0.00394 0.01450
O8 0.00586 0.00138 0.00294
O9 -0.01849 0.02253 0.01516
O10 0.00340 0.01234 -0.00868
O11 0.01501 -0.10480 0.05743
O12 0.00200 -0.00319 -0.00380
O13 0.00095 0.00150 0.00299
O14 0.11920 -0.20601 -0.06883
O15 0.40498 -0.06126 0.04262
O16 -0.00384 0.00977 0.01329
O17 0.00306 0.01804 -0.00676
O18 -0.00425 -0.00278 0.00159
Cr1 -0.60404 0.49332 -0.06373
Cr2 0.01839 -0.02776 -0.00387
Cr3 -0.02316 -0.09036 0.02392
Cr4 0.00630 -0.01079 0.00009
Cr5 -0.00146 0.00171 0.00186
La1 0.05421 -0.02808 0.02737
La2 -0.02457 -0.00056 -0.01308

Cr1 moved by -0.01074 0.01047 -0.00003
O1 -0.01989 -0.00365 -0.00502
O2 -0.00799 -0.00360 0.00085
O3 0.00337 -0.00336 0.00302
O4 0.00425 -0.01063 0.00883
O5 -0.06010 0.04081 -0.02553
O6 -0.00571 -0.00324 -0.00332
O7 0.00534 -0.00231 0.01904
O8 0.00966 -0.00138 0.00397
O9 0.01646 -0.01323 -0.00757
O10 0.00060 -0.00128 -0.00183
O11 -0.01644 0.09315 -0.05055
O12 0.00221 -0.00804 -0.00689
O13 -0.00434 0.00542 -0.00273
O14 -0.12636 0.18678 0.07067
O15 -0.41338 0.05347 -0.04697
O16 0.01080 -0.00371 0.01994
O17 0.01148 -0.01827 -0.00577
O18 0.00264 0.00285 0.00123
Cr1 0.62452 -0.46234 0.08859
Cr2 -0.01639 0.02546 -0.01010
Cr3 0.02177 0.08782 -0.01400
Cr4 -0.00448 0.01360 -0.01425
Cr5 -0.00867 -0.00196 0.00286
La1 -0.05382 0.03084 -0.03246
La2 0.02447 -0.00318 0.00796

Cr1 moved by 0.01074 0.01047 0.00003
O1 -0.00497 -0.00318 -0.00602
O2 -0.02641 -0.00493 -0.00592
O3 -0.00719 -0.01432 -0.00696
O4 -0.00051 -0.00321 -0.00642
O5 0.08517 0.08008 0.12930
O6 0.00547 -0.00448 0.00418
O7 -0.00968 0.00044 0.00161
O8 0.00312 -0.00151 0.00174
O9 0.00344 -0.00360 -0.00026
O10 0.01034 0.01438 -0.00978
O11 0.24954 0.36030 -0.24617
O12 -0.00193 -0.00726 -0.00666
O13 -0.00364 -0.01163 0.00339
O14 -0.01239 0.10858 0.03085
O15 0.38432 0.03419 0.03678
O16 0.00777 0.01114 0.02986
O17 0.00695 0.00637 -0.00627
O18 -0.00773 -0.00853 0.00288
Cr1 -0.77079 -0.65317 0.04257
Cr2 -0.01788 -0.01053 -0.01929
Cr3 0.00984 0.05590 0.00169
Cr4 0.02053 -0.00238 0.01013
Cr5 0.00627 0.02108 0.00320
La1 0.02171 -0.00527 0.01471
La2 0.04863 0.04152 0.00081

Cr1 moved by -0.01074 -0.01047 -0.00003
O1 0.02207 0.00664 0.00673
O2 0.00414 0.00263 0.00403
O3 0.00387 0.00759 0.00727
O4 -0.00471 0.00707 -0.01903
O5 -0.09081 -0.08356 -0.15194
O6 -0.02757 0.00665 -0.00594
O7 0.01636 -0.00648 0.03153
O8 0.01251 0.00148 0.00519
O9 -0.00539 0.01255 0.00773
O10 -0.00622 -0.00334 -0.00074
O11 -0.23844 -0.34626 0.23151
O12 0.00606 -0.00394 -0.00406
O13 0.00022 0.01813 -0.00307
O14 0.00087 -0.11242 -0.02376
O15 -0.38824 -0.03278 -0.04007
O16 -0.00070 -0.00510 0.00352
O17 0.00770 -0.00635 -0.00624
O18 0.00623 0.00859 -0.00002
Cr1 0.77661 0.62915 -0.00731
Cr2 0.01952 0.00814 0.00499
Cr3 -0.00955 -0.05639 0.00791
Cr4 -0.01863 0.00488 -0.02393
Cr5 -0.01658 -0.02094 0.00147
La1 -0.02161 0.00872 -0.01989
La2 -0.04771 -0.04465 -0.00591

Cr2 moved by -0.00571 0.00000 0.01387
O1 0.00820 0.00152 0.00108
O2 -0.02148 -0.00251 -0.00241
O3 0.00029 0.00032 0.00254
O4 0.00145 -0.00072 -0.00716
O5 -0.00123 -0.00476 -0.01374
O6 -0.15853 0.01378 0.06141
O7 0.00442 -0.00866 0.02595
O8 0.00864 -0.00069 -0.00062
O9 -0.00987 0.00641 0.00477
O10 -0.18728 -0.25597 0.28669
O11 0.00011 -0.00379 0.00304
O12 0.00830 -0.00947 -0.01057
O13 -0.00041 0.00372 -0.00119
O14 -0.00840 0.00151 0.00450
O15 0.01228 -0.00428 -0.00264
O16 0.05104 0.06467 0.43273
O17 -0.04572 0.06049 0.05539
O18 -0.00179 0.00133 0.00401
Cr1 -0.00564 0.00023 0.00993
Cr2 0.36457 0.09726 -0.87370
Cr3 0.00854 -0.00318 -0.00511
Cr4 0.01127 0.02200 -0.01129
Cr5 -0.00361 -0.00184 0.00279
La1 -0.02171 0.01686 0.04504
La2 -0.01345 0.00576 -0.01147

Cr2 moved by 0.00571 0.00000 -0.01387
O1 0.00978 0.00186 -0.00019
O2 -0.00036 0.00034 0.00066
O3 -0.00366 -0.00692 -0.00216
O4 -0.00656 0.00467 -0.01826
O5 -0.00411 0.00062 -0.01215
O6 0.13783 -0.01268 -0.06183
O7 0.00250 0.00256 0.00712
O8 0.00649 0.00052 0.00737
O9 0.00785 0.00291 0.00290
O10 0.17873 0.24712 -0.28465
O11 -0.00239 -0.00548 0.00460
O12 -0.00435 -0.00153 0.00002
O13 -0.00299 0.00316 0.00138
O14 -0.00504 -0.00152 0.00395
O15 0.00520 0.00120 0.00335
O16 -0.05428 -0.06653 -0.42852
O17 0.05941 -0.05808 -0.06855
O18 0.00019 -0.00127 -0.00110
Cr1 0.00534 0.00074 0.00022
Cr2 -0.33937 -0.07198 0.87542
Cr3 -0.00948 0.00215 0.01476
Cr4 -0.00973 -0.02005 -0.00255
Cr5 -0.00621 0.00169 0.00203
La1 0.02138 -0.01469 -0.05019
La2 0.01382 -0.00881 0.00633

Cr2 moved by 0.01074 -0.01047 0.00003
O1 0.00563 0.00394 -0.00150
O2 0.01655 0.00528 0.00494
O3 0.00084 -0.00549 -0.00041
O4 -0.00453 0.00133 -0.01542
O5 -0.01013 0.00509 -0.01574
O6 0.44869 -0.08572 0.04693
O7 -0.00427 0.01183 -0.00743
O8 0.01066 -0.00444 0.00755
O9 -0.00098 0.00692 0.00531
O10 0.03135 -0.07117 0.03490
O11 0.00038 0.00283 0.00026
O12 -0.01723 0.01317 0.00771
O13 -0.00682 0.00411 0.00015
O14 -0.01084 0.01755 0.00407
O15 0.00467 0.00216 0.00273
O16 0.06091 -0.04125 0.02324
O17 0.12625 -0.19473 -0.06185
O18 -0.00229 -0.00641 -0.00370
Cr1 0.01642 -0.02680 0.00637
Cr2 -0.67778 0.48849 -0.08065
Cr3 0.00445 -0.01222 0.01277
Cr4 -0.02120 -0.09178 0.00764
Cr5 -0.00658 0.00574 0.00492
La1 -0.02275 0.00355 -0.01294
La2 0.05859 -0.03199 0.03013

Cr2 moved by -0.01074 0.01047 -0.00003
O1 0.01209 -0.00064 0.00230
O2 -0.03892 -0.00772 -0.00685
O3 -0.00433 -0.00139 0.00064
O4 -0.00084 0.00277 -0.01041
O5 0.00487 -0.00900 -0.00977
O6 -0.43978 0.09006 -0.04338
O7 0.01117 -0.01798 0.04060
O8 0.00470 0.00441 -0.00071
O9 -0.00130 0.00242 0.00235
O10 -0.02709 0.08476 -0.04536
O11 -0.00245 -0.01199 0.00727
O12 0.02119 -0.02438 -0.01833
O13 0.00339 0.00238 0.00027
O14 -0.00256 -0.01733 0.00442
O15 0.01335 -0.00548 -0.00172
O16 -0.05286 0.04920 0.01227
O17 -0.11767 0.21506 0.05483
O18 0.00072 0.00631 0.00655
Cr1 -0.01727 0.02756 0.00323
Cr2 0.65218 -0.51992 0.05324
Cr3 -0.00512 0.01094 -0.00295
Cr4 0.02376 0.09591 -0.02183
Cr5 -0.00340 -0.00547 -0.00017
La1 0.02404 0.00031 0.00832
La2 -0.05784 0.02922 -0.03484

Cr2 moved by 0.01074 0.01047 0.00003
O1 -0.00684 -0.00126 -0.00485
O2 -0.02638 -0.00679 -0.00637
O3 -0.00858 -0.02657 -0.01208
O4 -0.01488 0.00478 -0.02728
O5 0.00122 0.00539 -0.00070
O6 0.37796 0.00618 0.03864
O7 0.00551 -0.00830 0.02305
O8 -0.00833 -0.00130 -0.00055
O9 -0.00522 0.00262 0.00288
O10 0.23666 0.31510 -0.24291
O11 0.00698 0.00434 -0.00081
O12 0.00582 -0.01279 -0.00897
O13 -0.00438 0.00032 0.00357
O14 -0.00731 0.00581 0.00457
O15 0.02488 -0.00652 0.00555
O16 0.09630 0.08900 0.17438
O17 -0.00467 0.12929 0.01834
O18 -0.00642 -0.01003 0.00071
Cr1 -0.01840 -0.00947 -0.00725
Cr2 -0.76892 -0.60063 -0.00100
Cr3 0.01980 -0.00351 0.02128
Cr4 0.01329 0.05869 -0.00946
Cr5 0.01729 0.01919 0.01207
La1 0.05462 0.05554 0.00484
La2 0.01997 -0.00908 0.01234

Cr2 moved by -0.01074 -0.01047 -0.00003
O1 0.02467 0.00462 0.00570
O2 0.00476 0.00445 0.00466
O3 0.00528 0.02004 0.01245
O4 0.00990 -0.00088 0.00182
O5 -0.00656 -0.00928 -0.02497
O6 -0.38175 -0.01004 -0.03689
O7 0.00141 0.00230 0.01008
O8 0.02366 0.00121 0.00751
O9 0.00305 0.00667 0.00480
O10 -0.24576 -0.32405 0.25481
O11 -0.00917 -0.01349 0.00834
O12 -0.00196 0.00193 -0.00150
O13 0.00086 0.00647 -0.00327
O14 -0.00619 -0.00582 0.00391
O15 -0.00722 0.00329 -0.00481
O16 -0.08929 -0.08333 -0.14527
O17 0.01692 -0.12439 -0.02951
O18 0.00477 0.01000 0.00208
Cr1 0.01790 0.01033 0.01720
Cr2 0.76838 0.62022 -0.03710
Cr3 -0.02056 0.00252 -0.01179
Cr4 -0.01234 -0.05665 -0.00452
Cr5 -0.02723 -0.01925 -0.00734
La1 -0.05453 -0.05248 -0.00947
La2 -0.01899 0.00562 -0.01692

Cr5 moved by 0.01074 -0.01047 0.00003
O1 -0.01063 0.00326 -0.00466
O2 -0.02162 -0.00025 -0.00491
O3 0.02171 -0.19690 -0.07130
O4 -0.00465 0.00510 -0.01778
O5 -0.00192 0.00134 -0.00965
O6 0.00342 -0.00437 0.00505
O7 -0.00221 0.00687 0.00632
O8 0.46026 -0.06411 0.11396
O9 -0.00895 0.01770 0.00908
O10 0.00258 0.00765 -0.00652
O11 0.00547 0.00281 0.00206
O12 -0.00969 0.00811 -0.00052
O13 0.11685 -0.30843 0.14340
O14 -0.00784 0.00498 0.00373
O15 0.01491 -0.00507 0.00214
O16 0.00304 0.00289 0.01878
O17 0.00560 0.00300 -0.01105
O18 0.12309 -0.06833 -0.10438
Cr1 -0.00412 -0.00506 0.00444
Cr2 -0.00077 0.00397 -0.00544
Cr3 0.01839 -0.01406 0.00742
Cr4 0.02327 -0.01790 0.00183
Cr5 -0.72856 0.68448 -0.06150
La1 -0.00608 -0.00434 -0.01195
La2 0.00845 -0.06334 -0.00856

Cr5 moved by -0.01074 0.01047 -0.00003
O1 0.02811 0.00006 0.00547
O2 -0.00050 -0.00212 0.00291
O3 -0.02233 0.19691 0.07634
O4 -0.00070 -0.00105 -0.00806
O5 -0.00330 -0.00526 -0.01594
O6 -0.02557 0.00661 -0.00693
O7 0.00924 -0.01297 0.02702
O8 -0.47036 0.05971 -0.11492
O9 0.00674 -0.00851 -0.00142
O10 0.00156 0.00364 -0.00419
O11 -0.00747 -0.01196 0.00558
O12 0.01367 -0.01910 -0.01010
O13 -0.11758 0.29539 -0.13081
O14 -0.00559 -0.00512 0.00475
O15 0.00314 0.00173 -0.00123
O16 0.00398 0.00333 0.01464
O17 0.00899 -0.00259 -0.00138
O18 -0.12249 0.06878 0.10271
Cr1 0.00311 0.00609 0.00532
Cr2 0.00272 -0.00690 -0.00869
Cr3 -0.01889 0.01315 0.00251
Cr4 -0.02159 0.02021 -0.01601
Cr5 0.73613 -0.66654 0.06223
La1 0.00696 0.00682 0.00715
La2 -0.00800 0.05970 0.00300

Cr5 moved by -0.00571 0.00000 0.01387
O1 0.01277 -0.00032 0.00284
O2 -0.01533 0.00001 -0.00385
O3 0.00410 0.12429 0.13547
O4 -0.00284 0.00275 -0.01366
O5 -0.00284 -0.00275 -0.01366
O6 -0.01533 -0.00001 -0.00385
O7 0.00377 -0.00400 0.01711
O8 -0.08650 0.00000 0.05168
O9 -0.00048 0.00318 0.00354
O10 0.00280 0.00448 -0.00609
O11 -0.00048 -0.00318 0.00354
O12 0.00280 -0.00448 -0.00609
O13 0.00410 -0.12429 0.13547
O14 -0.00603 0.00000 0.00392
O15 0.01277 0.00032 0.00284
O16 0.00377 0.00400 0.01711
O17 0.00762 0.00000 -0.00400
O18 -0.17489 0.00000 0.30564
Cr1 -0.00408 -0.00069 0.00567
Cr2 0.00319 -0.00304 -0.00620
Cr3 -0.00408 0.00069 0.00567
Cr4 0.00319 0.00304 -0.00620
Cr5 0.29073 0.00000 -0.67811
La1 -0.01937 -0.03779 0.02559
La2 -0.01937 0.03779 0.02559

Cr5 moved by 0.00571 0.00000 -0.01387
O1 0.00487 0.00369 -0.00209
O2 -0.00665 -0.00234 0.00212
O3 -0.00426 -0.12676 -0.13589
O4 -0.00244 0.00120 -0.01199
O5 -0.00244 -0.00120 -0.01199
O6 -0.00665 0.00234 0.00212
O7 0.00323 -0.00206 0.01622
O8 0.10599 0.00000 -0.04750
O9 -0.00163 0.00614 0.00411
O10 0.00126 0.00675 -0.00459
O11 -0.00163 -0.00614 0.00411
O12 0.00126 -0.00675 -0.00459
O13 -0.00426 0.12676 -0.13589
O14 -0.00740 0.00000 0.00456
O15 0.00487 -0.00369 -0.00209
O16 0.00323 0.00206 0.01622
O17 0.00697 0.00000 -0.00861
O18 0.19470 0.00000 -0.33398
Cr1 0.00345 0.00177 0.00412
Cr2 -0.00162 0.00049 -0.00786
Cr3 0.00345 -0.00177 0.00412
Cr4 -0.00162 -0.00049 -0.00786
Cr5 -0.33327 0.00000 0.71864
La1 0.02030 0.04218 -0.03071
La2 0.02030 -0.04218 -0.03071

La1 moved by -0.00571 0.00000 0.01387
O1 0.01243 0.00231 0.00139
O2 -0.01142 0.00071 0.00575
O3 -0.00877 -0.00107 -0.00066
O4 -0.00536 -0.00346 -0.02686
O5 -0.00364 -0.00305 -0.01634
O6 -0.00951 0.00043 -0.00054
O7 0.00245 -0.00195 0.01342
O8 0.00494 0.00052 0.00125
O9 -0.00311 -0.00550 -0.00535
O10 -0.00609 0.01236 -0.01458
O11 -0.00353 -0.00762 0.00645
O12 -0.00007 -0.00348 -0.00303
O13 -0.00078 -0.00019 0.00226
O14 -0.00741 0.00268 0.00470
O15 0.00671 -0.00331 0.00586
O16 0.00034 0.00996 0.00122
O17 0.00645 -0.00463 -0.00632
O18 0.00141 0.00358 -0.00079
Cr1 0.00982 0.00100 0.00514
Cr2 -0.00963 -0.01059 0.04504
Cr3 -0.01154 0.01033 0.04822
Cr4 0.01084 0.00257 -0.00635
Cr5 -0.01561 -0.00239 0.03395
La1 0.03834 0.00219 -0.09060
La2 0.00272 -0.00137 -0.00325

La1 moved by 0.00571 0.00000 -0.01387
O1 0.00540 0.00102 -0.00056
O2 -0.01128 -0.00305 -0.00772
O3 0.00629 -0.00604 -0.00053
O4 -0.00014 0.00800 0.00081
O5 -0.00162 -0.00091 -0.00927
O6 -0.01272 0.00185 -0.00134
O7 0.00455 -0.00414 0.01989
O8 0.01083 -0.00046 0.00572
O9 0.00021 0.01506 0.01319
O10 0.01114 -0.00064 0.00377
O11 0.00147 -0.00156 0.00112
O12 0.00407 -0.00761 -0.00755
O13 -0.00266 0.00714 -0.00206
O14 -0.00602 -0.00281 0.00377
O15 0.01150 -0.00005 -0.00490
O16 0.00691 -0.00311 0.03263
O17 0.00814 0.00448 -0.00617
O18 -0.00344 -0.00376 0.00436
Cr1 -0.01088 0.00005 0.00468
Cr2 0.01173 0.00841 -0.05915
Cr3 0.01053 -0.01096 -0.03823
Cr4 -0.00865 0.00007 -0.00781
Cr5 0.00527 0.00066 -0.03009
La1 -0.03846 0.00021 0.08701
La2 -0.00217 -0.00183 -0.00160

La1 moved by 0.01074 -0.01047 0.00003
O1 -0.02163 0.00252 -0.00910
O2 -0.01199 -0.00469 0.00509
O3 0.01259 -0.00971 -0.00563
O4 0.00168 -0.01470 -0.01620
O5 -0.00638 -0.00272 -0.02164
O6 -0.00095 0.00066 0.00109
O7 0.00020 -0.00062 0.00980
O8 0.02234 -0.00078 0.00797
O9 0.01627 0.00695 0.00898
O10 0.00613 -0.00483 0.00219
O11 -0.00410 -0.00640 0.00661
O12 -0.00364 -0.00285 -0.00340
O13 -0.00499 0.01791 -0.00786
O14 -0.00718 0.05363 0.00220
O15 -0.00842 -0.00967 0.00700
O16 0.00912 -0.00774 0.02791
O17 0.00870 -0.00916 -0.00505
O18 0.00369 -0.01372 -0.00170
Cr1 0.05559 -0.02724 0.01224
Cr2 -0.01056 0.01244 -0.04024
Cr3 0.03278 -0.05843 0.02448
Cr4 0.02146 0.00941 -0.00373
Cr5 -0.03161 -0.02580 0.00627
La1 -0.09466 0.11219 -0.01319
La2 0.01557 -0.01663 0.00590

La1 moved by -0.01074 0.01047 -0.00003
O1 0.03965 0.00092 0.00999
O2 -0.01087 0.00225 -0.00730
O3 -0.01587 0.00259 0.00517
O4 -0.00729 0.02001 -0.01060
O5 0.00104 -0.00137 -0.00419
O6 -0.02108 0.00154 -0.00291
O7 0.00676 -0.00543 0.02344
O8 -0.00676 0.00080 -0.00106
O9 -0.02052 0.00312 -0.00068
O10 -0.00180 0.01630 -0.01305
O11 0.00186 -0.00301 0.00110
O12 0.00759 -0.00817 -0.00715
O13 0.00167 -0.01141 0.00834
O14 -0.00633 -0.05381 0.00628
O15 0.02722 0.00587 -0.00516
O16 -0.00198 0.01418 0.00581
O17 0.00585 0.00937 -0.00744
O18 -0.00550 0.01261 0.00468
Cr1 -0.05571 0.02846 -0.00216
Cr2 0.01230 -0.01523 0.02616
Cr3 -0.03402 0.05799 -0.01451
Cr4 -0.01936 -0.00713 -0.01038
Cr5 0.02127 0.02616 -0.00170
La1 0.09696 -0.11037 0.00819
La2 -0.01509 0.01374 -0.01087

La1 moved by 0.01074 0.01047 0.00003
O1 0.01844 0.00235 0.00269
O2 -0.02961 0.00391 0.00586
O3 0.00286 0.00398 0.01424
O4 0.00362 0.01206 0.00002
O5 -0.00607 -0.00447 -0.01910
O6 -0.04555 0.00180 -0.01096
O7 -0.00046 -0.00225 0.00852
O8 -0.00518 -0.00411 0.00039
O9 -0.00114 0.01860 0.01229
O10 0.02843 0.00694 0.00075
O11 -0.00684 -0.00769 0.00543
O12 -0.00131 -0.00368 -0.00229
O13 -0.00113 -0.01221 0.00791
O14 -0.00548 0.00868 0.00414
O15 0.00834 0.00069 0.00541
O16 0.00849 0.02626 0.02182
O17 0.00691 -0.05909 -0.00914
O18 -0.00114 0.01097 0.01015
Cr1 0.01959 -0.00502 0.00856
Cr2 0.04391 0.06534 0.00567
Cr3 -0.01004 -0.01704 -0.02463
Cr4 0.05804 0.03288 0.00037
Cr5 0.02309 0.04106 -0.03091
La1 -0.12139 -0.13565 -0.02200
La2 0.01363 0.01571 0.00479

La1 moved by -0.01074 -0.01047 -0.00003
O1 -0.00089 0.00093 -0.00193
O2 0.00637 -0.00653 -0.00869
O3 -0.00640 -0.01140 -0.01434
O4 -0.00907 -0.00762 -0.02619
O5 0.00086 0.00056 -0.00640
O6 0.02316 0.00058 0.00903
O7 0.00755 -0.00397 0.02501
O8 0.02051 0.00413 0.00641
O9 -0.00118 -0.00916 -0.00452
O10 -0.02168 0.00539 -0.01211
O11 0.00486 -0.00138 0.00209
O12 0.00548 -0.00760 -0.00842
O13 -0.00228 0.01884 -0.00753
O14 -0.00791 -0.00851 0.00433
O15 0.01010 -0.00417 -0.00426
O16 -0.00121 -0.01868 0.01303
O17 0.00775 0.05888 -0.00339
O18 -0.00068 -0.01306 -0.00719
Cr1 -0.02067 0.00575 0.00120
Cr2 -0.04141 -0.06713 -0.02014
Cr3 0.00944 0.01581 0.03454
Cr4 -0.05674 -0.03019 -0.01475
Cr5 -0.03330 -0.04119 0.03683
La1 0.12040 0.13846 0.01701
La2 -0.01305 -0.01876 -0.00964
```

### The stretched cell

Its vectors, as rows in Å, are:

```
-1.9649   0.0000   4.7773
 6.4192  -6.2328  -0.0117
 6.4192   6.2328  -0.0117
```

It returned this stress in GPa, positive in tension:

```
0.3829  0.0000  0.0063
0.0000  0.3854  0.0000
0.0063  0.0000  0.4000
```

So its pressure is -0.3865 GPa from the relaxed cell's -0.0030, at a volume +1.20% from it. The largest force left on an atom is 16.4 meV/Å. Its displaced cells returned these forces in eV/Å, with the shifts in Å:

```
at rest
O1 0.00823 0.00137 0.00047
O2 -0.01062 -0.00052 -0.00114
O3 -0.00138 -0.00313 -0.00007
O4 -0.00219 0.00234 -0.01189
O5 -0.00219 -0.00234 -0.01189
O6 -0.01062 0.00052 -0.00114
O7 0.00292 -0.00377 0.01574
O8 0.00713 0.00000 0.00313
O9 -0.00114 0.00430 0.00399
O10 0.00196 0.00520 -0.00554
O11 -0.00114 -0.00430 0.00399
O12 0.00196 -0.00520 -0.00554
O13 -0.00138 0.00313 -0.00007
O14 -0.00679 0.00000 0.00309
O15 0.00823 -0.00137 0.00047
O16 0.00292 0.00377 0.01574
O17 0.00765 0.00000 -0.00480
O18 -0.00065 0.00000 0.00138
Cr1 -0.00027 0.00042 0.00456
Cr2 0.00101 -0.00127 -0.00653
Cr3 -0.00027 -0.00042 0.00456
Cr4 0.00101 0.00127 -0.00653
Cr5 -0.00473 0.00000 0.00238
La1 0.00019 0.00113 -0.00220
La2 0.00019 -0.00113 -0.00220

O1 moved by -0.00571 0.00000 0.01387
O1 0.14625 -0.00428 -0.04515
O2 -0.01024 -0.00028 -0.00020
O3 -0.00143 -0.00192 0.00048
O4 0.02835 0.00834 -0.02886
O5 -0.00211 -0.00276 -0.01263
O6 -0.01068 0.00022 -0.00101
O7 0.00186 -0.00768 0.01744
O8 0.00672 -0.00006 0.00286
O9 -0.02071 0.00398 -0.00282
O10 0.00180 0.00514 -0.00543
O11 -0.00077 -0.00437 0.00376
O12 -0.00038 -0.00099 -0.00186
O13 -0.00420 0.00436 0.00093
O14 -0.01303 -0.00844 -0.00143
O15 0.01004 -0.00023 0.00028
O16 0.00218 0.00332 0.01465
O17 0.00745 -0.00168 -0.00476
O18 -0.00066 0.00049 0.00042
Cr1 -0.00461 0.00394 0.00646
Cr2 0.00131 -0.00016 -0.00549
Cr3 -0.14830 -0.00148 0.06330
Cr4 0.00240 0.00431 -0.01053
Cr5 -0.00333 -0.00195 0.00341
La1 0.00104 -0.00168 -0.00222
La2 0.01109 0.00385 0.00838

O1 moved by 0.00571 0.00000 -0.01387
O1 -0.12826 0.00733 0.04420
O2 -0.01095 -0.00076 -0.00204
O3 -0.00134 -0.00429 -0.00060
O4 -0.03254 -0.00372 0.00522
O5 -0.00228 -0.00192 -0.01114
O6 -0.01057 0.00081 -0.00126
O7 0.00396 0.00009 0.01405
O8 0.00751 0.00007 0.00339
O9 0.01886 0.00465 0.01113
O10 0.00211 0.00525 -0.00564
O11 -0.00153 -0.00426 0.00424
O12 0.00431 -0.00954 -0.00927
O13 0.00135 0.00194 -0.00111
O14 -0.00049 0.00824 0.00772
O15 0.00644 -0.00251 0.00065
O16 0.00365 0.00420 0.01680
O17 0.00783 0.00165 -0.00484
O18 -0.00063 -0.00047 0.00234
Cr1 0.00404 -0.00304 0.00268
Cr2 0.00075 -0.00234 -0.00756
Cr3 0.14550 0.00062 -0.05309
Cr4 -0.00040 -0.00170 -0.00257
Cr5 -0.00608 0.00187 0.00138
La1 -0.00060 0.00385 -0.00218
La2 -0.01062 -0.00601 -0.01252

O1 moved by 0.01076 -0.01045 -0.00002
O1 -0.42365 0.03321 -0.06388
O2 -0.01655 -0.00363 -0.00332
O3 -0.00128 -0.01182 -0.00389
O4 0.00699 -0.00622 0.02353
O5 -0.00024 0.00298 -0.00528
O6 -0.00165 -0.00055 0.00207
O7 0.00133 0.00084 0.01037
O8 0.01148 -0.00017 0.00448
O9 0.03320 -0.01618 -0.01280
O10 0.00547 0.00628 -0.00668
O11 0.00382 0.00106 0.00105
O12 -0.00147 -0.00110 -0.00432
O13 0.00369 -0.00250 0.00456
O14 -0.01335 0.04342 -0.00056
O15 0.00278 -0.00251 0.00049
O16 0.00651 0.00540 0.02109
O17 0.00895 0.00422 -0.00457
O18 0.00841 -0.00903 0.00049
Cr1 0.00703 -0.01647 -0.00157
Cr2 -0.00800 -0.00555 -0.01071
Cr3 0.39749 -0.03525 0.06474
Cr4 0.00628 -0.00507 -0.00350
Cr5 -0.01377 0.01148 0.00367
La1 -0.01114 0.02207 -0.00471
La2 -0.01230 -0.01490 -0.01075

O1 moved by -0.01076 0.01045 0.00002
O1 0.41886 -0.03490 0.06073
O2 -0.00477 0.00261 0.00101
O3 -0.00150 0.00556 0.00373
O4 -0.01133 0.01082 -0.04657
O5 -0.00412 -0.00767 -0.01844
O6 -0.01954 0.00158 -0.00432
O7 0.00454 -0.00832 0.02111
O8 0.00273 0.00018 0.00178
O9 -0.03427 0.02440 0.02040
O10 -0.00151 0.00413 -0.00441
O11 -0.00607 -0.00964 0.00693
O12 0.00536 -0.00913 -0.00664
O13 -0.00646 0.00873 -0.00467
O14 -0.00064 -0.04290 0.00655
O15 0.01366 -0.00026 0.00045
O16 -0.00063 0.00216 0.01045
O17 0.00635 -0.00406 -0.00503
O18 -0.00986 0.00908 0.00224
Cr1 -0.00749 0.01735 0.01065
Cr2 0.00999 0.00291 -0.00240
Cr3 -0.37724 0.03845 -0.05164
Cr4 -0.00421 0.00734 -0.00955
Cr5 0.00435 -0.01143 0.00108
La1 0.01143 -0.01965 0.00032
La2 0.01240 0.01264 0.00622

O1 moved by 0.01076 0.01045 -0.00002
O1 -0.44436 -0.05149 -0.08087
O2 -0.02075 -0.00308 -0.00470
O3 -0.00222 -0.01267 -0.00446
O4 -0.00326 -0.01336 0.02852
O5 0.00083 0.00620 -0.00062
O6 0.00085 -0.00109 0.00355
O7 0.00587 0.01013 0.00637
O8 0.00924 0.00002 0.00414
O9 0.00779 -0.03065 -0.02528
O10 0.00687 0.00832 -0.00792
O11 0.00715 0.00424 -0.00168
O12 -0.00395 0.00453 0.00236
O13 0.00314 -0.00507 0.00571
O14 0.01215 0.04611 0.00452
O15 0.00423 -0.00186 -0.00061
O16 0.00672 0.00640 0.02249
O17 0.00939 0.01080 -0.00490
O18 0.00257 -0.00886 0.00039
Cr1 0.00795 -0.02628 -0.00250
Cr2 -0.00832 -0.01047 -0.01103
Cr3 0.41590 0.05181 0.07310
Cr4 0.00789 -0.01337 0.00089
Cr5 -0.00900 0.01299 0.00256
La1 -0.00954 0.02150 -0.00325
La2 -0.00711 -0.00483 -0.00678

O1 moved by -0.01076 -0.01045 0.00002
O1 0.43866 0.05823 0.07789
O2 -0.00036 0.00208 0.00244
O3 -0.00052 0.00646 0.00436
O4 -0.00158 0.01794 -0.05171
O5 -0.00525 -0.01098 -0.02323
O6 -0.02222 0.00216 -0.00588
O7 -0.00010 -0.01795 0.02526
O8 0.00501 -0.00003 0.00212
O9 -0.01036 0.03868 0.03257
O10 -0.00299 0.00203 -0.00313
O11 -0.00951 -0.01292 0.00972
O12 0.00792 -0.01490 -0.01347
O13 -0.00588 0.01143 -0.00589
O14 -0.02504 -0.04575 0.00167
O15 0.01209 -0.00099 0.00154
O16 -0.00092 0.00111 0.00893
O17 0.00589 -0.01088 -0.00470
O18 -0.00384 0.00895 0.00239
Cr1 -0.00818 0.02729 0.01165
Cr2 0.01042 0.00802 -0.00200
Cr3 -0.39312 -0.05579 -0.05914
Cr4 -0.00598 0.01587 -0.01406
Cr5 -0.00052 -0.01304 0.00219
La1 0.00987 -0.01924 -0.00118
La2 0.00651 0.00221 0.00164

O2 moved by -0.00571 0.00000 0.01387
O1 0.00878 0.00161 0.00146
O2 0.13854 -0.00262 -0.04918
O3 -0.00469 -0.00136 0.00167
O4 -0.00334 -0.00147 -0.01019
O5 -0.00292 -0.00274 -0.01300
O6 -0.00941 0.00089 -0.00124
O7 0.03134 0.00489 -0.00168
O8 0.00321 0.00218 0.00803
O9 -0.00364 0.00887 0.00868
O10 0.00203 0.00504 -0.00562
O11 -0.00128 -0.00434 0.00412
O12 -0.02129 -0.00561 -0.01216
O13 -0.00141 0.00508 -0.00125
O14 -0.00702 -0.00158 0.00317
O15 0.00790 -0.00167 0.00048
O16 0.00272 0.00293 0.01466
O17 0.00351 -0.00826 -0.00827
O18 -0.00024 -0.00159 0.00406
Cr1 0.00016 0.00144 0.00569
Cr2 -0.00181 0.00258 -0.00502
Cr3 0.00125 0.00287 0.00058
Cr4 -0.15171 -0.00783 0.04689
Cr5 -0.00430 -0.00067 0.00103
La1 0.01229 0.00617 0.00887
La2 0.00138 -0.00481 -0.00181

O2 moved by 0.00571 0.00000 -0.01387
O1 0.00765 0.00113 -0.00055
O2 -0.16135 0.00139 0.04902
O3 0.00200 -0.00490 -0.00181
O4 -0.00103 0.00620 -0.01358
O5 -0.00147 -0.00194 -0.01075
O6 -0.01185 0.00015 -0.00104
O7 -0.02568 -0.01234 0.03306
O8 0.01112 -0.00232 -0.00185
O9 0.00138 -0.00011 -0.00062
O10 0.00192 0.00538 -0.00547
O11 -0.00097 -0.00426 0.00386
O12 0.02466 -0.00478 0.00083
O13 -0.00134 0.00112 0.00115
O14 -0.00656 0.00162 0.00301
O15 0.00856 -0.00107 0.00046
O16 0.00311 0.00461 0.01682
O17 0.01175 0.00850 -0.00140
O18 -0.00102 0.00154 -0.00131
Cr1 -0.00072 -0.00062 0.00342
Cr2 0.00386 -0.00519 -0.00805
Cr3 -0.00177 -0.00380 0.00859
Cr4 0.15599 0.01041 -0.06129
Cr5 -0.00512 0.00064 0.00371
La1 -0.01205 -0.00402 -0.01358
La2 -0.00105 0.00264 -0.00262

O2 moved by 0.01076 -0.01045 -0.00002
O1 0.00300 -0.00113 -0.00158
O2 -0.42692 0.02104 -0.05651
O3 0.00520 -0.00695 -0.00540
O4 -0.00388 0.00609 -0.01646
O5 0.00092 -0.00127 -0.00719
O6 -0.01437 0.00033 -0.00146
O7 0.01507 -0.01302 0.04871
O8 0.01105 -0.00321 -0.00164
O9 -0.00420 0.00827 0.00459
O10 0.00787 0.01101 -0.00928
O11 0.00196 -0.00353 0.00294
O12 0.03832 -0.02306 -0.02295
O13 0.00025 -0.00810 0.00647
O14 -0.00555 0.00343 0.00303
O15 0.01714 -0.00243 0.00387
O16 0.00493 0.00958 0.02318
O17 -0.00092 0.04448 -0.00825
O18 0.00397 -0.01123 0.00899
Cr1 -0.00871 -0.00294 0.00075
Cr2 0.00684 -0.01776 -0.01067
Cr3 0.00469 -0.00654 0.00764
Cr4 0.37196 -0.02279 0.04866
Cr5 -0.00604 0.01106 -0.00190
La1 -0.01072 -0.01255 -0.00844
La2 -0.01182 0.02122 -0.00711

O2 moved by -0.01076 0.01045 0.00002
O1 0.01354 0.00384 0.00257
O2 0.42441 -0.01632 0.05776
O3 -0.00780 0.00071 0.00517
O4 -0.00054 -0.00143 -0.00731
O5 -0.00534 -0.00343 -0.01663
O6 -0.00685 0.00073 -0.00081
O7 -0.00941 0.00556 -0.01787
O8 0.00313 0.00320 0.00772
O9 0.00197 0.00017 0.00329
O10 -0.00397 -0.00065 -0.00179
O11 -0.00425 -0.00509 0.00507
O12 -0.03566 0.01295 0.01228
O13 -0.00300 0.01435 -0.00662
O14 -0.00805 -0.00358 0.00315
O15 -0.00073 -0.00032 -0.00295
O16 0.00088 -0.00205 0.00825
O17 0.01653 -0.04504 -0.00121
O18 -0.00519 0.01113 -0.00607
Cr1 0.00820 0.00389 0.00842
Cr2 -0.00487 0.01520 -0.00235
Cr3 -0.00525 0.00594 0.00147
Cr4 -0.38812 0.02014 -0.06512
Cr5 -0.00322 -0.01112 0.00671
La1 0.01134 0.01485 0.00416
La2 0.01227 -0.02364 0.00270

O2 moved by 0.01076 0.01045 -0.00002
O1 -0.00264 -0.00059 -0.00353
O2 -0.47553 -0.07419 -0.08057
O3 0.00444 -0.01361 -0.00813
O4 0.00152 0.01661 -0.02099
O5 0.00150 -0.00003 -0.00526
O6 -0.01368 0.00011 -0.00174
O7 0.00315 -0.02250 0.05823
O8 0.00188 0.00044 0.00187
O9 -0.00655 0.01417 0.01249
O10 0.01118 0.01418 -0.01184
O11 0.00395 -0.00105 0.00160
O12 0.01474 -0.03992 -0.03544
O13 -0.00018 -0.00651 0.00575
O14 -0.00506 0.01073 0.00275
O15 0.01983 -0.00300 0.00543
O16 0.00607 0.01273 0.02778
O17 0.02301 0.04879 -0.00411
O18 -0.00132 -0.00986 0.00429
Cr1 -0.00968 -0.00888 -0.00021
Cr2 0.00767 -0.02919 -0.01201
Cr3 0.00647 -0.01590 0.01330
Cr4 0.42820 0.07434 0.05823
Cr5 0.00031 0.01481 0.00220
La1 -0.00758 -0.00316 -0.00409
La2 -0.01166 0.02148 -0.00602

O2 moved by -0.01076 -0.01045 0.00002
O1 0.01898 0.00330 0.00445
O2 0.48030 0.07049 0.08270
O3 -0.00715 0.00712 0.00783
O4 -0.00583 -0.01163 -0.00290
O5 -0.00586 -0.00463 -0.01846
O6 -0.00743 0.00101 -0.00051
O7 0.00318 0.01522 -0.02748
O8 0.01206 -0.00033 0.00435
O9 0.00426 -0.00564 -0.00450
O10 -0.00718 -0.00374 0.00072
O11 -0.00618 -0.00751 0.00636
O12 -0.01053 0.03016 0.02511
O13 -0.00259 0.01282 -0.00592
O14 -0.00852 -0.01066 0.00342
O15 -0.00326 0.00022 -0.00443
O16 -0.00021 -0.00511 0.00377
O17 -0.00829 -0.04906 -0.00552
O18 -0.00009 0.00981 -0.00151
Cr1 0.00908 0.00965 0.00931
Cr2 -0.00591 0.02653 -0.00109
Cr3 -0.00690 0.01510 -0.00406
Cr4 -0.45357 -0.07029 -0.07649
Cr5 -0.00936 -0.01476 0.00270
La1 0.00894 0.00576 0.00047
La2 0.01209 -0.02383 0.00165

O3 moved by -0.00571 0.00000 0.01387
O1 0.00305 0.00123 -0.00109
O2 -0.02254 -0.00214 -0.00292
O3 -0.00228 -0.16572 -0.16081
O4 -0.00400 0.00618 -0.01742
O5 -0.00131 -0.00091 -0.00976
O6 -0.00329 0.00088 0.00068
O7 0.00228 -0.00210 0.01272
O8 0.02988 -0.00494 0.00279
O9 -0.00467 0.00407 0.00653
O10 0.00790 0.01250 -0.00794
O11 0.00107 -0.00130 0.00282
O12 -0.00067 -0.00222 -0.00351
O13 -0.00848 0.01579 -0.02957
O14 -0.00688 0.00173 0.00314
O15 0.01251 -0.00233 0.00440
O16 0.00530 0.00917 0.02259
O17 0.00774 0.00213 -0.00392
O18 -0.01223 0.01957 0.04122
Cr1 -0.00437 -0.00268 0.00350
Cr2 -0.00661 -0.00688 -0.00805
Cr3 0.00376 -0.00218 0.00909
Cr4 0.00549 -0.00066 -0.00649
Cr5 -0.00314 0.11537 0.14194
La1 0.00097 0.01684 -0.00011
La2 0.00058 -0.01142 0.00017

O3 moved by 0.00571 0.00000 -0.01387
O1 0.01326 0.00150 0.00199
O2 0.00108 0.00105 0.00057
O3 0.00185 0.16263 0.15954
O4 -0.00042 -0.00139 -0.00649
O5 -0.00305 -0.00373 -0.01395
O6 -0.01775 0.00017 -0.00290
O7 0.00354 -0.00541 0.01872
O8 -0.01541 0.00515 0.00360
O9 0.00222 0.00462 0.00153
O10 -0.00383 -0.00199 -0.00321
O11 -0.00329 -0.00722 0.00514
O12 0.00454 -0.00811 -0.00752
O13 0.00583 -0.00917 0.02942
O14 -0.00671 -0.00168 0.00303
O15 0.00415 -0.00046 -0.00336
O16 0.00063 -0.00143 0.00913
O17 0.00756 -0.00205 -0.00565
O18 0.01061 -0.02072 -0.03866
Cr1 0.00372 0.00344 0.00560
Cr2 0.00845 0.00421 -0.00514
Cr3 -0.00416 0.00128 0.00010
Cr4 -0.00343 0.00314 -0.00656
Cr5 -0.00796 -0.11905 -0.13762
La1 -0.00119 -0.01373 -0.00282
La2 -0.00021 0.00894 -0.00451

O3 moved by 0.01076 -0.01045 -0.00002
O1 0.01668 0.00131 0.00302
O2 0.00231 0.00237 0.00032
O3 -0.01628 0.21436 0.11692
O4 -0.00063 -0.00129 -0.00717
O5 -0.00273 -0.00368 -0.01362
O6 -0.01932 -0.00005 -0.00325
O7 0.00384 -0.00553 0.01929
O8 -0.02130 0.02869 0.00838
O9 0.00566 -0.00500 0.00261
O10 -0.00441 -0.00101 -0.00366
O11 -0.00331 -0.00753 0.00526
O12 0.00465 -0.00797 -0.00728
O13 -0.00317 -0.02179 0.00296
O14 -0.00693 -0.00655 0.00345
O15 0.00626 0.00023 -0.00158
O16 -0.00005 -0.00164 0.00895
O17 0.00734 -0.00160 -0.00589
O18 0.01060 -0.00209 -0.02910
Cr1 -0.00006 0.00576 0.00467
Cr2 0.01096 0.00444 -0.00336
Cr3 -0.00796 0.00815 0.00248
Cr4 -0.00406 0.00229 -0.00746
Cr5 0.01498 -0.20387 -0.08578
La1 0.00835 -0.00992 -0.00481
La2 -0.00139 0.01190 -0.00535

O3 moved by -0.01076 0.01045 0.00002
O1 -0.00032 0.00143 -0.00211
O2 -0.02380 -0.00344 -0.00255
O3 0.01705 -0.21699 -0.11393
O4 -0.00378 0.00605 -0.01665
O5 -0.00165 -0.00099 -0.01014
O6 -0.00183 0.00109 0.00101
O7 0.00197 -0.00197 0.01213
O8 0.03514 -0.02823 -0.00197
O9 -0.00795 0.01365 0.00535
O10 0.00837 0.01141 -0.00744
O11 0.00105 -0.00105 0.00272
O12 -0.00077 -0.00237 -0.00377
O13 0.00020 0.02787 -0.00344
O14 -0.00666 0.00665 0.00273
O15 0.01017 -0.00299 0.00252
O16 0.00589 0.00919 0.02256
O17 0.00796 0.00157 -0.00370
O18 -0.01203 0.00199 0.03169
Cr1 -0.00043 -0.00498 0.00447
Cr2 -0.00901 -0.00696 -0.00972
Cr3 0.00747 -0.00902 0.00670
Cr4 0.00616 0.00022 -0.00557
Cr5 -0.02696 0.19967 0.08756
La1 -0.00799 0.01251 0.00056
La2 0.00179 -0.01430 0.00099

O3 moved by 0.01076 0.01045 -0.00002
O1 -0.00098 0.00044 -0.00246
O2 -0.01124 -0.00414 -0.00269
O3 -0.12018 -0.31594 -0.16828
O4 -0.00376 0.00502 -0.01556
O5 -0.00030 0.00067 -0.00675
O6 0.00093 0.00152 0.00209
O7 0.00289 -0.00258 0.01395
O8 0.03529 0.01273 0.02148
O9 -0.00726 0.01062 0.00537
O10 0.01196 0.02044 -0.00747
O11 0.00351 0.00144 0.00176
O12 0.00005 -0.00274 -0.00451
O13 -0.00954 0.03443 -0.01819
O14 -0.00657 0.00251 0.00326
O15 0.01974 -0.00240 0.00212
O16 0.00565 0.00876 0.02118
O17 0.00819 0.00831 -0.00331
O18 -0.03156 -0.02127 0.02434
Cr1 -0.00996 -0.00537 0.00109
Cr2 -0.01285 -0.01625 -0.00866
Cr3 0.00785 -0.00455 0.00597
Cr4 -0.00174 -0.00215 -0.00696
Cr5 0.11046 0.28522 0.14400
La1 0.01036 0.00269 -0.00303
La2 -0.00091 -0.01746 0.00126

O3 moved by -0.01076 -0.01045 0.00002
O1 0.01747 0.00229 0.00342
O2 -0.00977 0.00312 0.00044
O3 0.11914 0.32675 0.18047
O4 -0.00062 -0.00036 -0.00820
O5 -0.00409 -0.00536 -0.01701
O6 -0.02217 -0.00048 -0.00437
O7 0.00295 -0.00499 0.01760
O8 -0.02175 -0.01318 -0.01589
O9 0.00506 -0.00217 0.00260
O10 -0.00807 -0.01002 -0.00352
O11 -0.00580 -0.01007 0.00624
O12 0.00390 -0.00769 -0.00658
O13 0.00701 -0.02873 0.01843
O14 -0.00702 -0.00258 0.00292
O15 -0.00329 -0.00035 -0.00122
O16 0.00016 -0.00127 0.01023
O17 0.00710 -0.00823 -0.00630
O18 0.03095 0.02211 -0.02186
Cr1 0.00945 0.00627 0.00803
Cr2 0.01497 0.01376 -0.00439
Cr3 -0.00843 0.00383 0.00317
Cr4 0.00361 0.00462 -0.00615
Cr5 -0.12222 -0.30256 -0.15113
La1 -0.00977 0.00000 -0.00121
La2 0.00126 0.01525 -0.00572

O4 moved by -0.00571 0.00000 0.01387
O1 0.05388 0.00734 -0.00972
O2 -0.01989 -0.00492 -0.00282
O3 -0.00071 -0.00781 -0.00451
O4 -0.05486 0.08907 -0.49300
O5 -0.00280 -0.00373 -0.01598
O6 -0.00516 -0.00058 0.00029
O7 0.00212 -0.00091 0.01173
O8 0.00743 0.00035 0.00306
O9 -0.03498 0.03259 0.05829
O10 0.00919 0.00789 -0.00861
O11 -0.00257 -0.00691 0.00507
O12 -0.00090 -0.00044 -0.00142
O13 0.00044 -0.00075 0.00241
O14 -0.00940 -0.04223 0.00747
O15 0.01845 -0.00420 0.00391
O16 0.00308 0.00500 0.02022
O17 0.00808 0.00516 -0.00502
O18 -0.00111 -0.00662 0.00287
Cr1 -0.00925 0.01722 0.01064
Cr2 -0.00599 -0.00649 -0.00486
Cr3 0.04577 -0.08672 0.44499
Cr4 0.00854 -0.00531 -0.00465
Cr5 -0.00528 0.00467 0.00154
La1 0.00358 0.01077 -0.01341
La2 -0.00763 -0.00244 -0.00847

O4 moved by 0.00571 0.00000 -0.01387
O1 -0.03858 -0.00485 0.01139
O2 -0.00127 0.00393 0.00049
O3 -0.00206 0.00165 0.00438
O4 0.05980 -0.09137 0.49926
O5 -0.00158 -0.00095 -0.00773
O6 -0.01614 0.00162 -0.00258
O7 0.00371 -0.00667 0.01980
O8 0.00680 -0.00035 0.00320
O9 0.03297 -0.02456 -0.05130
O10 -0.00539 0.00253 -0.00252
O11 0.00030 -0.00167 0.00290
O12 0.00484 -0.00998 -0.00966
O13 -0.00322 0.00704 -0.00257
O14 -0.00403 0.04274 -0.00121
O15 -0.00198 0.00147 -0.00294
O16 0.00272 0.00257 0.01132
O17 0.00716 -0.00526 -0.00458
O18 -0.00024 0.00658 -0.00007
Cr1 0.00873 -0.01643 -0.00162
Cr2 0.00829 0.00401 -0.00821
Cr3 -0.05502 0.09336 -0.46607
Cr4 -0.00657 0.00794 -0.00845
Cr5 -0.00414 -0.00474 0.00318
La1 -0.00320 -0.00886 0.00940
La2 0.00812 0.00024 0.00416

O4 moved by 0.01076 -0.01045 -0.00002
O1 0.02424 -0.00022 0.02582
O2 -0.01834 -0.00294 -0.00232
O3 -0.00091 -0.00802 -0.00416
O4 -0.08411 0.08774 -0.15685
O5 -0.00299 -0.00380 -0.01373
O6 -0.00553 -0.00038 0.00008
O7 0.00199 -0.00228 0.01273
O8 0.00693 0.00020 0.00298
O9 -0.03352 0.03931 -0.00959
O10 0.01501 0.00779 -0.00587
O11 -0.00291 -0.00697 0.00511
O12 -0.00012 -0.00147 -0.00259
O13 0.00013 -0.00035 0.00230
O14 -0.00858 -0.02157 0.01233
O15 0.01756 -0.00360 0.00405
O16 0.00405 0.00489 0.01751
O17 0.00749 0.00544 -0.00471
O18 -0.00105 -0.00564 0.00247
Cr1 -0.00654 0.01429 0.00613
Cr2 -0.00691 -0.00845 -0.00434
Cr3 0.08895 -0.08324 0.11828
Cr4 0.00638 -0.00470 -0.00519
Cr5 -0.00500 0.00497 0.00169
La1 0.00883 -0.01082 0.00379
La2 -0.00503 -0.00020 -0.00591

O4 moved by -0.01076 0.01045 0.00002
O1 -0.00750 0.00296 -0.02545
O2 -0.00301 0.00191 0.00001
O3 -0.00184 0.00157 0.00393
O4 0.07838 -0.08090 0.13305
O5 -0.00140 -0.00093 -0.01006
O6 -0.01562 0.00140 -0.00234
O7 0.00382 -0.00522 0.01871
O8 0.00730 -0.00020 0.00328
O9 0.03125 -0.03085 0.01755
O10 -0.01075 0.00268 -0.00518
O11 0.00061 -0.00167 0.00290
O12 0.00402 -0.00887 -0.00844
O13 -0.00285 0.00652 -0.00239
O14 -0.00497 0.02115 -0.00631
O15 -0.00092 0.00080 -0.00305
O16 0.00180 0.00269 0.01403
O17 0.00779 -0.00532 -0.00489
O18 -0.00024 0.00551 0.00030
Cr1 0.00586 -0.01320 0.00302
Cr2 0.00887 0.00578 -0.00868
Cr3 -0.08881 0.08150 -0.10908
Cr4 -0.00429 0.00709 -0.00783
Cr5 -0.00445 -0.00482 0.00308
La1 -0.00833 0.01245 -0.00756
La2 0.00530 -0.00203 0.00141

O4 moved by 0.01076 0.01045 -0.00002
O1 0.00070 -0.00721 0.02538
O2 -0.00099 0.00730 -0.00093
O3 -0.00186 -0.00156 0.00120
O4 -0.04736 -0.04434 -0.00819
O5 -0.00157 -0.00236 -0.01104
O6 -0.00884 0.00085 -0.00066
O7 0.00347 -0.00379 0.01753
O8 0.00781 0.00019 0.00332
O9 0.00272 -0.00439 0.00041
O10 0.00665 0.00324 -0.00421
O11 -0.00027 -0.00372 0.00400
O12 0.00267 -0.00592 -0.00666
O13 -0.00151 0.00406 -0.00052
O14 -0.01444 0.00245 -0.01531
O15 0.00395 -0.00031 -0.00090
O16 0.00477 0.00205 0.01573
O17 0.00961 0.00649 -0.00486
O18 -0.00003 0.00181 0.00103
Cr1 0.00122 -0.00462 0.00207
Cr2 -0.00468 -0.00502 -0.00765
Cr3 0.05054 0.04915 0.00488
Cr4 -0.00786 -0.00418 -0.00742
Cr5 -0.00537 -0.00199 0.00242
La1 0.00231 0.01388 -0.00681
La2 -0.00162 -0.00209 -0.00282

O4 moved by -0.01076 -0.01045 0.00002
O1 0.01589 0.01023 -0.02474
O2 -0.02037 -0.00858 -0.00132
O3 -0.00091 -0.00470 -0.00135
O4 0.04217 0.04972 -0.01985
O5 -0.00280 -0.00234 -0.01271
O6 -0.01235 0.00019 -0.00159
O7 0.00236 -0.00373 0.01391
O8 0.00645 -0.00019 0.00294
O9 -0.00525 0.01333 0.00788
O10 -0.00262 0.00710 -0.00685
O11 -0.00200 -0.00489 0.00399
O12 0.00122 -0.00441 -0.00436
O13 -0.00124 0.00219 0.00038
O14 0.00072 -0.00231 0.02115
O15 0.01252 -0.00245 0.00185
O16 0.00108 0.00544 0.01573
O17 0.00573 -0.00643 -0.00474
O18 -0.00124 -0.00180 0.00172
Cr1 -0.00176 0.00550 0.00700
Cr2 0.00659 0.00245 -0.00540
Cr3 -0.05014 -0.05126 0.00893
Cr4 0.00992 0.00665 -0.00564
Cr5 -0.00411 0.00200 0.00235
La1 -0.00175 -0.01149 0.00234
La2 0.00192 -0.00023 -0.00164

O7 moved by -0.00571 0.00000 0.01387
O1 -0.00170 -0.00261 -0.00145
O2 0.03576 0.00937 -0.01174
O3 -0.00049 -0.00645 -0.00245
O4 -0.00286 0.00514 -0.01588
O5 -0.00184 -0.00101 -0.00741
O6 0.00055 -0.00220 0.00245
O7 -0.06680 0.11204 -0.47574
O8 0.00907 -0.00004 0.00398
O9 -0.00402 0.00933 0.00803
O10 0.00049 0.00274 -0.00427
O11 0.00604 -0.00149 0.00086
O12 -0.03448 0.02110 0.05549
O13 -0.00215 -0.00350 0.00536
O14 -0.00635 0.00519 0.00286
O15 0.01409 -0.00228 0.00211
O16 0.00234 0.00167 0.01196
O17 0.00544 -0.04451 -0.00255
O18 0.00206 -0.00720 0.00062
Cr1 -0.00755 -0.00511 0.00576
Cr2 -0.00905 0.01687 -0.00256
Cr3 0.00768 -0.00774 0.00696
Cr4 0.06272 -0.10977 0.43904
Cr5 -0.00842 0.00711 0.00103
La1 -0.00776 0.00029 -0.00806
La2 0.00727 0.00302 -0.01443

O7 moved by 0.00571 0.00000 -0.01387
O1 0.01813 0.00531 0.00246
O2 -0.05590 -0.01003 0.00876
O3 -0.00226 0.00020 0.00231
O4 -0.00152 -0.00042 -0.00791
O5 -0.00252 -0.00371 -0.01644
O6 -0.02183 0.00322 -0.00475
O7 0.06306 -0.11156 0.47997
O8 0.00515 0.00003 0.00228
O9 0.00174 -0.00072 -0.00005
O10 0.00344 0.00764 -0.00680
O11 -0.00819 -0.00714 0.00718
O12 0.03825 -0.03106 -0.06554
O13 -0.00057 0.00967 -0.00552
O14 -0.00718 -0.00510 0.00332
O15 0.00241 -0.00047 -0.00115
O16 0.00349 0.00586 0.01948
O17 0.00969 0.04411 -0.00720
O18 -0.00338 0.00726 0.00219
Cr1 0.00675 0.00590 0.00337
Cr2 0.01109 -0.01940 -0.01043
Cr3 -0.00818 0.00681 0.00221
Cr4 -0.05175 0.10360 -0.42464
Cr5 -0.00102 -0.00705 0.00368
La1 0.00804 0.00192 0.00357
La2 -0.00691 -0.00487 0.00964

O7 moved by 0.01076 -0.01045 -0.00002
O1 -0.00004 -0.00100 -0.00083
O2 0.00902 -0.00209 0.02292
O3 -0.00066 -0.00508 -0.00148
O4 -0.00307 0.00383 -0.01500
O5 -0.00101 -0.00133 -0.01036
O6 -0.00098 -0.00158 0.00205
O7 -0.08556 0.09199 -0.15539
O8 0.01323 -0.00061 0.00497
O9 -0.00337 0.00835 0.00703
O10 0.00028 0.00263 -0.00435
O11 0.01279 -0.00135 0.00372
O12 -0.03317 0.03225 -0.01602
O13 -0.00169 -0.00490 0.00555
O14 -0.00695 0.00526 0.00324
O15 0.01394 -0.00200 0.00193
O16 0.00219 0.00223 0.01343
O17 0.00586 -0.02626 0.00594
O18 0.00197 -0.00554 0.00035
Cr1 -0.00876 -0.00734 0.00657
Cr2 -0.00651 0.01398 -0.00511
Cr3 0.00556 -0.00671 0.00630
Cr4 0.09395 -0.08895 0.12793
Cr5 -0.01244 0.00769 -0.00023
La1 -0.00507 0.00151 -0.00576
La2 0.01051 -0.01498 0.00260

O7 moved by -0.01076 0.01045 0.00002
O1 0.01663 0.00372 0.00182
O2 -0.03048 0.00097 -0.02463
O3 -0.00211 -0.00111 0.00138
O4 -0.00130 0.00082 -0.00871
O5 -0.00340 -0.00338 -0.01345
O6 -0.02042 0.00267 -0.00438
O7 0.09260 -0.10139 0.18533
O8 0.00093 0.00062 0.00127
O9 0.00112 0.00018 0.00092
O10 0.00365 0.00779 -0.00674
O11 -0.01543 -0.00734 0.00423
O12 0.03702 -0.04247 0.00491
O13 -0.00110 0.01140 -0.00581
O14 -0.00661 -0.00537 0.00293
O15 0.00242 -0.00073 -0.00101
O16 0.00364 0.00533 0.01806
O17 0.00938 0.02663 -0.01535
O18 -0.00329 0.00566 0.00239
Cr1 0.00828 0.00832 0.00250
Cr2 0.00870 -0.01675 -0.00794
Cr3 -0.00615 0.00601 0.00278
Cr4 -0.09245 0.09226 -0.13940
Cr5 0.00310 -0.00787 0.00505
La1 0.00555 0.00072 0.00143
La2 -0.01024 0.01329 -0.00760

O7 moved by 0.01076 0.01045 -0.00002
O1 0.01805 0.00857 0.00073
O2 -0.01824 -0.01178 0.02453
O3 -0.00122 -0.00212 0.00076
O4 -0.00166 0.00234 -0.01009
O5 -0.00044 -0.00409 -0.01193
O6 -0.01522 0.00151 -0.00255
O7 -0.04011 -0.05421 0.03449
O8 0.00553 -0.00008 0.00263
O9 -0.00038 0.00341 0.00277
O10 0.00281 0.00579 -0.00557
O11 0.00400 -0.00624 0.00546
O12 0.00681 -0.01468 -0.01229
O13 -0.00131 0.00542 -0.00222
O14 -0.00490 0.00639 0.00297
O15 0.00982 -0.00099 0.00089
O16 0.00357 0.00391 0.01714
O17 -0.00030 0.00596 -0.02338
O18 -0.00102 0.00167 0.00219
Cr1 -0.00574 -0.00336 0.00335
Cr2 0.00301 -0.00714 -0.00933
Cr3 -0.00935 -0.00540 0.00398
Cr4 0.05058 0.05426 -0.01680
Cr5 -0.00283 -0.00234 0.00277
La1 -0.00151 0.00023 -0.00283
La2 0.00007 0.01297 -0.00770

O7 moved by -0.01076 -0.01045 0.00002
O1 -0.00145 -0.00563 0.00019
O2 -0.00308 0.01043 -0.02649
O3 -0.00156 -0.00413 -0.00090
O4 -0.00272 0.00233 -0.01364
O5 -0.00398 -0.00056 -0.01182
O6 -0.00603 -0.00045 0.00026
O7 0.04674 0.04583 0.00110
O8 0.00870 0.00009 0.00363
O9 -0.00186 0.00512 0.00516
O10 0.00111 0.00460 -0.00551
O11 -0.00639 -0.00230 0.00251
O12 -0.00259 0.00395 0.00086
O13 -0.00146 0.00085 0.00209
O14 -0.00872 -0.00644 0.00321
O15 0.00659 -0.00176 0.00004
O16 0.00225 0.00364 0.01431
O17 0.01574 -0.00611 0.01412
O18 -0.00029 -0.00166 0.00055
Cr1 0.00532 0.00424 0.00576
Cr2 -0.00098 0.00457 -0.00367
Cr3 0.00876 0.00462 0.00514
Cr4 -0.04954 -0.05022 -0.00078
Cr5 -0.00659 0.00233 0.00201
La1 0.00197 0.00210 -0.00152
La2 0.00009 -0.01544 0.00338

O8 moved by 0.01076 -0.01045 -0.00002
O1 0.01154 0.00010 0.00158
O2 -0.00980 -0.00695 -0.00552
O3 -0.02161 0.03429 0.01326
O4 -0.00213 0.00280 -0.01188
O5 -0.00176 -0.00277 -0.01120
O6 -0.01248 0.00342 -0.00330
O7 0.00553 -0.00799 0.01837
O8 -0.49077 0.04308 -0.12904
O9 -0.00121 0.00259 0.00300
O10 0.00577 0.00957 -0.00701
O11 -0.00138 -0.00453 0.00382
O12 0.00679 -0.01062 -0.00631
O13 0.01921 -0.01850 0.02232
O14 -0.00598 -0.00099 0.00330
O15 0.01141 -0.00030 0.00142
O16 0.00487 0.00749 0.01806
O17 0.00884 0.00358 -0.00020
O18 0.02186 0.00321 -0.02076
Cr1 -0.00346 0.00039 0.00340
Cr2 -0.00266 -0.01204 -0.00697
Cr3 -0.00348 0.00255 0.00419
Cr4 -0.00792 0.00908 -0.00999
Cr5 0.46627 -0.06055 0.12858
La1 0.00358 -0.01118 -0.00391
La2 -0.00101 0.01428 -0.00521

O8 moved by -0.01076 0.01045 0.00002
O1 0.00491 0.00263 -0.00063
O2 -0.01141 0.00597 0.00336
O3 0.01830 -0.03963 -0.01308
O4 -0.00225 0.00190 -0.01189
O5 -0.00264 -0.00190 -0.01257
O6 -0.00861 -0.00232 0.00104
O7 0.00028 0.00049 0.01312
O8 0.48164 -0.04790 0.12658
O9 -0.00107 0.00602 0.00498
O10 -0.00180 0.00086 -0.00407
O11 -0.00088 -0.00401 0.00415
O12 -0.00290 0.00025 -0.00479
O13 -0.02133 0.02441 -0.02189
O14 -0.00760 0.00104 0.00288
O15 0.00508 -0.00243 -0.00047
O16 0.00099 0.00006 0.01347
O17 0.00645 -0.00373 -0.00935
O18 -0.02283 -0.00304 0.02311
Cr1 0.00291 0.00036 0.00574
Cr2 0.00446 0.00952 -0.00622
Cr3 0.00293 -0.00343 0.00493
Cr4 0.00993 -0.00646 -0.00308
Cr5 -0.45288 0.06451 -0.11557
La1 -0.00319 0.01339 -0.00055
La2 0.00154 -0.01658 0.00081

O8 moved by -0.00571 0.00000 0.01387
O1 0.00802 0.00176 0.00029
O2 -0.01413 0.00433 0.00404
O3 0.01397 -0.00975 -0.00365
O4 -0.00230 0.00233 -0.01213
O5 -0.00230 -0.00233 -0.01213
O6 -0.01413 -0.00433 0.00404
O7 0.00257 -0.00320 0.01563
O8 0.10240 0.00000 -0.03750
O9 -0.00102 0.00391 0.00402
O10 0.00114 0.00460 -0.00448
O11 -0.00102 -0.00391 0.00402
O12 0.00114 -0.00460 -0.00448
O13 0.01397 0.00975 -0.00365
O14 -0.00701 0.00000 0.00308
O15 0.00802 -0.00176 0.00029
O16 0.00257 0.00320 0.01563
O17 0.00908 0.00000 0.00024
O18 -0.03350 0.00000 -0.01173
Cr1 -0.00002 0.00039 0.00495
Cr2 0.00424 -0.00157 -0.00957
Cr3 -0.00002 -0.00039 0.00495
Cr4 0.00424 0.00157 -0.00957
Cr5 -0.09730 0.00000 0.05385
La1 0.00070 0.00323 -0.00307
La2 0.00070 -0.00323 -0.00307

O8 moved by 0.00571 0.00000 -0.01387
O1 0.00842 0.00098 0.00065
O2 -0.00711 -0.00518 -0.00621
O3 -0.01661 0.00330 0.00322
O4 -0.00209 0.00235 -0.01164
O5 -0.00209 -0.00235 -0.01164
O6 -0.00711 0.00518 -0.00621
O7 0.00325 -0.00430 0.01582
O8 -0.08352 0.00000 0.04418
O9 -0.00124 0.00469 0.00397
O10 0.00273 0.00573 -0.00658
O11 -0.00124 -0.00469 0.00397
O12 0.00273 -0.00573 -0.00658
O13 -0.01661 -0.00330 0.00322
O14 -0.00658 0.00000 0.00309
O15 0.00842 -0.00098 0.00065
O16 0.00325 0.00430 0.01582
O17 0.00612 0.00000 -0.01000
O18 0.03312 0.00000 0.01455
Cr1 -0.00050 0.00046 0.00419
Cr2 -0.00218 -0.00086 -0.00346
Cr3 -0.00050 -0.00046 0.00419
Cr4 -0.00218 0.00086 -0.00346
Cr5 0.08223 0.00000 -0.04915
La1 -0.00034 -0.00088 -0.00129
La2 -0.00034 0.00088 -0.00129

O9 moved by -0.00571 0.00000 0.01387
O1 -0.03281 -0.00012 -0.01529
O2 -0.00247 0.00524 0.00783
O3 -0.00154 0.00230 0.00374
O4 -0.00572 -0.00072 0.05592
O5 -0.00123 -0.00089 -0.00980
O6 -0.01502 0.00193 -0.00275
O7 0.00453 -0.00740 0.02164
O8 0.00645 0.00060 0.00283
O9 0.22230 -0.28785 -0.30364
O10 0.00144 0.00439 -0.00521
O11 0.00030 -0.00094 0.00314
O12 0.00480 -0.00587 -0.00605
O13 -0.00267 0.00734 -0.00266
O14 0.00667 0.02798 -0.01032
O15 -0.00084 0.00138 -0.00365
O16 -0.00151 0.00018 0.00784
O17 0.00888 0.00034 -0.00489
O18 -0.00284 0.00503 0.00138
Cr1 0.00816 -0.01591 0.00051
Cr2 0.00234 -0.00123 -0.00100
Cr3 -0.20124 0.26301 0.27559
Cr4 -0.00715 0.00377 -0.01120
Cr5 -0.00214 -0.00829 0.00278
La1 0.00573 0.00695 -0.01037
La2 0.00563 -0.00123 0.00362

O9 moved by 0.00571 0.00000 -0.01387
O1 0.04862 0.00278 0.01588
O2 -0.01881 -0.00644 -0.01025
O3 -0.00124 -0.00845 -0.00395
O4 0.00129 0.00608 -0.07874
O5 -0.00314 -0.00379 -0.01394
O6 -0.00624 -0.00088 0.00047
O7 0.00131 -0.00014 0.00987
O8 0.00777 -0.00059 0.00341
O9 -0.21435 0.27764 0.30074
O10 0.00253 0.00605 -0.00592
O11 -0.00255 -0.00761 0.00482
O12 -0.00082 -0.00446 -0.00491
O13 -0.00010 -0.00106 0.00251
O14 -0.01991 -0.02785 0.01621
O15 0.01736 -0.00413 0.00463
O16 0.00718 0.00734 0.02359
O17 0.00641 -0.00035 -0.00471
O18 0.00148 -0.00508 0.00144
Cr1 -0.00872 0.01668 0.00858
Cr2 -0.00026 -0.00129 -0.01193
Cr3 0.19036 -0.24530 -0.25557
Cr4 0.00915 -0.00136 -0.00203
Cr5 -0.00724 0.00820 0.00193
La1 -0.00482 -0.00497 0.00585
La2 -0.00525 -0.00102 -0.00798

O9 moved by 0.01076 -0.01045 -0.00002
O1 0.05591 -0.00396 0.00534
O2 -0.02180 -0.00466 -0.01111
O3 0.00037 -0.01780 -0.00185
O4 -0.02886 0.04252 -0.07063
O5 -0.00365 -0.00532 -0.01557
O6 -0.00455 -0.00173 0.00121
O7 0.00058 0.00026 0.00875
O8 0.00763 -0.00108 0.00373
O9 -0.27117 0.34703 0.26291
O10 0.00286 0.00649 -0.00588
O11 -0.00459 -0.00970 0.00620
O12 0.00019 -0.00115 -0.00335
O13 0.00111 -0.00495 0.00491
O14 -0.01383 -0.04817 0.00652
O15 0.02177 -0.00476 0.00629
O16 0.01309 0.01092 0.02762
O17 0.00592 0.00158 -0.00493
O18 0.00308 -0.00712 0.00055
Cr1 -0.01176 0.02473 0.00777
Cr2 -0.00099 -0.00225 -0.01609
Cr3 0.24948 -0.32221 -0.21173
Cr4 0.01330 -0.00351 -0.00009
Cr5 -0.00831 0.01677 0.00240
La1 0.00097 -0.01310 0.00610
La2 -0.00674 0.00120 -0.00907

O9 moved by -0.01076 0.01045 0.00002
O1 -0.04036 0.00704 -0.00407
O2 0.00030 0.00359 0.00865
O3 -0.00312 0.01127 0.00165
O4 0.02520 -0.03887 0.04753
O5 -0.00073 0.00062 -0.00818
O6 -0.01664 0.00274 -0.00346
O7 0.00525 -0.00777 0.02272
O8 0.00653 0.00109 0.00252
O9 0.28056 -0.35811 -0.27589
O10 0.00122 0.00404 -0.00529
O11 0.00231 0.00107 0.00179
O12 0.00377 -0.00901 -0.00749
O13 -0.00383 0.01109 -0.00497
O14 0.00037 0.04820 -0.00043
O15 -0.00507 0.00196 -0.00525
O16 -0.00725 -0.00323 0.00395
O17 0.00935 -0.00142 -0.00467
O18 -0.00438 0.00693 0.00224
Cr1 0.01107 -0.02369 0.00137
Cr2 0.00304 -0.00040 0.00308
Cr3 -0.26328 0.34242 0.24135
Cr4 -0.01111 0.00570 -0.01310
Cr5 -0.00107 -0.01654 0.00233
La1 0.00089 0.01457 -0.01101
La2 0.00701 -0.00331 0.00463

O9 moved by 0.01076 0.01045 -0.00002
O1 0.00293 -0.01836 -0.01727
O2 -0.00808 0.00122 0.00134
O3 -0.00248 -0.00195 -0.00339
O4 -0.00369 -0.00081 -0.01764
O5 -0.00164 -0.00208 -0.01079
O6 -0.00846 0.00074 -0.00034
O7 0.00374 -0.00469 0.01762
O8 0.00626 0.00089 0.00257
O9 -0.02157 -0.08266 -0.04623
O10 0.00196 0.00480 -0.00524
O11 0.00021 -0.00385 0.00313
O12 0.00546 -0.00372 -0.00227
O13 -0.00136 0.00409 -0.00060
O14 -0.01658 0.01278 0.01333
O15 0.00811 -0.00150 0.00076
O16 0.01220 0.00588 0.02295
O17 0.00785 0.00620 -0.00476
O18 -0.00161 -0.00024 0.00226
Cr1 -0.00221 -0.00117 0.00552
Cr2 -0.00076 -0.00582 -0.01270
Cr3 0.01129 0.09640 0.06306
Cr4 -0.00211 -0.00138 -0.00745
Cr5 -0.00269 -0.00265 0.00270
La1 0.01529 -0.00163 -0.00371
La2 -0.00202 -0.00049 -0.00286

O9 moved by -0.01076 -0.01045 0.00002
O1 0.01347 0.02138 0.01823
O2 -0.01314 -0.00222 -0.00360
O3 -0.00027 -0.00431 0.00327
O4 -0.00077 0.00569 -0.00661
O5 -0.00275 -0.00261 -0.01296
O6 -0.01275 0.00030 -0.00192
O7 0.00209 -0.00283 0.01385
O8 0.00800 -0.00091 0.00370
O9 0.01890 0.09452 0.05657
O10 0.00194 0.00556 -0.00583
O11 -0.00246 -0.00475 0.00484
O12 -0.00172 -0.00669 -0.00889
O13 -0.00139 0.00215 0.00047
O14 0.00280 -0.01241 -0.00700
O15 0.00834 -0.00124 0.00018
O16 -0.00614 0.00167 0.00862
O17 0.00744 -0.00619 -0.00485
O18 0.00033 0.00023 0.00049
Cr1 0.00162 0.00206 0.00365
Cr2 0.00279 0.00330 -0.00040
Cr3 -0.01087 -0.10118 -0.05598
Cr4 0.00409 0.00382 -0.00567
Cr5 -0.00682 0.00270 0.00205
La1 -0.01506 0.00376 -0.00063
La2 0.00234 -0.00179 -0.00159

O10 moved by -0.00571 0.00000 0.01387
O1 0.00374 0.00014 -0.00120
O2 -0.02112 -0.00310 -0.00556
O3 -0.00236 -0.01010 -0.00524
O4 -0.00613 0.00570 -0.01956
O5 -0.00069 0.00112 -0.00597
O6 -0.05425 0.00222 -0.01609
O7 0.00388 -0.00527 0.01801
O8 0.00340 0.00018 0.00297
O9 -0.00137 0.00493 0.00451
O10 0.23404 0.27053 -0.32859
O11 0.00182 -0.00362 0.00344
O12 0.00316 -0.00822 -0.00628
O13 -0.00205 0.00002 0.00272
O14 -0.00561 -0.00060 0.00300
O15 0.01660 -0.00661 0.00863
O16 0.00009 0.01226 0.08952
O17 0.02051 -0.03330 -0.01699
O18 -0.00251 -0.00714 0.00152
Cr1 -0.00834 -0.00223 -0.00049
Cr2 -0.20466 -0.23788 0.27316
Cr3 0.00089 0.00004 0.00999
Cr4 0.01117 0.01872 -0.00975
Cr5 0.00012 0.00698 0.00331
La1 0.00362 -0.00345 -0.00798
La2 0.00607 -0.00134 0.00291

O10 moved by 0.00571 0.00000 -0.01387
O1 0.01275 0.00260 0.00217
O2 -0.00017 0.00205 0.00325
O3 -0.00031 0.00399 0.00515
O4 0.00192 -0.00102 -0.00415
O5 -0.00371 -0.00581 -0.01781
O6 0.03384 -0.00130 0.01423
O7 0.00193 -0.00227 0.01346
O8 0.01084 -0.00019 0.00328
O9 -0.00094 0.00371 0.00353
O10 -0.24241 -0.27983 0.33144
O11 -0.00416 -0.00491 0.00443
O12 0.00074 -0.00213 -0.00477
O13 -0.00071 0.00625 -0.00288
O14 -0.00798 0.00059 0.00317
O15 -0.00009 0.00373 -0.00758
O16 0.00568 -0.00429 -0.05913
O17 -0.00560 0.03347 0.00770
O18 0.00118 0.00705 0.00132
Cr1 0.00781 0.00294 0.00977
Cr2 0.21914 0.25500 -0.30008
Cr3 -0.00148 -0.00088 -0.00102
Cr4 -0.00913 -0.01626 -0.00328
Cr5 -0.00955 -0.00704 0.00137
La1 -0.00385 0.00543 0.00380
La2 -0.00572 -0.00090 -0.00736

O10 moved by 0.01076 -0.01045 -0.00002
O1 0.01038 0.00107 0.00128
O2 -0.01023 -0.00041 -0.00080
O3 -0.00397 -0.00541 -0.00205
O4 0.00617 0.00035 -0.00481
O5 -0.00144 -0.00154 -0.01020
O6 -0.01150 0.02174 -0.01969
O7 0.00346 -0.00406 0.01667
O8 0.00667 0.00000 0.00275
O9 -0.00112 0.00466 0.00419
O10 -0.03212 0.07365 -0.04306
O11 0.00249 -0.00586 0.00714
O12 0.00323 -0.00552 -0.00636
O13 -0.00115 0.00288 0.00022
O14 -0.00665 -0.00601 0.00318
O15 0.01021 -0.00290 0.00269
O16 0.00137 0.00671 0.00668
O17 -0.00330 -0.01007 0.00625
O18 -0.00002 0.00169 0.00020
Cr1 -0.00303 0.00291 0.00371
Cr2 0.02292 -0.08477 0.04370
Cr3 -0.00184 0.00385 -0.00183
Cr4 -0.00124 0.00246 -0.00530
Cr5 -0.00469 0.00141 0.00393
La1 0.01755 0.00506 -0.00519
La2 -0.00215 -0.00192 -0.00330

O10 moved by -0.01076 0.01045 0.00002
O1 0.00605 0.00166 -0.00034
O2 -0.01099 -0.00064 -0.00146
O3 0.00117 -0.00087 0.00188
O4 -0.01076 0.00436 -0.01906
O5 -0.00295 -0.00311 -0.01354
O6 -0.00964 -0.02035 0.01733
O7 0.00236 -0.00349 0.01483
O8 0.00754 -0.00001 0.00350
O9 -0.00112 0.00389 0.00378
O10 0.03689 -0.06020 0.02915
O11 -0.00457 -0.00276 0.00094
O12 0.00067 -0.00488 -0.00469
O13 -0.00162 0.00337 -0.00036
O14 -0.00694 0.00602 0.00300
O15 0.00624 0.00019 -0.00174
O16 0.00454 0.00102 0.02530
O17 0.01881 0.01039 -0.01603
O18 -0.00129 -0.00172 0.00256
Cr1 0.00252 -0.00217 0.00546
Cr2 -0.02249 0.07844 -0.05413
Cr3 0.00131 -0.00467 0.01100
Cr4 0.00331 0.00012 -0.00781
Cr5 -0.00473 -0.00138 0.00085
La1 -0.01688 -0.00285 0.00068
La2 0.00259 -0.00037 -0.00108

O10 moved by 0.01076 0.01045 -0.00002
O1 0.01446 0.00314 0.00288
O2 0.00400 0.00269 0.00479
O3 0.00479 0.01586 0.01237
O4 0.00689 -0.00406 -0.00053
O5 -0.00431 -0.00599 -0.01856
O6 0.04044 0.00466 0.00197
O7 0.00152 -0.00089 0.01218
O8 0.01608 0.00106 0.00578
O9 -0.00039 0.00315 0.00333
O10 -0.28562 -0.32552 0.28133
O11 -0.00288 -0.00818 0.00589
O12 -0.00099 -0.00052 -0.00352
O13 -0.00084 0.00810 -0.00406
O14 -0.00832 -0.00105 0.00296
O15 -0.00298 0.00276 -0.00915
O16 -0.02635 -0.04053 -0.04429
O17 0.00172 0.05131 -0.00275
O18 0.00149 0.00900 0.00149
Cr1 0.01162 0.00500 0.01125
Cr2 0.25976 0.30417 -0.24558
Cr3 -0.00260 0.00009 -0.00477
Cr4 -0.01205 -0.02344 -0.00473
Cr5 -0.01522 -0.01324 -0.00223
La1 0.00646 0.01485 0.00160
La2 -0.00667 -0.00244 -0.00766

O10 moved by -0.01076 -0.01045 0.00002
O1 0.00194 -0.00042 -0.00195
O2 -0.02551 -0.00380 -0.00718
O3 -0.00763 -0.02249 -0.01277
O4 -0.01127 0.00891 -0.02335
O5 -0.00008 0.00134 -0.00517
O6 -0.06080 -0.00336 -0.00466
O7 0.00430 -0.00667 0.01931
O8 -0.00206 -0.00111 0.00041
O9 -0.00204 0.00558 0.00475
O10 0.27877 0.31982 -0.27171
O11 0.00057 -0.00020 0.00188
O12 0.00493 -0.00990 -0.00756
O13 -0.00192 -0.00195 0.00398
O14 -0.00525 0.00120 0.00322
O15 0.01976 -0.00555 0.01030
O16 0.03146 0.04713 0.07538
O17 0.01348 -0.05136 -0.00684
O18 -0.00283 -0.00923 0.00129
Cr1 -0.01236 -0.00450 -0.00203
Cr2 -0.24492 -0.28877 0.21212
Cr3 0.00205 -0.00106 0.01386
Cr4 0.01428 0.02622 -0.00834
Cr5 0.00600 0.01347 0.00703
La1 -0.00800 -0.01364 -0.00529
La2 0.00714 0.00032 0.00329

O14 moved by 0.01076 -0.01045 -0.00002
O1 -0.02894 0.01311 -0.01346
O2 -0.01600 -0.00384 -0.00233
O3 0.00062 -0.00748 -0.00059
O4 0.00233 -0.01246 0.01995
O5 -0.01591 -0.01130 -0.05114
O6 -0.00228 -0.00330 0.00092
O7 -0.00190 -0.00325 0.01022
O8 0.00793 -0.00101 0.00330
O9 0.00749 -0.02766 -0.00297
O10 0.00473 0.00191 -0.00305
O11 -0.02637 -0.03296 0.02443
O12 -0.00217 -0.00675 -0.00676
O13 -0.00328 -0.00159 0.00035
O14 -0.10885 0.35393 0.03753
O15 0.05674 -0.01529 0.00950
O16 0.00945 0.00216 0.02258
O17 0.00936 -0.00410 -0.00419
O18 0.00031 -0.00130 0.00119
Cr1 0.09861 -0.21236 -0.03706
Cr2 -0.01256 0.00596 -0.01425
Cr3 0.01551 -0.08757 0.01135
Cr4 0.00995 0.00444 -0.00297
Cr5 -0.00586 0.00556 0.00248
La1 -0.02970 0.02452 -0.01715
La2 0.03082 0.02062 0.01211

O14 moved by -0.01076 0.01045 0.00002
O1 0.04536 -0.00980 0.01426
O2 -0.00519 0.00284 0.00006
O3 -0.00340 0.00130 0.00046
O4 -0.00684 0.01718 -0.04364
O5 0.01205 0.00653 0.02856
O6 -0.01906 0.00439 -0.00322
O7 0.00777 -0.00430 0.02131
O8 0.00631 0.00102 0.00296
O9 -0.01023 0.03580 0.01115
O10 -0.00083 0.00853 -0.00806
O11 0.02494 0.02514 -0.01718
O12 0.00616 -0.00360 -0.00428
O13 0.00056 0.00792 -0.00049
O14 0.10259 -0.37055 -0.03697
O15 -0.04204 0.01316 -0.00884
O16 -0.00371 0.00540 0.00878
O17 0.00588 0.00420 -0.00542
O18 -0.00163 0.00132 0.00158
Cr1 -0.10480 0.23167 0.05101
Cr2 0.01478 -0.00866 0.00129
Cr3 -0.01668 0.08395 -0.00178
Cr4 -0.00800 -0.00198 -0.01008
Cr5 -0.00359 -0.00565 0.00226
La1 0.03057 -0.02256 0.01300
La2 -0.03096 -0.02325 -0.01671

O14 moved by -0.00571 0.00000 0.01387
O1 0.00362 -0.00212 -0.00346
O2 -0.01166 -0.00084 -0.00139
O3 -0.00106 -0.00335 0.00015
O4 -0.00545 -0.01457 -0.00772
O5 -0.00545 0.01457 -0.00772
O6 -0.01166 0.00084 -0.00139
O7 0.00248 -0.00452 0.01517
O8 0.00696 0.00000 0.00315
O9 0.01214 0.00950 -0.00934
O10 0.00230 0.00551 -0.00597
O11 0.01214 -0.00950 -0.00934
O12 0.00230 -0.00551 -0.00597
O13 -0.00106 0.00335 0.00015
O14 0.09690 0.00000 -0.10586
O15 0.00362 0.00212 -0.00346
O16 0.00248 0.00452 0.01517
O17 0.00734 0.00000 -0.00480
O18 -0.00109 0.00000 0.00157
Cr1 -0.05602 0.09213 0.07191
Cr2 0.00226 -0.00189 -0.00508
Cr3 -0.05602 -0.09213 0.07191
Cr4 0.00226 0.00189 -0.00508
Cr5 -0.00473 0.00000 0.00178
La1 -0.00128 0.00192 -0.00219
La2 -0.00128 -0.00192 -0.00219

O14 moved by 0.00571 0.00000 -0.01387
O1 0.01286 0.00489 0.00433
O2 -0.00957 -0.00020 -0.00088
O3 -0.00171 -0.00290 -0.00030
O4 0.00105 0.01885 -0.01594
O5 0.00105 -0.01885 -0.01594
O6 -0.00957 0.00020 -0.00088
O7 0.00336 -0.00301 0.01633
O8 0.00729 0.00000 0.00311
O9 -0.01429 -0.00079 0.01725
O10 0.00162 0.00488 -0.00511
O11 -0.01429 0.00079 0.01725
O12 0.00162 -0.00488 -0.00511
O13 -0.00171 0.00290 -0.00030
O14 -0.11060 0.00000 0.11396
O15 0.01286 -0.00489 0.00433
O16 0.00336 0.00301 0.01633
O17 0.00795 0.00000 -0.00481
O18 -0.00021 0.00000 0.00120
Cr1 0.05539 -0.08944 -0.06369
Cr2 -0.00022 -0.00065 -0.00798
Cr3 0.05539 0.08944 -0.06369
Cr4 -0.00022 0.00065 -0.00798
Cr5 -0.00472 0.00000 0.00299
La1 0.00167 0.00035 -0.00224
La2 0.00167 -0.00035 -0.00224

O17 moved by 0.01076 -0.01045 -0.00002
O1 0.00245 -0.00177 -0.00079
O2 -0.05255 0.00966 -0.01524
O3 -0.00455 -0.00769 -0.00292
O4 -0.00707 0.00288 -0.01747
O5 0.00451 -0.00397 -0.00481
O6 0.03922 -0.01442 0.00966
O7 0.00808 -0.02320 0.04950
O8 0.00817 0.00368 0.00468
O9 -0.00566 0.00292 0.00283
O10 -0.02690 -0.02326 0.01849
O11 0.00186 -0.00766 0.00645
O12 0.01364 -0.03840 -0.01590
O13 0.00201 -0.00223 0.00295
O14 -0.00503 -0.00420 0.00357
O15 0.01707 -0.00498 0.00270
O16 -0.01224 -0.00927 -0.02601
O17 -0.09200 0.39652 0.02432
O18 -0.00025 -0.00010 0.00173
Cr1 -0.01473 0.00795 -0.00310
Cr2 0.10088 -0.24651 -0.04644
Cr3 0.00945 0.00268 0.00797
Cr4 0.01836 -0.09153 0.00108
Cr5 -0.00605 0.00288 0.00193
La1 0.03398 0.02527 0.01488
La2 -0.03265 0.02472 -0.02007

O17 moved by -0.01076 0.01045 0.00002
O1 0.01396 0.00447 0.00173
O2 0.03152 -0.01127 0.01310
O3 0.00172 0.00129 0.00269
O4 0.00265 0.00182 -0.00633
O5 -0.00880 -0.00074 -0.01885
O6 -0.05872 0.01484 -0.01160
O7 -0.00209 0.01568 -0.01812
O8 0.00580 -0.00362 0.00142
O9 0.00332 0.00564 0.00513
O10 0.02989 0.03295 -0.02874
O11 -0.00410 -0.00099 0.00157
O12 -0.00926 0.02851 0.00468
O13 -0.00473 0.00849 -0.00310
O14 -0.00851 0.00410 0.00262
O15 -0.00052 0.00218 -0.00173
O16 0.01751 0.01681 0.05627
O17 0.10013 -0.37965 -0.02945
O18 -0.00110 0.00011 0.00111
Cr1 0.01399 -0.00693 0.01213
Cr2 -0.09353 0.22440 0.02960
Cr3 -0.00991 -0.00347 0.00114
Cr4 -0.01550 0.09749 -0.01451
Cr5 -0.00314 -0.00285 0.00290
La1 -0.03307 -0.02254 -0.01904
La2 0.03250 -0.02674 0.01540

O17 moved by -0.00571 0.00000 0.01387
O1 0.00751 0.00103 0.00029
O2 -0.01429 -0.00439 -0.00435
O3 -0.00118 -0.00163 0.00085
O4 -0.00265 0.00167 -0.01249
O5 -0.00265 -0.00167 -0.01249
O6 -0.01429 0.00439 -0.00435
O7 0.00030 -0.02137 0.01783
O8 0.01244 0.00000 0.00985
O9 -0.00079 0.00389 0.00354
O10 0.01490 -0.00221 -0.01792
O11 -0.00079 -0.00389 0.00354
O12 0.01490 0.00221 -0.01792
O13 -0.00118 0.00163 0.00085
O14 -0.00692 0.00000 0.00317
O15 0.00751 -0.00103 0.00029
O16 0.00030 0.02137 0.01783
O17 0.09340 0.00000 -0.09903
O18 0.00053 0.00000 -0.00046
Cr1 0.00057 -0.00024 0.00595
Cr2 -0.04833 0.07875 0.05109
Cr3 0.00057 0.00024 0.00595
Cr4 -0.04833 -0.07875 0.05109
Cr5 -0.00946 0.00000 0.00199
La1 -0.00101 -0.00075 -0.00254
La2 -0.00101 0.00075 -0.00254

O17 moved by 0.00571 0.00000 -0.01387
O1 0.00895 0.00171 0.00065
O2 -0.00698 0.00332 0.00213
O3 -0.00157 -0.00460 -0.00098
O4 -0.00173 0.00301 -0.01129
O5 -0.00173 -0.00301 -0.01129
O6 -0.00698 -0.00332 0.00213
O7 0.00555 0.01424 0.01359
O8 0.00189 0.00000 -0.00350
O9 -0.00148 0.00471 0.00445
O10 -0.01103 0.01269 0.00685
O11 -0.00148 -0.00471 0.00445
O12 -0.01103 -0.01269 0.00685
O13 -0.00157 0.00460 -0.00098
O14 -0.00667 0.00000 0.00301
O15 0.00895 -0.00171 0.00065
O16 0.00555 -0.01424 0.01359
O17 -0.07725 0.00000 0.08720
O18 -0.00181 0.00000 0.00321
Cr1 -0.00111 0.00108 0.00319
Cr2 0.04998 -0.08189 -0.06309
Cr3 -0.00111 -0.00108 0.00319
Cr4 0.04998 0.08189 -0.06309
Cr5 -0.00002 0.00000 0.00279
La1 0.00137 0.00299 -0.00185
La2 0.00137 -0.00299 -0.00185

O18 moved by 0.01076 -0.01045 -0.00002
O1 0.02328 -0.00180 0.00629
O2 0.00162 -0.00385 0.00533
O3 0.00015 -0.01536 -0.02337
O4 -0.00024 -0.00084 -0.00642
O5 -0.00397 -0.00662 -0.01800
O6 -0.01887 0.00256 -0.00540
O7 0.00600 -0.00900 0.02463
O8 0.02937 0.00302 -0.01318
O9 0.00379 -0.00156 0.00050
O10 -0.00189 0.00227 -0.00320
O11 -0.00331 -0.00528 0.00526
O12 0.00866 -0.00973 -0.00961
O13 -0.02279 0.03500 -0.00287
O14 -0.00582 -0.00129 0.00315
O15 0.00560 0.00161 -0.00025
O16 0.00214 0.00168 0.01207
O17 0.00808 -0.00015 -0.00370
O18 -0.14009 0.09158 0.12216
Cr1 0.00000 0.00151 0.00642
Cr2 0.00522 -0.00121 -0.00647
Cr3 -0.01122 0.00448 0.00272
Cr4 -0.01025 0.00575 -0.01107
Cr5 0.11996 -0.06897 -0.08821
La1 0.00312 -0.01284 -0.00069
La2 0.00148 -0.01096 0.00390

O18 moved by -0.01076 0.01045 0.00002
O1 -0.00654 0.00446 -0.00522
O2 -0.02275 0.00284 -0.00766
O3 -0.00289 0.00893 0.02355
O4 -0.00411 0.00549 -0.01727
O5 -0.00048 0.00182 -0.00594
O6 -0.00239 -0.00144 0.00313
O7 -0.00012 0.00136 0.00700
O8 -0.01534 -0.00323 0.02007
O9 -0.00600 0.01008 0.00744
O10 0.00581 0.00810 -0.00786
O11 0.00097 -0.00334 0.00277
O12 -0.00462 -0.00075 -0.00152
O13 0.02018 -0.02859 0.00230
O14 -0.00776 0.00133 0.00303
O15 0.01070 -0.00435 0.00115
O16 0.00371 0.00585 0.01939
O17 0.00723 0.00006 -0.00586
O18 0.13996 -0.08938 -0.12321
Cr1 -0.00042 -0.00067 0.00277
Cr2 -0.00327 -0.00131 -0.00665
Cr3 0.01055 -0.00529 0.00639
Cr4 0.01210 -0.00306 -0.00207
Cr5 -0.13122 0.06794 0.09663
La1 -0.00240 0.01609 -0.00387
La2 -0.00087 0.00708 -0.00848

O18 moved by -0.00571 0.00000 0.01387
O1 0.00364 0.00294 -0.00235
O2 -0.00489 -0.00217 0.00378
O3 -0.00052 0.04470 0.04518
O4 -0.00176 0.00110 -0.01005
O5 -0.00176 -0.00110 -0.01005
O6 -0.00489 0.00217 0.00378
O7 0.00217 -0.00171 0.01352
O8 -0.03361 0.00000 -0.01340
O9 -0.00185 0.00674 0.00457
O10 0.00049 0.00562 -0.00525
O11 -0.00185 -0.00674 0.00457
O12 0.00049 -0.00562 -0.00525
O13 -0.00052 -0.04470 0.04518
O14 -0.00756 0.00000 0.00314
O15 0.00364 -0.00294 -0.00235
O16 0.00217 0.00171 0.01352
O17 0.00781 0.00000 -0.00707
O18 0.24140 0.00000 -0.38354
Cr1 0.00384 0.00229 0.00355
Cr2 -0.00074 0.00247 -0.00458
Cr3 0.00384 -0.00229 0.00355
Cr4 -0.00074 -0.00247 -0.00458
Cr5 -0.21555 0.00000 0.31927
La1 0.00340 0.00999 -0.00759
La2 0.00340 -0.00999 -0.00759

O18 moved by 0.00571 0.00000 -0.01387
O1 0.01262 -0.00013 0.00325
O2 -0.01625 0.00114 -0.00595
O3 -0.00186 -0.04958 -0.04463
O4 -0.00262 0.00356 -0.01371
O5 -0.00262 -0.00356 -0.01371
O6 -0.01625 -0.00114 -0.00595
O7 0.00365 -0.00580 0.01794
O8 0.04670 0.00000 0.01854
O9 -0.00044 0.00188 0.00344
O10 0.00336 0.00475 -0.00579
O11 -0.00044 -0.00188 0.00344
O12 0.00336 -0.00475 -0.00579
O13 -0.00186 0.04958 -0.04463
O14 -0.00604 0.00000 0.00304
O15 0.01262 0.00013 0.00325
O16 0.00365 0.00580 0.01794
O17 0.00747 0.00000 -0.00257
O18 -0.22254 0.00000 0.35916
Cr1 -0.00424 -0.00141 0.00559
Cr2 0.00271 -0.00494 -0.00849
Cr3 -0.00424 0.00141 0.00559
Cr4 0.00271 0.00494 -0.00849
Cr5 0.18602 0.00000 -0.28677
La1 -0.00272 -0.00722 0.00264
La2 -0.00272 0.00722 0.00264

Cr1 moved by -0.00571 0.00000 0.01387
O1 -0.00452 0.00046 -0.00108
O2 -0.01152 -0.00091 -0.00055
O3 -0.00103 -0.00284 0.00067
O4 -0.00147 -0.00242 -0.00160
O5 0.03841 0.06809 0.45369
O6 -0.00594 -0.00287 -0.00385
O7 0.00710 -0.00673 0.02152
O8 0.00780 0.00053 0.00369
O9 0.00510 0.00012 -0.00102
O10 0.00331 0.00616 -0.00683
O11 -0.17334 -0.25148 0.27149
O12 -0.00721 -0.00348 -0.00427
O13 -0.00196 0.00508 0.00257
O14 -0.06143 0.05549 0.07128
O15 -0.12203 -0.00158 0.06527
O16 0.00455 0.00133 0.01562
O17 0.00617 0.00076 -0.00436
O18 0.00215 0.00054 -0.00013
Cr1 0.33078 0.08951 -0.89366
Cr2 -0.00538 -0.00099 -0.00261
Cr3 0.01232 0.02188 -0.00310
Cr4 0.01014 -0.00030 -0.01699
Cr5 -0.00751 -0.00337 0.00325
La1 -0.01191 0.00786 -0.01070
La2 -0.01255 0.01914 0.04171

Cr1 moved by 0.00571 0.00000 -0.01387
O1 0.02061 0.00218 0.00192
O2 -0.00989 -0.00018 -0.00179
O3 -0.00174 -0.00350 -0.00085
O4 -0.00283 0.00712 -0.02182
O5 -0.03369 -0.06470 -0.44556
O6 -0.01492 0.00362 0.00171
O7 -0.00144 -0.00079 0.00972
O8 0.00638 -0.00055 0.00255
O9 -0.00727 0.00831 0.00889
O10 0.00077 0.00424 -0.00425
O11 0.18256 0.26229 -0.27435
O12 0.01100 -0.00693 -0.00682
O13 -0.00083 0.00108 -0.00269
O14 0.04898 -0.05834 -0.06473
O15 0.13731 -0.00042 -0.06528
O16 0.00134 0.00636 0.01608
O17 0.00911 -0.00075 -0.00522
O18 -0.00350 -0.00065 0.00290
Cr1 -0.35273 -0.11485 0.88213
Cr2 0.00693 -0.00147 -0.01077
Cr3 -0.01257 -0.02220 0.01186
Cr4 -0.00788 0.00278 0.00406
Cr5 -0.00183 0.00353 0.00151
La1 0.01245 -0.00564 0.00658
La2 0.01372 -0.02054 -0.04579

Cr1 moved by 0.01076 -0.01045 -0.00002
O1 0.03719 0.00683 0.00639
O2 -0.01332 0.00194 -0.00270
O3 -0.00590 -0.00254 -0.00274
O4 -0.00875 0.01571 -0.03415
O5 0.05136 -0.04992 -0.02030
O6 -0.01545 0.00427 0.00053
O7 0.00158 -0.00430 0.01385
O8 0.00533 0.00149 0.00261
O9 -0.01870 0.02212 0.01555
O10 0.00299 0.01163 -0.00934
O11 0.01969 -0.09452 0.05135
O12 0.00245 -0.00299 -0.00412
O13 0.00098 0.00148 0.00262
O14 0.12141 -0.20801 -0.06029
O15 0.39965 -0.05788 0.04902
O16 -0.00422 0.01072 0.01339
O17 0.00316 0.01752 -0.00550
O18 -0.00417 -0.00269 0.00169
Cr1 -0.60344 0.48574 -0.05091
Cr2 0.01718 -0.02661 -0.00361
Cr3 -0.02305 -0.09103 0.02166
Cr4 0.00565 -0.00991 0.00020
Cr5 -0.00139 0.00097 0.00168
La1 0.05368 -0.02819 0.02717
La2 -0.02388 -0.00183 -0.01406

Cr1 moved by -0.01076 0.01045 0.00002
O1 -0.02060 -0.00388 -0.00541
O2 -0.00781 -0.00296 0.00045
O3 0.00318 -0.00356 0.00266
O4 0.00447 -0.01101 0.01060
O5 -0.05638 0.04314 -0.00581
O6 -0.00598 -0.00323 -0.00296
O7 0.00434 -0.00336 0.01780
O8 0.00884 -0.00149 0.00363
O9 0.01653 -0.01349 -0.00760
O10 0.00088 -0.00135 -0.00160
O11 -0.02158 0.08327 -0.04380
O12 0.00162 -0.00744 -0.00698
O13 -0.00373 0.00503 -0.00284
O14 -0.12836 0.18823 0.06059
O15 -0.40867 0.05033 -0.05370
O16 0.01002 -0.00328 0.01791
O17 0.01207 -0.01774 -0.00413
O18 0.00282 0.00276 0.00109
Cr1 0.62301 -0.45349 0.07432
Cr2 -0.01502 0.02434 -0.00927
Cr3 0.02187 0.08864 -0.01242
Cr4 -0.00370 0.01267 -0.01329
Cr5 -0.00799 -0.00121 0.00308
La1 -0.05344 0.03023 -0.03175
La2 0.02362 -0.00118 0.00942

Cr1 moved by 0.01076 0.01045 -0.00002
O1 -0.00567 -0.00308 -0.00589
O2 -0.02569 -0.00394 -0.00623
O3 -0.00633 -0.01384 -0.00757
O4 -0.00028 -0.00315 -0.00530
O5 0.08296 0.08398 0.13097
O6 0.00583 -0.00502 0.00432
O7 -0.00996 -0.00017 0.00070
O8 0.00251 -0.00153 0.00139
O9 0.00325 -0.00389 -0.00005
O10 0.01012 0.01382 -0.01032
O11 0.25232 0.34905 -0.24959
O12 -0.00230 -0.00666 -0.00676
O13 -0.00330 -0.01151 0.00350
O14 -0.01294 0.10776 0.02466
O15 0.38485 0.03739 0.04427
O16 0.00689 0.01206 0.02897
O17 0.00747 0.00712 -0.00473
O18 -0.00779 -0.00866 0.00298
Cr1 -0.77137 -0.64744 0.04255
Cr2 -0.01768 -0.01094 -0.01851
Cr3 0.01089 0.05556 0.00191
Cr4 0.02016 -0.00398 0.01049
Cr5 0.00643 0.02067 0.00297
La1 0.02202 -0.00530 0.01469
La2 0.04765 0.04169 0.00058

Cr1 moved by -0.01076 -0.01045 0.00002
O1 0.02142 0.00596 0.00671
O2 0.00446 0.00286 0.00394
O3 0.00364 0.00753 0.00742
O4 -0.00402 0.00772 -0.01822
O5 -0.08779 -0.08808 -0.15151
O6 -0.02693 0.00599 -0.00648
O7 0.01545 -0.00729 0.03054
O8 0.01179 0.00150 0.00488
O9 -0.00534 0.01215 0.00786
O10 -0.00614 -0.00358 -0.00061
O11 -0.24119 -0.33538 0.23505
O12 0.00628 -0.00374 -0.00436
O13 0.00052 0.01759 -0.00367
O14 0.00126 -0.11160 -0.01969
O15 -0.39048 -0.03563 -0.04806
O16 -0.00100 -0.00464 0.00248
O17 0.00789 -0.00709 -0.00486
O18 0.00656 0.00873 -0.00018
Cr1 0.77769 0.62441 -0.00747
Cr2 0.01949 0.00859 0.00530
Cr3 -0.01040 -0.05583 0.00703
Cr4 -0.01814 0.00642 -0.02321
Cr5 -0.01599 -0.02052 0.00173
La1 -0.02210 0.00804 -0.01939
La2 -0.04692 -0.04411 -0.00523

Cr2 moved by -0.00571 0.00000 0.01387
O1 0.00759 0.00126 0.00113
O2 -0.01995 -0.00160 -0.00232
O3 0.00036 -0.00010 0.00231
O4 0.00218 -0.00047 -0.00539
O5 -0.00100 -0.00483 -0.01270
O6 -0.14749 0.00960 0.06037
O7 0.00346 -0.00918 0.02390
O8 0.00774 -0.00066 -0.00099
O9 -0.01021 0.00652 0.00518
O10 -0.19303 -0.25214 0.29778
O11 -0.00001 -0.00356 0.00325
O12 0.00794 -0.00844 -0.01038
O13 -0.00019 0.00353 -0.00146
O14 -0.00826 0.00133 0.00341
O15 0.01158 -0.00374 -0.00270
O16 0.04209 0.08138 0.42754
O17 -0.04231 0.05321 0.05175
O18 -0.00167 0.00119 0.00368
Cr1 -0.00522 0.00007 0.00922
Cr2 0.36596 0.09123 -0.87728
Cr3 0.00850 -0.00316 -0.00610
Cr4 0.01007 0.01999 -0.00890
Cr5 -0.00320 -0.00148 0.00296
La1 -0.02239 0.01467 0.04601
La2 -0.01252 0.00537 -0.01027

Cr2 moved by 0.00571 0.00000 -0.01387
O1 0.00903 0.00153 -0.00011
O2 -0.00084 0.00065 0.00017
O3 -0.00308 -0.00608 -0.00239
O4 -0.00637 0.00513 -0.01812
O5 -0.00344 -0.00001 -0.01129
O6 0.12733 -0.00972 -0.06131
O7 0.00228 0.00169 0.00726
O8 0.00608 0.00050 0.00708
O9 0.00806 0.00209 0.00283
O10 0.18353 0.24212 -0.29486
O11 -0.00241 -0.00502 0.00473
O12 -0.00416 -0.00176 -0.00055
O13 -0.00257 0.00292 0.00116
O14 -0.00532 -0.00134 0.00274
O15 0.00452 0.00124 0.00351
O16 -0.04582 -0.08339 -0.42521
O17 0.05688 -0.05136 -0.06206
O18 0.00033 -0.00112 -0.00083
Cr1 0.00514 0.00069 0.00026
Cr2 -0.34018 -0.06336 0.87896
Cr3 -0.00924 0.00235 0.01507
Cr4 -0.00841 -0.01815 -0.00389
Cr5 -0.00590 0.00133 0.00189
La1 0.02187 -0.01323 -0.05068
La2 0.01272 -0.00772 0.00565

Cr2 moved by 0.01076 -0.01045 -0.00002
O1 0.00554 0.00367 -0.00123
O2 0.01720 0.00556 0.00518
O3 0.00113 -0.00518 -0.00073
O4 -0.00373 0.00187 -0.01415
O5 -0.00946 0.00479 -0.01391
O6 0.43940 -0.07609 0.05444
O7 -0.00461 0.01178 -0.00890
O8 0.00980 -0.00427 0.00699
O9 -0.00043 0.00626 0.00530
O10 0.03561 -0.06398 0.02894
O11 -0.00006 0.00263 -0.00003
O12 -0.01727 0.01339 0.00765
O13 -0.00643 0.00399 -0.00007
O14 -0.01110 0.01702 0.00275
O15 0.00430 0.00197 0.00224
O16 0.05611 -0.04449 0.00186
O17 0.12974 -0.19605 -0.04977
O18 -0.00201 -0.00576 -0.00329
Cr1 0.01554 -0.02541 0.00602
Cr2 -0.67118 0.47642 -0.06687
Cr3 0.00367 -0.01103 0.01202
Cr4 -0.02130 -0.09225 0.00567
Cr5 -0.00601 0.00539 0.00450
La1 -0.02206 0.00121 -0.01420
La2 0.05762 -0.03143 0.02960

Cr2 moved by -0.01076 0.01045 0.00002
O1 0.01081 -0.00096 0.00214
O2 -0.03853 -0.00679 -0.00749
O3 -0.00397 -0.00128 0.00049
O4 -0.00073 0.00293 -0.00975
O5 0.00508 -0.00937 -0.00966
O6 -0.43098 0.08015 -0.05085
O7 0.01032 -0.01934 0.04019
O8 0.00424 0.00426 -0.00082
O9 -0.00199 0.00239 0.00271
O10 -0.03131 0.07697 -0.04010
O11 -0.00215 -0.01112 0.00788
O12 0.02109 -0.02382 -0.01867
O13 0.00364 0.00208 0.00001
O14 -0.00243 -0.01681 0.00345
O15 0.01236 -0.00472 -0.00115
O16 -0.04959 0.05417 0.03158
O17 -0.12093 0.21688 0.04474
O18 0.00070 0.00567 0.00610
Cr1 -0.01621 0.02599 0.00289
Cr2 0.64792 -0.50979 0.04145
Cr3 -0.00413 0.00995 -0.00288
Cr4 0.02399 0.09639 -0.01878
Cr5 -0.00325 -0.00514 0.00029
La1 0.02314 0.00192 0.01008
La2 -0.05708 0.02938 -0.03384

Cr2 moved by 0.01076 0.01045 -0.00002
O1 -0.00750 -0.00132 -0.00495
O2 -0.02549 -0.00578 -0.00659
O3 -0.00783 -0.02572 -0.01275
O4 -0.01409 0.00516 -0.02622
O5 0.00151 0.00528 0.00052
O6 0.38485 0.01326 0.04704
O7 0.00469 -0.00936 0.02220
O8 -0.00825 -0.00129 -0.00090
O9 -0.00570 0.00260 0.00317
O10 0.23696 0.30332 -0.24538
O11 0.00687 0.00464 -0.00101
O12 0.00561 -0.01242 -0.00919
O13 -0.00418 -0.00028 0.00367
O14 -0.00718 0.00638 0.00343
O15 0.02436 -0.00641 0.00591
O16 0.09341 0.09694 0.17460
O17 -0.00470 0.12589 0.01344
O18 -0.00627 -0.01018 0.00052
Cr1 -0.01853 -0.00966 -0.00753
Cr2 -0.77251 -0.59939 -0.00232
Cr3 0.01965 -0.00478 0.02077
Cr4 0.01384 0.05826 -0.00819
Cr5 0.01647 0.01906 0.01194
La1 0.05313 0.05482 0.00552
La2 0.02088 -0.00903 0.01228

Cr2 moved by -0.01076 -0.01045 0.00002
O1 0.02395 0.00408 0.00591
O2 0.00492 0.00464 0.00447
O3 0.00518 0.01959 0.01264
O4 0.01002 -0.00055 0.00269
O5 -0.00596 -0.00985 -0.02425
O6 -0.38653 -0.01796 -0.04507
O7 0.00104 0.00196 0.00901
O8 0.02226 0.00121 0.00718
O9 0.00339 0.00600 0.00486
O10 -0.24606 -0.31189 0.25686
O11 -0.00920 -0.01311 0.00887
O12 -0.00190 0.00235 -0.00169
O13 0.00130 0.00665 -0.00385
O14 -0.00647 -0.00640 0.00274
O15 -0.00804 0.00374 -0.00508
O16 -0.08745 -0.09009 -0.14779
O17 0.01774 -0.12117 -0.02196
O18 0.00488 0.01014 0.00222
Cr1 0.01820 0.01032 0.01678
Cr2 0.77061 0.61790 -0.03472
Cr3 -0.02020 0.00402 -0.01196
Cr4 -0.01276 -0.05628 -0.00474
Cr5 -0.02568 -0.01911 -0.00719
La1 -0.05318 -0.05247 -0.00961
La2 -0.02005 0.00627 -0.01634

Cr5 moved by 0.01076 -0.01045 -0.00002
O1 -0.01047 0.00307 -0.00466
O2 -0.02141 0.00079 -0.00485
O3 0.02378 -0.19862 -0.07446
O4 -0.00409 0.00564 -0.01671
O5 -0.00120 0.00132 -0.00834
O6 0.00372 -0.00455 0.00456
O7 -0.00269 0.00627 0.00521
O8 0.45414 -0.06467 0.11829
O9 -0.00873 0.01684 0.00908
O10 0.00251 0.00715 -0.00688
O11 0.00493 0.00250 0.00222
O12 -0.00917 0.00774 -0.00105
O13 0.11321 -0.30305 0.14274
O14 -0.00793 0.00554 0.00262
O15 0.01356 -0.00464 0.00228
O16 0.00263 0.00389 0.01810
O17 0.00618 0.00305 -0.00903
O18 0.12615 -0.06822 -0.10535
Cr1 -0.00367 -0.00527 0.00358
Cr2 -0.00094 0.00321 -0.00524
Cr3 0.01762 -0.01418 0.00714
Cr4 0.02259 -0.01732 0.00235
Cr5 -0.72309 0.67597 -0.06208
La1 -0.00452 -0.00316 -0.01451
La2 0.00689 -0.05931 -0.00502

Cr5 moved by -0.01076 0.01045 0.00002
O1 0.02662 -0.00034 0.00558
O2 0.00031 -0.00194 0.00246
O3 -0.02379 0.19918 0.07928
O4 -0.00035 -0.00088 -0.00721
O5 -0.00312 -0.00594 -0.01533
O6 -0.02484 0.00557 -0.00683
O7 0.00852 -0.01377 0.02622
O8 -0.46505 0.06037 -0.12034
O9 0.00638 -0.00835 -0.00108
O10 0.00149 0.00334 -0.00424
O11 -0.00707 -0.01098 0.00575
O12 0.01301 -0.01795 -0.00998
O13 -0.11378 0.29055 -0.13080
O14 -0.00565 -0.00567 0.00356
O15 0.00310 0.00188 -0.00127
O16 0.00322 0.00371 0.01341
O17 0.00911 -0.00267 -0.00051
O18 -0.12501 0.06868 0.10335
Cr1 0.00288 0.00609 0.00549
Cr2 0.00302 -0.00607 -0.00782
Cr3 -0.01794 0.01348 0.00212
Cr4 -0.02076 0.01960 -0.01545
Cr5 0.73114 -0.65933 0.06343
La1 0.00521 0.00495 0.01018
La2 -0.00661 0.05647 0.00002

Cr5 moved by -0.00571 0.00000 0.01387
O1 0.01262 -0.00066 0.00272
O2 -0.01431 0.00044 -0.00415
O3 0.00333 0.12861 0.13982
O4 -0.00237 0.00290 -0.01253
O5 -0.00237 -0.00290 -0.01253
O6 -0.01431 -0.00044 -0.00415
O7 0.00301 -0.00437 0.01595
O8 -0.07700 0.00000 0.05488
O9 -0.00048 0.00296 0.00363
O10 0.00277 0.00403 -0.00623
O11 -0.00048 -0.00296 0.00363
O12 0.00277 -0.00403 -0.00623
O13 0.00333 -0.12861 0.13982
O14 -0.00605 0.00000 0.00279
O15 0.01262 0.00066 0.00272
O16 0.00301 0.00437 0.01595
O17 0.00780 0.00000 -0.00324
O18 -0.17542 0.00000 0.29577
Cr1 -0.00410 -0.00085 0.00499
Cr2 0.00316 -0.00243 -0.00557
Cr3 -0.00410 0.00085 0.00499
Cr4 0.00316 0.00243 -0.00557
Cr5 0.28254 0.00000 -0.68458
La1 -0.01955 -0.03550 0.02854
La2 -0.01955 0.03550 0.02854

Cr5 moved by 0.00571 0.00000 -0.01387
O1 0.00364 0.00345 -0.00187
O2 -0.00662 -0.00154 0.00203
O3 -0.00277 -0.13010 -0.14022
O4 -0.00200 0.00175 -0.01121
O5 -0.00200 -0.00175 -0.01121
O6 -0.00662 0.00154 0.00203
O7 0.00280 -0.00311 0.01548
O8 0.09532 0.00000 -0.05103
O9 -0.00177 0.00568 0.00436
O10 0.00115 0.00641 -0.00487
O11 -0.00177 -0.00568 0.00436
O12 0.00115 -0.00641 -0.00487
O13 -0.00277 0.13010 -0.14022
O14 -0.00753 0.00000 0.00339
O15 0.00364 -0.00345 -0.00187
O16 0.00280 0.00311 0.01548
O17 0.00749 0.00000 -0.00644
O18 0.19545 0.00000 -0.32290
Cr1 0.00369 0.00172 0.00412
Cr2 -0.00144 -0.00008 -0.00742
Cr3 0.00369 -0.00172 0.00412
Cr4 -0.00144 0.00008 -0.00742
Cr5 -0.32468 0.00000 0.72262
La1 0.02031 0.03912 -0.03322
La2 0.02031 -0.03912 -0.03322

La1 moved by -0.00571 0.00000 0.01387
O1 0.01151 0.00192 0.00147
O2 -0.01123 0.00135 0.00487
O3 -0.00805 -0.00265 -0.00296
O4 -0.00443 -0.00238 -0.02576
O5 -0.00309 -0.00343 -0.01529
O6 -0.00989 -0.00014 -0.00094
O7 0.00203 -0.00277 0.01278
O8 0.00362 0.00043 0.00058
O9 -0.00102 -0.00640 -0.00600
O10 -0.00374 0.01243 -0.01558
O11 -0.00352 -0.00709 0.00652
O12 0.00014 -0.00349 -0.00352
O13 -0.00048 -0.00102 0.00242
O14 -0.00742 0.00283 0.00346
O15 0.00533 -0.00271 0.00524
O16 -0.00003 0.00834 -0.00023
O17 0.00689 -0.00507 -0.00497
O18 0.00307 0.00339 -0.00298
Cr1 0.00950 0.00078 0.00502
Cr2 -0.00984 -0.00867 0.04647
Cr3 -0.01225 0.00946 0.04892
Cr4 0.01021 0.00277 -0.00559
Cr5 -0.01480 0.00252 0.03689
La1 0.03480 0.00012 -0.08770
La2 0.00271 -0.00053 -0.00310

La1 moved by 0.00571 0.00000 -0.01387
O1 0.00495 0.00081 -0.00052
O2 -0.01043 -0.00247 -0.00724
O3 0.00628 -0.00398 0.00110
O4 -0.00017 0.00766 0.00160
O5 -0.00128 -0.00121 -0.00839
O6 -0.01131 0.00119 -0.00133
O7 0.00378 -0.00473 0.01863
O8 0.01079 -0.00036 0.00573
O9 -0.00196 0.01527 0.01418
O10 0.00860 -0.00150 0.00435
O11 0.00132 -0.00140 0.00139
O12 0.00371 -0.00681 -0.00747
O13 -0.00232 0.00755 -0.00269
O14 -0.00616 -0.00298 0.00271
O15 0.01151 -0.00007 -0.00419
O16 0.00610 -0.00012 0.03220
O17 0.00840 0.00489 -0.00462
O18 -0.00485 -0.00359 0.00651
Cr1 -0.01036 0.00006 0.00411
Cr2 0.01205 0.00653 -0.05942
Cr3 0.01146 -0.00989 -0.03964
Cr4 -0.00787 -0.00019 -0.00749
Cr5 0.00524 -0.00420 -0.03303
La1 -0.03514 0.00148 0.08478
La2 -0.00234 -0.00197 -0.00126

La1 moved by 0.01076 -0.01045 -0.00002
O1 -0.02221 0.00247 -0.00934
O2 -0.01171 -0.00381 0.00395
O3 0.01260 -0.00865 -0.00542
O4 0.00244 -0.01257 -0.01521
O5 -0.00571 -0.00322 -0.02050
O6 -0.00055 0.00029 0.00112
O7 -0.00038 -0.00123 0.00882
O8 0.02164 -0.00082 0.00795
O9 0.01352 0.00692 0.01033
O10 0.00549 -0.00496 0.00202
O11 -0.00430 -0.00597 0.00687
O12 -0.00377 -0.00248 -0.00341
O13 -0.00427 0.01752 -0.00857
O14 -0.00724 0.05405 0.00119
O15 -0.00923 -0.00958 0.00570
O16 0.00821 -0.00494 0.02654
O17 0.00899 -0.00908 -0.00375
O18 0.00383 -0.01310 -0.00072
Cr1 0.05525 -0.02698 0.01288
Cr2 -0.00972 0.01062 -0.03863
Cr3 0.03198 -0.05830 0.02271
Cr4 0.02151 0.00871 -0.00298
Cr5 -0.02996 -0.02484 0.00453
La1 -0.09160 0.10633 -0.01257
La2 0.01524 -0.01639 0.00647

La1 moved by -0.01076 0.01045 0.00002
O1 0.03885 0.00036 0.01034
O2 -0.01009 0.00259 -0.00655
O3 -0.01521 0.00196 0.00448
O4 -0.00713 0.01849 -0.00967
O5 0.00126 -0.00157 -0.00342
O6 -0.02044 0.00069 -0.00333
O7 0.00615 -0.00623 0.02252
O8 -0.00740 0.00084 -0.00171
O9 -0.01778 0.00245 -0.00174
O10 -0.00130 0.01563 -0.01329
O11 0.00192 -0.00275 0.00117
O12 0.00757 -0.00775 -0.00754
O13 0.00159 -0.01143 0.00857
O14 -0.00643 -0.05423 0.00499
O15 0.02667 0.00636 -0.00380
O16 -0.00226 0.01272 0.00524
O17 0.00626 0.00930 -0.00585
O18 -0.00538 0.01202 0.00369
Cr1 -0.05516 0.02799 -0.00348
Cr2 0.01158 -0.01337 0.02562
Cr3 -0.03300 0.05807 -0.01340
Cr4 -0.01928 -0.00649 -0.01006
Cr5 0.02039 0.02517 0.00005
La1 0.09358 -0.10507 0.00810
La2 -0.01493 0.01421 -0.01094

La1 moved by 0.01076 0.01045 -0.00002
O1 0.01762 0.00191 0.00291
O2 -0.02954 0.00533 0.00409
O3 0.00292 0.00379 0.01383
O4 0.00357 0.01135 0.00032
O5 -0.00563 -0.00496 -0.01831
O6 -0.04454 0.00060 -0.01134
O7 -0.00085 -0.00264 0.00753
O8 -0.00540 -0.00396 -0.00008
O9 -0.00163 0.01774 0.01248
O10 0.02432 0.00575 0.00237
O11 -0.00698 -0.00742 0.00578
O12 -0.00158 -0.00321 -0.00230
O13 -0.00113 -0.01188 0.00803
O14 -0.00562 0.00875 0.00301
O15 0.00736 0.00083 0.00484
O16 0.00821 0.02392 0.02113
O17 0.00727 -0.05892 -0.00731
O18 -0.00146 0.00993 0.01006
Cr1 0.01993 -0.00468 0.00856
Cr2 0.04248 0.06512 0.00348
Cr3 -0.00914 -0.01546 -0.02426
Cr4 0.05806 0.03168 0.00223
Cr5 0.02231 0.03692 -0.02955
La1 -0.11417 -0.12631 -0.02224
La2 0.01365 0.01583 0.00476

La1 moved by -0.01076 -0.01045 0.00002
O1 -0.00144 0.00078 -0.00203
O2 0.00734 -0.00676 -0.00729
O3 -0.00579 -0.01073 -0.01444
O4 -0.00811 -0.00624 -0.02457
O5 0.00131 0.00037 -0.00527
O6 0.02318 0.00055 0.00902
O7 0.00674 -0.00499 0.02411
O8 0.01940 0.00398 0.00622
O9 -0.00081 -0.00900 -0.00437
O10 -0.01786 0.00578 -0.01407
O11 0.00486 -0.00098 0.00207
O12 0.00559 -0.00728 -0.00881
O13 -0.00164 0.01809 -0.00812
O14 -0.00792 -0.00857 0.00316
O15 0.00970 -0.00373 -0.00359
O16 -0.00210 -0.01511 0.01178
O17 0.00810 0.05873 -0.00231
O18 -0.00010 -0.01194 -0.00710
Cr1 -0.02078 0.00519 0.00052
Cr2 -0.03987 -0.06688 -0.01693
Cr3 0.00876 0.01444 0.03349
Cr4 -0.05666 -0.02904 -0.01554
Cr5 -0.03176 -0.03697 0.03543
La1 0.11313 0.12846 0.01776
La2 -0.01324 -0.01815 -0.00913
```

### The modes' shifts

Each relaxed mode's eigenvector was applied to the two cells' dynamical matrices, which gives its frequency in each to first order and keeps the modes paired. The bulk modulus from the two cells is 0.7062/0.02400 = 29.4 GPa. For the highest mode the slope is (1052.61 − 1049.16)/0.7062 = 4.88 cm⁻¹ per GPa, and its Grüneisen parameter, the modulus times the slope over the frequency, is 29.4 × 4.88/1051.2 = 0.14. An error bar is half the difference between the slopes from squeezing and from stretching, so it holds both the noise and the curvature.

| cm⁻¹ | Symmetry | Squeezed | Stretched | Slope (cm⁻¹ per GPa) | Grüneisen parameter | Kinetic energy and motion |
| --- | --- | --- | --- | --- | --- | --- |
| 41.07 | A″ | 40.88 | 43.22 | -3.31 ± 2.48 | -2.37 | O 65%, Cr 29%; turns Cr₂O₇ groups |
| 43.37 | A″ | 43.69 | 45.19 | -2.13 ± 2.87 | -1.45 | O 73%, Cr 26%; turns Cr₂O₇ groups |
| 61.57 | A′ | 63.83 | 61.21 | 3.70 ± 3.07 | 1.77 | O 67%, Cr 30%; shifts Cr₂O₇ groups |
| 75.57 | A′ | 74.61 | 79.41 | -6.79 ± 3.49 | -2.65 | O 81% |
| 84.11 | A′ | 81.73 | 87.00 | -7.46 ± 0.03 | -2.61 | O 57%, Cr 32% |
| 86.80 | A″ | 87.38 | 86.45 | 1.32 ± 0.45 | 0.45 | La 57%, O 29% |
| 91.75 | A′ | 92.19 | 92.44 | -0.36 ± 1.58 | -0.12 | O 62%, La 19%, Cr 19% |
| 98.17 | A″ | 99.65 | 97.59 | 2.92 ± 1.57 | 0.88 | O 44%, La 38%, Cr 19% |
| 102.13 | A′ | 103.42 | 101.99 | 2.02 ± 1.82 | 0.58 | O 73%, Cr 22% |
| 103.03 | A″ | 105.45 | 101.17 | 6.05 ± 1.38 | 1.73 | O 64%, Cr 34% |
| 112.17 | A″ | 114.36 | 110.60 | 5.32 ± 1.41 | 1.40 | O 59%, La 22%, Cr 19% |
| 121.93 | A′ | 124.49 | 119.91 | 6.48 ± 1.40 | 1.56 | O 43%, La 34%, Cr 23% |
| 126.76 | A″ | 129.62 | 124.26 | 7.58 ± 1.25 | 1.76 | O 62%, La 24% |
| 130.95 | A″ | 133.34 | 129.13 | 5.95 ± 1.37 | 1.34 | O 69%, Cr 18% |
| 136.66 | A′ | 138.92 | 135.45 | 4.90 ± 1.98 | 1.06 | O 51%, La 30%, Cr 18% |
| 138.20 | A″ | 142.14 | 135.10 | 9.96 ± 2.14 | 2.12 | O 71%, La 17% |
| 140.72 | A′ | 145.01 | 138.43 | 9.32 ± 3.74 | 1.95 | O 72%, La 16% |
| 143.15 | A′ | 146.51 | 140.48 | 8.53 ± 1.80 | 1.75 | O 57%, Cr 33%; shifts Cr₂O₇ groups |
| 149.05 | A″ | 151.58 | 146.67 | 6.94 ± 0.88 | 1.37 | O 42%, La 42%, Cr 17% |
| 160.31 | A′ | 163.23 | 158.59 | 6.57 ± 2.34 | 1.21 | O 71%, La 17% |
| 162.97 | A′ | 165.52 | 160.88 | 6.57 ± 1.29 | 1.19 | O 63%, La 28% |
| 165.45 | A″ | 167.63 | 163.63 | 5.66 ± 1.05 | 1.01 | O 60%, Cr 27% |
| 175.74 | A′ | 179.11 | 173.02 | 8.62 ± 1.75 | 1.44 | O 61%, La 26% |
| 190.80 | A′ | 194.06 | 188.10 | 8.45 ± 1.61 | 1.30 | O 74% |
| 191.30 | A″ | 194.80 | 188.21 | 9.34 ± 1.47 | 1.44 | O 60%, Cr 25% |
| 208.19 | A′ | 213.26 | 203.76 | 13.46 ± 2.21 | 1.90 | O 86% |
| 235.28 | A″ | 234.91 | 236.26 | -1.92 ± 0.68 | -0.24 | O 88%; bends Cr₂O₇ groups |
| 241.47 | A′ | 242.13 | 241.10 | 1.46 ± 0.57 | 0.18 | O 85%; bends Cr₂O₇ groups |
| 245.75 | A″ | 246.19 | 245.70 | 0.69 ± 0.64 | 0.08 | O 84%; bends Cr₂O₇ groups |
| 246.91 | A′ | 246.58 | 247.45 | -1.24 ± 0.19 | -0.15 | O 77%, Cr 20%; bends Cr₂O₇ groups |
| 252.34 | A″ | 256.22 | 248.73 | 10.60 ± 1.40 | 1.24 | O 81%; stretches La–O |
| 269.62 | A″ | 272.12 | 267.91 | 5.97 ± 1.71 | 0.65 | O 79%, Cr 19%; bends Cr₂O₇ groups |
| 294.82 | A″ | 296.14 | 294.08 | 2.91 ± 1.13 | 0.29 | O 74%, Cr 25%; bends Cr₂O₇ groups |
| 329.92 | A′ | 329.48 | 330.73 | -1.77 ± 0.38 | -0.16 | O 94%; bends CrO₄ groups |
| 346.49 | A′ | 346.43 | 347.07 | -0.91 ± 0.65 | -0.08 | O 90%; bends Cr₂O₇ groups |
| 350.77 | A′ | 351.73 | 350.57 | 1.65 ± 1.25 | 0.14 | O 90%; bends Cr₂O₇ groups |
| 358.06 | A′ | 360.88 | 356.14 | 6.71 ± 1.93 | 0.55 | O 90%; bends Cr₂O₇ groups |
| 369.42 | A′ | 371.20 | 368.20 | 4.26 ± 1.19 | 0.34 | O 94%; bends Cr₂O₇ groups |
| 370.45 | A″ | 370.78 | 370.91 | -0.19 ± 1.10 | -0.01 | O 74%, Cr 26%; bends Cr₂O₇ groups |
| 373.09 | A″ | 374.03 | 372.54 | 2.11 ± 0.76 | 0.17 | O 87%; bends Cr₂O₇ groups |
| 377.77 | A′ | 378.17 | 377.64 | 0.74 ± 0.47 | 0.06 | O 86%; bends Cr₂O₇ groups |
| 378.52 | A″ | 379.66 | 377.88 | 2.53 ± 0.96 | 0.20 | O 84%, Cr 16%; bends Cr₂O₇ groups |
| 380.14 | A″ | 381.06 | 379.48 | 2.24 ± 0.58 | 0.17 | O 89%; bends Cr₂O₇ groups |
| 380.88 | A″ | 382.11 | 379.75 | 3.34 ± 0.48 | 0.26 | O 87%; bends Cr₂O₇ groups |
| 381.82 | A′ | 382.83 | 381.15 | 2.38 ± 0.72 | 0.18 | O 83%, Cr 17%; bends CrO₄ groups |
| 390.21 | A′ | 391.44 | 389.33 | 2.99 ± 0.79 | 0.23 | O 87%; bends Cr₂O₇ groups |
| 393.73 | A″ | 395.74 | 392.00 | 5.30 ± 0.90 | 0.40 | O 89%; bends Cr₂O₇ groups |
| 397.03 | A″ | 398.03 | 396.14 | 2.68 ± 0.41 | 0.20 | O 86%; bends Cr₂O₇ groups |
| 400.01 | A′ | 401.59 | 398.64 | 4.17 ± 0.71 | 0.31 | O 82%, Cr 18%; bends CrO₄ groups |
| 401.01 | A′ | 402.45 | 399.89 | 3.63 ± 0.81 | 0.27 | O 84%, Cr 16%; bends Cr₂O₇ groups |
| 406.60 | A′ | 408.30 | 405.08 | 4.56 ± 0.71 | 0.33 | O 86%; bends Cr₂O₇ groups |
| 436.96 | A″ | 439.96 | 433.70 | 8.86 ± 0.48 | 0.60 | O 88%; bends CrO₄ groups |
| 575.95 | A′ | 578.73 | 572.44 | 8.91 ± 0.20 | 0.46 | O 51%, Cr 49%; stretches Cr–O symmetrically |
| 592.43 | A′ | 596.23 | 587.95 | 11.72 ± 0.15 | 0.58 | O 56%, Cr 44%; stretches Cr–O symmetrically |
| 804.80 | A″ | 803.33 | 804.39 | -1.50 ± 2.85 | -0.05 | O 76%, Cr 24%; stretches Cr–O out of phase |
| 806.99 | A′ | 810.42 | 803.15 | 10.28 ± 0.41 | 0.37 | O 69%, Cr 31%; stretches Cr–O out of phase |
| 839.71 | A″ | 839.00 | 838.16 | 1.19 ± 3.11 | 0.04 | O 74%, Cr 26%; stretches Cr–O out of phase |
| 883.62 | A′ | 883.26 | 883.57 | -0.44 ± 0.64 | -0.01 | O 91%; stretches Cr–O |
| 886.69 | A″ | 887.27 | 885.60 | 2.37 ± 0.50 | 0.08 | O 63%, Cr 37%; stretches Cr–O out of phase |
| 942.42 | A″ | 943.10 | 940.10 | 4.24 ± 1.94 | 0.13 | O 73%, Cr 27%; stretches Cr–O out of phase |
| 947.77 | A″ | 948.45 | 945.97 | 3.52 ± 1.27 | 0.11 | O 68%, Cr 32%; stretches Cr–O out of phase |
| 952.97 | A′ | 954.06 | 949.94 | 5.83 ± 2.22 | 0.18 | O 67%, Cr 33%; stretches Cr–O out of phase |
| 959.44 | A″ | 959.57 | 957.43 | 3.03 ± 2.41 | 0.09 | O 85%, Cr 15%; stretches Cr–O |
| 960.47 | A′ | 961.26 | 958.03 | 4.57 ± 1.94 | 0.14 | O 67%, Cr 33%; stretches Cr–O out of phase |
| 966.84 | A′ | 967.05 | 965.75 | 1.84 ± 1.07 | 0.06 | O 72%, Cr 28%; stretches Cr–O |
| 974.12 | A″ | 974.61 | 972.29 | 3.27 ± 1.61 | 0.10 | O 83%, Cr 17%; stretches Cr–O |
| 977.63 | A″ | 978.43 | 975.76 | 3.77 ± 1.18 | 0.11 | O 86%; stretches Cr–O |
| 981.65 | A′ | 982.28 | 979.72 | 3.62 ± 1.52 | 0.11 | O 68%, Cr 32%; stretches Cr–O out of phase |
| 1001.30 | A′ | 1002.25 | 999.23 | 4.28 ± 1.18 | 0.13 | O 82%, Cr 18%; stretches Cr–O |
| 1009.13 | A′ | 1009.71 | 1007.39 | 3.29 ± 1.34 | 0.10 | O 86%; stretches Cr–O |
| 1046.36 | A″ | 1046.58 | 1044.89 | 2.40 ± 1.55 | 0.07 | O 70%, Cr 30%; stretches Cr–O out of phase |
| 1051.16 | A′ | 1052.61 | 1049.16 | 4.88 ± 0.33 | 0.14 | O 73%, Cr 27%; stretches Cr–O out of phase |

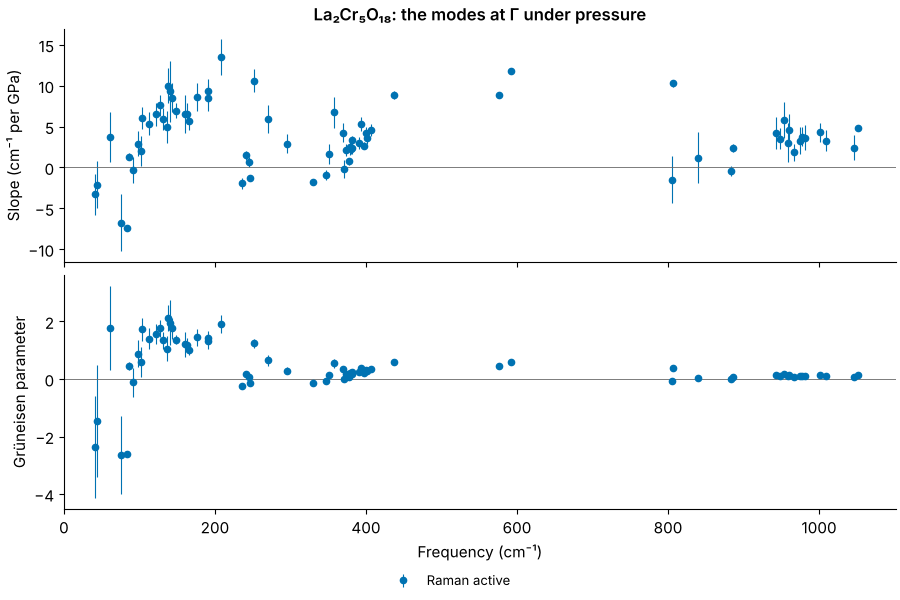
The slope with pressure (top) and the Grüneisen parameter (bottom) of each mode at Γ of polymorph S2 of La2Cr5O18. An error bar is half the difference between the slopes from squeezing and from stretching.

The error bars are numerical, and rounded up. They leave out the functional's own error, which is usually the larger, and all effects of temperature.

```
Our DFT code, r²SCAN+rVV10, the forces in the squeezed cell: 25 atoms (Cm at rest), 5×3×3 k-points, 500 eV, 3 s (median of 81 runs) on one NVIDIA H100 GPU
Our DFT code, r²SCAN+rVV10, the forces in the stretched cell: 25 atoms (Cm at rest), 5×3×3 k-points, 500 eV, 3 s (median of 81 runs) on one NVIDIA H100 GPU
```

## The gap against temperature of La2Cr5O18 in polymorph S2

Structure: S2 (Cm), 25 atoms

Atoms move even at 0 K, and that moves the band edges. The shift is found here by freezing the motion. In a supercell every phonon is given its root mean square amplitude at a temperature, with a random sign, and DFT gives the levels of that one arrangement. Each pattern of signs is calculated forward and reversed, which cancels every term that is odd in the displacements, and several patterns show how much is left of the cross terms between modes. The same signs serve at every temperature. Freezing the atoms is sound between levels that lie far more than a phonon's energy apart, and is rough for closer ones.

The levels are from VASP with r²SCAN+rVV10 at a cutoff of 500 eV. The density is summed at the one wave vector (¼, ¼, ¼) of the supercell, which can split degenerate levels a little, and the wave vectors of the band edges are added with no weight. The weighted point alone sets the Fermi level, so the occupations that VASP prints at the others mean nothing, and the edges are found by counting bands. Only differences from the same supercell at rest are used. A single edge's shift is measured from the cell's mean electrostatic potential, and only the gap's is free of that reference.

### The supercells and their phonons

A displaced supercell samples only the phonons whose waves fit it, so it should be wide in every direction. Among the multiples of the cell of its size, the roundest was taken, and a smaller one to show how much the size matters.

| Supercell | Atoms | Rows, in the cell's vectors | Lengths (Å) | Volume (Å³) |
| --- | --- | --- | --- | --- |
| Main | 75 | −1 1 0; 1 0 −1; −2 −1 0 | 11.44, 11.44, 11.61 | 1132 |
| Small | 25 | 1 0 0; 0 1 0; 0 0 1 | 5.12, 8.93, 8.93 | 377 |

The phonons come from PET-MAD, a potential learned from r²SCAN, which is the one meant here unless another is named, by displacements of 0.02 Å at DFT's lattice. Its atoms were first relaxed, and moved by at most 0.035 Å. The modes are then laid on DFT's own positions. The main supercell has 222 modes besides the translations, all real. Their frequencies in THz are:

```
1.04 1.26 1.39 1.39 1.63 1.63 1.71 1.81 1.81 1.93 1.93 2.21 2.21 2.24 2.24 2.35
2.40 2.41 2.41 2.44 2.44 2.54 2.65 2.65 2.74 2.96 3.05 3.05 3.08 3.08 3.16 3.16
3.22 3.29 3.46 3.48 3.48 3.48 3.48 3.62 3.62 3.64 3.76 3.76 3.86 3.90 3.90 3.92
3.92 3.98 4.13 4.14 4.14 4.16 4.16 4.23 4.23 4.31 4.46 4.46 4.49 4.59 4.59 4.76
4.76 4.77 4.85 4.96 5.11 5.11 5.12 5.12 5.21 5.43 5.43 5.55 5.56 5.56 5.65 5.86
5.86 6.03 6.16 6.16 6.84 6.88 6.88 7.07 7.07 7.10 7.10 7.12 7.21 7.25 7.25 7.28
7.32 7.32 7.48 7.70 7.70 7.86 8.33 8.33 8.61 9.67 9.67 9.69 9.96 9.96 10.09 10.27
10.27 10.28 10.42 10.51 10.51 10.56 10.56 10.65 10.65 10.66 10.70 10.70 10.74 10.86 10.93 10.93
10.96 10.97 10.99 10.99 11.01 11.12 11.12 11.21 11.21 11.23 11.24 11.26 11.26 11.36 11.36 11.41
11.42 11.42 11.49 11.57 11.57 11.57 11.66 11.69 11.69 11.71 11.74 11.74 11.83 12.02 12.02 12.64
13.18 13.18 16.48 16.53 16.53 16.87 16.87 16.88 22.34 22.34 22.84 23.67 23.67 23.74 23.93 24.41
24.41 25.36 25.45 25.45 25.86 26.03 26.03 26.97 27.08 27.08 27.58 27.58 27.59 27.66 27.66 27.71
27.75 27.75 27.75 27.85 27.89 27.89 27.94 28.00 28.30 28.30 28.30 28.30 28.46 28.61 28.61 28.64
28.64 28.64 28.81 28.91 28.91 29.13 29.83 29.83 30.34 30.40 30.40 30.86 30.86 30.86
```

A mode of angular frequency ω has the mean square amplitude σ² = (ħ/2ω) coth(ħω/2kT), in coordinates weighted by the square root of the mass. Summed over the modes, that gives each element's root mean square displacement along one axis, in pm:

| T (K) | O | Cr | La |
| --- | --- | --- | --- |
| 0 | 6.9 | 4.1 | 3.4 |
| 75 | 8.0 | 4.9 | 4.2 |
| 150 | 9.9 | 6.2 | 5.5 |
| 300 | 13.3 | 8.5 | 7.6 |
| 600 | 18.5 | 11.9 | 10.7 |

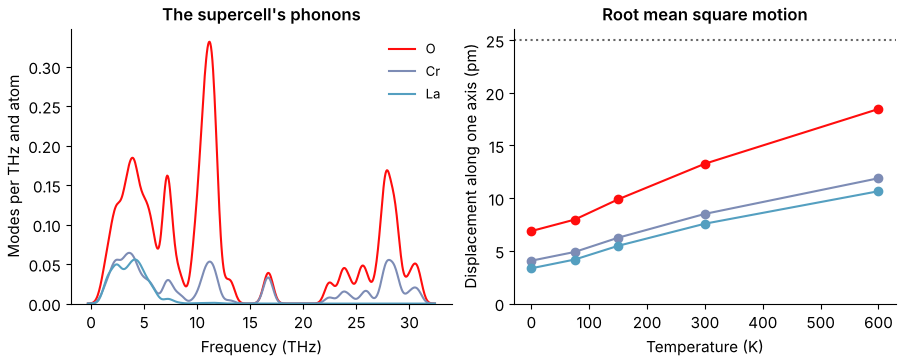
The phonons from which the supercell of 75 atoms is displaced, divided among the elements by their shares of each mode's kinetic energy (left), and each element's harmonic motion (right). Temperatures at which any element passes the dotted line aren't used.

Harmonic motion is taken as a guide only up to 25 pm, and the supercells are displaced as at 0, 300 and 600 K.

### The main supercell, of 75 atoms

At rest its 600 electrons fill 300 bands. VASP's settings, its cycles and its levels round the gap were:

```
ENCUT = 500
EDIFF = 2.2499999999999998e-05
NBANDS = 368
ISMEAR = 0
SIGMA = 0.02
METAGGA = R2SCAN
LUSE_VDW = True
BPARAM = 11.95
CPARAM = 0.0093
ISYM = -1
```

```
       N       E                     dE             d eps       ncg     rms          rms(c)
DAV:   1    -0.136865135224E+04   -0.13687E+04   -0.14377E+03  4425   0.272E+02    0.129E+02
DAV:   2    -0.992061942036E+03    0.37659E+03   -0.17548E+03  3420   0.719E+02    0.122E+02
DAV:   3    -0.936839664802E+03    0.55222E+02   -0.16300E+03  4125   0.492E+02    0.647E+01
DAV:   4    -0.920057989646E+03    0.16782E+02   -0.89326E+02  4470   0.265E+02    0.421E+01
DAV:   5    -0.921842871645E+03   -0.17849E+01   -0.25995E+02  4440   0.125E+02    0.422E+01
DAV:   6    -0.915999501895E+03    0.58434E+01   -0.11185E+02  4320   0.864E+01    0.317E+01
DAV:   7    -0.905705008532E+03    0.10294E+02   -0.45426E+01  4500   0.450E+01    0.182E+01
DAV:   8    -0.903257384308E+03    0.24476E+01   -0.28681E+01  4500   0.345E+01    0.121E+01
DAV:   9    -0.903495453951E+03   -0.23807E+00   -0.13590E+01  4500   0.281E+01    0.951E+00
DAV:  10    -0.903879017413E+03   -0.38356E+00   -0.55154E+00  4500   0.192E+01    0.798E+00
DAV:  11    -0.903571753498E+03    0.30726E+00   -0.29442E+00  4500   0.138E+01    0.454E+00
DAV:  12    -0.903498599906E+03    0.73154E-01   -0.21484E+00  4200   0.120E+01    0.252E+00
DAV:  13    -0.903621720235E+03   -0.12312E+00   -0.18243E+00  4500   0.914E+00    0.221E+00
DAV:  14    -0.903634809979E+03   -0.13090E-01   -0.59113E-01  4500   0.580E+00    0.148E+00
DAV:  15    -0.903635121822E+03   -0.31184E-03   -0.20015E-01  4500   0.316E+00    0.991E-01
DAV:  16    -0.903646830537E+03   -0.11709E-01   -0.15876E-01  4500   0.263E+00    0.625E-01
DAV:  17    -0.903650965213E+03   -0.41347E-02   -0.84978E-02  4470   0.218E+00    0.471E-01
DAV:  18    -0.903651958228E+03   -0.99301E-03   -0.30515E-02  4500   0.116E+00    0.386E-01
DAV:  19    -0.903653100404E+03   -0.11422E-02   -0.13597E-02  4485   0.706E-01    0.338E-01
DAV:  20    -0.903653769715E+03   -0.66931E-03   -0.55722E-03  4440   0.466E-01    0.307E-01
DAV:  21    -0.903654014975E+03   -0.24526E-03   -0.28474E-03  3840   0.402E-01    0.220E-01
DAV:  22    -0.903654086241E+03   -0.71266E-04   -0.30982E-03  4410   0.481E-01    0.174E-01
DAV:  23    -0.903654164241E+03   -0.78000E-04   -0.20758E-03  4410   0.343E-01    0.144E-01
DAV:  24    -0.903654165024E+03   -0.78286E-06   -0.72636E-04  3615   0.189E-01    0.139E-01
DAV:  25    -0.903654180724E+03   -0.15700E-04   -0.33194E-04  3150   0.132E-01    0.131E-01
DAV:  26    -0.903654177334E+03    0.33901E-05   -0.13387E-04  2655   0.943E-02
   1 F= -.90365418E+03 E0= -.90365418E+03  d E =-.251888E-45
```

```
 k-point     2 :      -0.5000   -0.5000   -0.5000
  band No.  band energies     occupation
    295       0.7585      2.00000
    296       0.7639      2.00000
    297       0.7742      2.00000
    298       0.7945      2.00000
    299       0.8013      2.00000
    300       0.8344      2.00000
    301       3.4380      0.00000
    302       3.4401      0.00000
    303       3.6098      0.00000
    304       3.6432      0.00000
    305       3.6518      0.00000
    306       3.6801      0.00000
 k-point     3 :       0.0000    0.0000   -0.5000
  band No.  band energies     occupation
    295       0.7529      2.00000
    296       0.7591      2.00000
    297       0.7728      2.00000
    298       0.7779      2.00000
    299       0.7936      2.00000
    300       0.8018      2.00000
    301       3.3482      0.00000
    302       3.5212      0.00000
    303       3.5217      0.00000
    304       3.5915      0.00000
    305       3.5926      0.00000
    306       3.7285      0.00000
```
The first 13 valence levels, from the gap outwards: 0.8344 0.8013 0.7945 0.7742 0.7639 0.7585 0.6800 0.6288 0.6175 0.6168 0.5790 0.5764 0.5494

In the supercell's zone the valence edge lies at (−0.5, −0.5, −0.5), and the conduction edge at (0, 0, −0.5). The gap at rest is 3.3482 − 0.8344 = 2.5138 eV, the energy is −903.6542 eV, and the root mean square force 0.017 eV/Å.

Vibrations mix levels that are closer than a phonon's energy, which here reaches 128 meV. So each edge is followed as the mean of a group of levels, cut off at the widest spacing that starts within 100 meV of the edge and ends beyond 35 meV. That is the mean of 6 levels within 0.076 eV for the valence edge, at 0.7878 eV, and one level for the conduction edge, at 3.3482 eV. Their separation at rest is 2.5604 eV, and its change is taken as the gap's shift.

#### Main supercell at 0 K

Pattern 1, forward: 124 cycles, energy −900.6582 eV, root mean square force 1.175 eV/Å.

```
 k-point     2 :      -0.5000   -0.5000   -0.5000
  band No.  band energies     occupation
    295       0.8353      2.00000
    296       0.8690      2.00000
    297       0.9346      2.00000
    298       0.9824      2.00000
    299       1.0722      2.00000
    300       1.1727      2.00000
    301       3.1569      0.00000
    302       3.3266      0.00000
    303       3.4364      0.00000
    304       3.4988      0.00000
    305       3.5452      0.00000
    306       3.6015      0.00000
 k-point     3 :       0.0000    0.0000   -0.5000
  band No.  band energies     occupation
    295       0.8402      2.00000
    296       0.8878      2.00000
    297       0.8921      2.00000
    298       0.9892      2.00000
    299       1.0839      2.00000
    300       1.1744      2.00000
    301       3.1371      0.00000
    302       3.3117      0.00000
    303       3.4171      0.00000
    304       3.5003      0.00000
    305       3.5234      0.00000
    306       3.5995      0.00000
```
The first 13 valence levels, from the gap outwards: 1.1727 1.0722 0.9824 0.9346 0.8690 0.8353 0.7914 0.7480 0.7181 0.6888 0.6407 0.6110 0.6041

Pattern 1, reversed: 26 cycles, energy −900.7539 eV, root mean square force 1.180 eV/Å.

```
 k-point     2 :      -0.5000   -0.5000   -0.5000
  band No.  band energies     occupation
    295       0.8124      2.00000
    296       0.8465      2.00000
    297       0.8552      2.00000
    298       0.8833      2.00000
    299       0.9123      2.00000
    300       0.9831      2.00000
    301       3.1471      0.00000
    302       3.2546      0.00000
    303       3.2880      0.00000
    304       3.3586      0.00000
    305       3.3800      0.00000
    306       3.4840      0.00000
 k-point     3 :       0.0000    0.0000   -0.5000
  band No.  band energies     occupation
    295       0.7873      2.00000
    296       0.8262      2.00000
    297       0.8444      2.00000
    298       0.8641      2.00000
    299       0.9289      2.00000
    300       0.9837      2.00000
    301       3.1166      0.00000
    302       3.2200      0.00000
    303       3.3044      0.00000
    304       3.3503      0.00000
    305       3.4300      0.00000
    306       3.4745      0.00000
```
The first 13 valence levels, from the gap outwards: 0.9831 0.9123 0.8833 0.8552 0.8465 0.8124 0.7646 0.6869 0.6794 0.6510 0.5856 0.5527 0.5222

Pattern 2, forward: 18 cycles, energy −900.5757 eV, root mean square force 1.253 eV/Å.

```
 k-point     2 :      -0.5000   -0.5000   -0.5000
  band No.  band energies     occupation
    295       0.7871      2.00000
    296       0.8320      2.00000
    297       0.9184      2.00000
    298       0.9373      2.00000
    299       0.9732      2.00000
    300       1.0269      2.00000
    301       3.3341      0.00000
    302       3.4383      0.00000
    303       3.4581      0.00000
    304       3.5602      0.00000
    305       3.6120      0.00000
    306       3.6328      0.00000
 k-point     3 :       0.0000    0.0000   -0.5000
  band No.  band energies     occupation
    295       0.8079      2.00000
    296       0.8607      2.00000
    297       0.8950      2.00000
    298       0.9342      2.00000
    299       0.9592      2.00000
    300       1.0151      2.00000
    301       3.2899      0.00000
    302       3.4152      0.00000
    303       3.4657      0.00000
    304       3.5414      0.00000
    305       3.6052      0.00000
    306       3.6356      0.00000
```
The first 13 valence levels, from the gap outwards: 1.0269 0.9732 0.9373 0.9184 0.8320 0.7871 0.7671 0.7563 0.7366 0.6894 0.6564 0.5878 0.5443

Pattern 2, reversed: 27 cycles, energy −900.8419 eV, root mean square force 1.038 eV/Å.

```
 k-point     2 :      -0.5000   -0.5000   -0.5000
  band No.  band energies     occupation
    295       0.7242      2.00000
    296       0.7748      2.00000
    297       0.8316      2.00000
    298       0.8817      2.00000
    299       0.9035      2.00000
    300       0.9285      2.00000
    301       3.2177      0.00000
    302       3.3164      0.00000
    303       3.3730      0.00000
    304       3.4413      0.00000
    305       3.4723      0.00000
    306       3.5318      0.00000
 k-point     3 :       0.0000    0.0000   -0.5000
  band No.  band energies     occupation
    295       0.7512      2.00000
    296       0.7771      2.00000
    297       0.8286      2.00000
    298       0.8779      2.00000
    299       0.8983      2.00000
    300       0.9642      2.00000
    301       3.1789      0.00000
    302       3.3044      0.00000
    303       3.3637      0.00000
    304       3.4206      0.00000
    305       3.4971      0.00000
    306       3.5332      0.00000
```
The first 13 valence levels, from the gap outwards: 0.9285 0.9035 0.8817 0.8316 0.7748 0.7242 0.7158 0.6867 0.6812 0.6560 0.6288 0.6100 0.5798

Pattern 3, forward: 24 cycles, energy −900.7917 eV, root mean square force 1.104 eV/Å.

```
 k-point     2 :      -0.5000   -0.5000   -0.5000
  band No.  band energies     occupation
    295       0.7614      2.00000
    296       0.7889      2.00000
    297       0.9042      2.00000
    298       0.9322      2.00000
    299       0.9476      2.00000
    300       1.0832      2.00000
    301       3.2469      0.00000
    302       3.3488      0.00000
    303       3.4111      0.00000
    304       3.4445      0.00000
    305       3.4968      0.00000
    306       3.5342      0.00000
 k-point     3 :       0.0000    0.0000   -0.5000
  band No.  band energies     occupation
    295       0.7744      2.00000
    296       0.7846      2.00000
    297       0.9184      2.00000
    298       0.9230      2.00000
    299       0.9646      2.00000
    300       1.0734      2.00000
    301       3.2279      0.00000
    302       3.3155      0.00000
    303       3.3879      0.00000
    304       3.4676      0.00000
    305       3.4932      0.00000
    306       3.5399      0.00000
```
The first 13 valence levels, from the gap outwards: 1.0832 0.9476 0.9322 0.9042 0.7889 0.7614 0.7257 0.7040 0.6494 0.6437 0.6005 0.5721 0.5450

Pattern 3, reversed: 22 cycles, energy −900.6049 eV, root mean square force 1.252 eV/Å.

```
 k-point     2 :      -0.5000   -0.5000   -0.5000
  band No.  band energies     occupation
    295       0.7648      2.00000
    296       0.8315      2.00000
    297       0.9479      2.00000
    298       0.9656      2.00000
    299       1.0106      2.00000
    300       1.0708      2.00000
    301       3.2909      0.00000
    302       3.3504      0.00000
    303       3.4657      0.00000
    304       3.5702      0.00000
    305       3.5905      0.00000
    306       3.6259      0.00000
 k-point     3 :       0.0000    0.0000   -0.5000
  band No.  band energies     occupation
    295       0.7727      2.00000
    296       0.8459      2.00000
    297       0.9420      2.00000
    298       0.9595      2.00000
    299       1.0079      2.00000
    300       1.0629      2.00000
    301       3.2598      0.00000
    302       3.3349      0.00000
    303       3.4600      0.00000
    304       3.5262      0.00000
    305       3.5863      0.00000
    306       3.6368      0.00000
```
The first 13 valence levels, from the gap outwards: 1.0708 1.0106 0.9656 0.9479 0.8315 0.7648 0.7181 0.6842 0.6445 0.6404 0.6000 0.5930 0.5641

| Pattern | Separation, forward (eV) | Reversed (eV) | Their mean (eV) | Less that at rest (meV) | Valence edge's shift (meV) | Conduction edge's shift (meV) |
| --- | --- | --- | --- | --- | --- | --- |
| 1 | 2.1594 | 2.2345 | 2.1969 | −363.5 | +142.1 | −221.3 |
| 2 | 2.3774 | 2.3382 | 2.3578 | −202.6 | +88.8 | −113.8 |
| 3 | 2.3250 | 2.3279 | 2.3265 | −233.9 | +129.6 | −104.3 |

The mean shift of the gap is −266.7 meV, with a standard error of 49.2 meV over the 3 patterns.

#### Main supercell at 300 K

Pattern 1, forward: 22 cycles, energy −899.0788 eV, root mean square force 1.224 eV/Å.

```
 k-point     2 :      -0.5000   -0.5000   -0.5000
  band No.  band energies     occupation
    295       0.8927      2.00000
    296       0.9375      2.00000
    297       0.9738      2.00000
    298       1.0419      2.00000
    299       1.1561      2.00000
    300       1.2486      2.00000
    301       3.0115      0.00000
    302       3.1791      0.00000
    303       3.3802      0.00000
    304       3.3949      0.00000
    305       3.4403      0.00000
    306       3.4830      0.00000
 k-point     3 :       0.0000    0.0000   -0.5000
  band No.  band energies     occupation
    295       0.9063      2.00000
    296       0.9447      2.00000
    297       0.9564      2.00000
    298       1.0332      2.00000
    299       1.1729      2.00000
    300       1.2485      2.00000
    301       2.9971      0.00000
    302       3.1725      0.00000
    303       3.3448      0.00000
    304       3.3871      0.00000
    305       3.4571      0.00000
    306       3.4923      0.00000
```
The first 13 valence levels, from the gap outwards: 1.2486 1.1561 1.0419 0.9738 0.9375 0.8927 0.8727 0.8069 0.7560 0.7461 0.6655 0.6355 0.6280

Pattern 1, reversed: 23 cycles, energy −899.3568 eV, root mean square force 1.186 eV/Å.

```
 k-point     2 :      -0.5000   -0.5000   -0.5000
  band No.  band energies     occupation
    295       0.8333      2.00000
    296       0.8537      2.00000
    297       0.9116      2.00000
    298       0.9734      2.00000
    299       1.0187      2.00000
    300       1.0695      2.00000
    301       3.0234      0.00000
    302       3.2037      0.00000
    303       3.2448      0.00000
    304       3.3081      0.00000
    305       3.3567      0.00000
    306       3.4262      0.00000
 k-point     3 :       0.0000    0.0000   -0.5000
  band No.  band energies     occupation
    295       0.8118      2.00000
    296       0.8309      2.00000
    297       0.9006      2.00000
    298       0.9758      2.00000
    299       1.0037      2.00000
    300       1.0793      2.00000
    301       3.0068      0.00000
    302       3.1589      0.00000
    303       3.2791      0.00000
    304       3.3084      0.00000
    305       3.3724      0.00000
    306       3.4141      0.00000
```
The first 13 valence levels, from the gap outwards: 1.0695 1.0187 0.9734 0.9116 0.8537 0.8333 0.7840 0.7358 0.6799 0.6611 0.6100 0.6025 0.5858

Pattern 2, forward: 70 cycles, energy −899.1802 eV, root mean square force 1.264 eV/Å.

```
 k-point     2 :      -0.5000   -0.5000   -0.5000
  band No.  band energies     occupation
    295       0.8943      2.00000
    296       0.9115      2.00000
    297       0.9646      2.00000
    298       1.0423      2.00000
    299       1.1060      2.00000
    300       1.1497      2.00000
    301       3.2185      0.00000
    302       3.3382      0.00000
    303       3.3503      0.00000
    304       3.4638      0.00000
    305       3.5437      0.00000
    306       3.5746      0.00000
 k-point     3 :       0.0000    0.0000   -0.5000
  band No.  band energies     occupation
    295       0.9098      2.00000
    296       0.9246      2.00000
    297       0.9730      2.00000
    298       1.0440      2.00000
    299       1.0999      2.00000
    300       1.1357      2.00000
    301       3.1836      0.00000
    302       3.3212      0.00000
    303       3.3771      0.00000
    304       3.4329      0.00000
    305       3.5398      0.00000
    306       3.5697      0.00000
```
The first 13 valence levels, from the gap outwards: 1.1497 1.1060 1.0423 0.9646 0.9115 0.8943 0.8702 0.7995 0.7798 0.7465 0.6845 0.6196 0.5617

Pattern 2, reversed: 25 cycles, energy −899.5303 eV, root mean square force 1.044 eV/Å.

```
 k-point     2 :      -0.5000   -0.5000   -0.5000
  band No.  band energies     occupation
    295       0.7810      2.00000
    296       0.8234      2.00000
    297       0.8747      2.00000
    298       0.9495      2.00000
    299       0.9743      2.00000
    300       1.0449      2.00000
    301       3.1566      0.00000
    302       3.2248      0.00000
    303       3.3630      0.00000
    304       3.4287      0.00000
    305       3.4363      0.00000
    306       3.4493      0.00000
 k-point     3 :       0.0000    0.0000   -0.5000
  band No.  band energies     occupation
    295       0.8138      2.00000
    296       0.8235      2.00000
    297       0.8948      2.00000
    298       0.9627      2.00000
    299       0.9641      2.00000
    300       1.0831      2.00000
    301       3.1244      0.00000
    302       3.2151      0.00000
    303       3.3507      0.00000
    304       3.4080      0.00000
    305       3.4260      0.00000
    306       3.4684      0.00000
```
The first 13 valence levels, from the gap outwards: 1.0449 0.9743 0.9495 0.8747 0.8234 0.7810 0.7779 0.7403 0.7090 0.6876 0.6375 0.6357 0.5747

Pattern 3, forward: 37 cycles, energy −899.3526 eV, root mean square force 1.139 eV/Å.

```
 k-point     2 :      -0.5000   -0.5000   -0.5000
  band No.  band energies     occupation
    295       0.8315      2.00000
    296       0.8633      2.00000
    297       0.9493      2.00000
    298       1.0140      2.00000
    299       1.0316      2.00000
    300       1.2270      2.00000
    301       3.2675      0.00000
    302       3.3494      0.00000
    303       3.3895      0.00000
    304       3.4267      0.00000
    305       3.4378      0.00000
    306       3.4909      0.00000
 k-point     3 :       0.0000    0.0000   -0.5000
  band No.  band energies     occupation
    295       0.8340      2.00000
    296       0.8867      2.00000
    297       0.9589      2.00000
    298       1.0090      2.00000
    299       1.0388      2.00000
    300       1.2119      2.00000
    301       3.2451      0.00000
    302       3.3095      0.00000
    303       3.3694      0.00000
    304       3.4096      0.00000
    305       3.4600      0.00000
    306       3.5075      0.00000
```
The first 13 valence levels, from the gap outwards: 1.2270 1.0316 1.0140 0.9493 0.8633 0.8315 0.7323 0.7125 0.6997 0.6657 0.6329 0.6115 0.5856

Pattern 3, reversed: 26 cycles, energy −899.0839 eV, root mean square force 1.303 eV/Å.

```
 k-point     2 :      -0.5000   -0.5000   -0.5000
  band No.  band energies     occupation
    295       0.8113      2.00000
    296       0.8489      2.00000
    297       1.0297      2.00000
    298       1.0848      2.00000
    299       1.1349      2.00000
    300       1.1758      2.00000
    301       3.2480      0.00000
    302       3.2975      0.00000
    303       3.4210      0.00000
    304       3.4989      0.00000
    305       3.5106      0.00000
    306       3.5367      0.00000
 k-point     3 :       0.0000    0.0000   -0.5000
  band No.  band energies     occupation
    295       0.8208      2.00000
    296       0.8708      2.00000
    297       1.0209      2.00000
    298       1.0859      2.00000
    299       1.1301      2.00000
    300       1.1714      2.00000
    301       3.2201      0.00000
    302       3.2824      0.00000
    303       3.4021      0.00000
    304       3.4727      0.00000
    305       3.5246      0.00000
    306       3.5462      0.00000
```
The first 13 valence levels, from the gap outwards: 1.1758 1.1349 1.0848 1.0297 0.8489 0.8113 0.7775 0.7202 0.6946 0.6731 0.6369 0.6047 0.5851

| Pattern | Separation, forward (eV) | Reversed (eV) | Their mean (eV) | Less that at rest (meV) | Valence edge's shift (meV) | Conduction edge's shift (meV) |
| --- | --- | --- | --- | --- | --- | --- |
| 1 | 1.9553 | 2.0634 | 2.0094 | −551.0 | +204.8 | −346.2 |
| 2 | 2.1722 | 2.2164 | 2.1943 | −366.1 | +171.9 | −194.2 |
| 3 | 2.2590 | 2.2059 | 2.2324 | −328.0 | +212.4 | −115.6 |

The mean shift of the gap is −415.0 meV, with a standard error of 68.9 meV over the 3 patterns.

#### Main supercell at 600 K

Pattern 1, forward: 26 cycles, energy −895.8216 eV, root mean square force 1.446 eV/Å.

```
 k-point     2 :      -0.5000   -0.5000   -0.5000
  band No.  band energies     occupation
    295       0.9867      2.00000
    296       1.0199      2.00000
    297       1.0833      2.00000
    298       1.1578      2.00000
    299       1.2872      2.00000
    300       1.3573      2.00000
    301       2.8693      0.00000
    302       3.0405      0.00000
    303       3.2821      0.00000
    304       3.2940      0.00000
    305       3.3345      0.00000
    306       3.3716      0.00000
 k-point     3 :       0.0000    0.0000   -0.5000
  band No.  band energies     occupation
    295       1.0069      2.00000
    296       1.0370      2.00000
    297       1.0656      2.00000
    298       1.1505      2.00000
    299       1.2996      2.00000
    300       1.3575      2.00000
    301       2.8581      0.00000
    302       3.0380      0.00000
    303       3.2472      0.00000
    304       3.2816      0.00000
    305       3.3665      0.00000
    306       3.3769      0.00000
```
The first 13 valence levels, from the gap outwards: 1.3573 1.2872 1.1578 1.0833 1.0199 0.9867 0.9243 0.8992 0.8303 0.8079 0.7473 0.7250 0.6988

Pattern 1, reversed: 32 cycles, energy −896.4409 eV, root mean square force 1.344 eV/Å.

```
 k-point     2 :      -0.5000   -0.5000   -0.5000
  band No.  band energies     occupation
    295       0.8785      2.00000
    296       0.9026      2.00000
    297       0.9762      2.00000
    298       1.0813      2.00000
    299       1.1583      2.00000
    300       1.1808      2.00000
    301       2.8572      0.00000
    302       3.1076      0.00000
    303       3.1724      0.00000
    304       3.2129      0.00000
    305       3.2777      0.00000
    306       3.3075      0.00000
 k-point     3 :       0.0000    0.0000   -0.5000
  band No.  band energies     occupation
    295       0.8740      2.00000
    296       0.8981      2.00000
    297       0.9757      2.00000
    298       1.0741      2.00000
    299       1.1355      2.00000
    300       1.1873      2.00000
    301       2.8481      0.00000
    302       3.0652      0.00000
    303       3.2129      0.00000
    304       3.2166      0.00000
    305       3.2678      0.00000
    306       3.3000      0.00000
```
The first 13 valence levels, from the gap outwards: 1.1808 1.1583 1.0813 0.9762 0.9026 0.8785 0.8230 0.8158 0.7299 0.7151 0.6848 0.6746 0.6521

Pattern 2, forward: 26 cycles, energy −896.3190 eV, root mean square force 1.419 eV/Å.

```
 k-point     2 :      -0.5000   -0.5000   -0.5000
  band No.  band energies     occupation
    295       1.0132      2.00000
    296       1.0181      2.00000
    297       1.0599      2.00000
    298       1.1235      2.00000
    299       1.1869      2.00000
    300       1.2827      2.00000
    301       3.0899      0.00000
    302       3.2341      0.00000
    303       3.2537      0.00000
    304       3.3752      0.00000
    305       3.4662      0.00000
    306       3.4948      0.00000
 k-point     3 :       0.0000    0.0000   -0.5000
  band No.  band energies     occupation
    295       1.0038      2.00000
    296       1.0565      2.00000
    297       1.0855      2.00000
    298       1.1371      2.00000
    299       1.1829      2.00000
    300       1.2697      2.00000
    301       3.0638      0.00000
    302       3.2339      0.00000
    303       3.2747      0.00000
    304       3.3393      0.00000
    305       3.4613      0.00000
    306       3.4839      0.00000
```
The first 13 valence levels, from the gap outwards: 1.2827 1.1869 1.1235 1.0599 1.0181 1.0132 0.9500 0.8987 0.8718 0.8246 0.7377 0.7067 0.6872

Pattern 2, reversed: 59 cycles, energy −896.8394 eV, root mean square force 1.197 eV/Å.

```
 k-point     2 :      -0.5000   -0.5000   -0.5000
  band No.  band energies     occupation
    295       0.8939      2.00000
    296       0.9150      2.00000
    297       0.9385      2.00000
    298       1.0472      2.00000
    299       1.0747      2.00000
    300       1.1820      2.00000
    301       3.0605      0.00000
    302       3.0994      0.00000
    303       3.3088      0.00000
    304       3.3201      0.00000
    305       3.3710      0.00000
    306       3.3944      0.00000
 k-point     3 :       0.0000    0.0000   -0.5000
  band No.  band energies     occupation
    295       0.9003      2.00000
    296       0.9352      2.00000
    297       0.9448      2.00000
    298       1.0618      2.00000
    299       1.0766      2.00000
    300       1.2202      2.00000
    301       3.0345      0.00000
    302       3.0908      0.00000
    303       3.2879      0.00000
    304       3.3313      0.00000
    305       3.3445      0.00000
    306       3.3935      0.00000
```
The first 13 valence levels, from the gap outwards: 1.1820 1.0747 1.0472 0.9385 0.9150 0.8939 0.8258 0.8011 0.7815 0.7212 0.6722 0.6632 0.6338

Pattern 3, forward: 18 cycles, energy −896.3386 eV, root mean square force 1.334 eV/Å.

```
 k-point     2 :      -0.5000   -0.5000   -0.5000
  band No.  band energies     occupation
    295       0.9397      2.00000
    296       0.9798      2.00000
    297       1.0527      2.00000
    298       1.0811      2.00000
    299       1.1834      2.00000
    300       1.3945      2.00000
    301       3.2018      0.00000
    302       3.2372      0.00000
    303       3.3063      0.00000
    304       3.3478      0.00000
    305       3.3840      0.00000
    306       3.3984      0.00000
 k-point     3 :       0.0000    0.0000   -0.5000
  band No.  band energies     occupation
    295       0.9464      2.00000
    296       1.0050      2.00000
    297       1.0501      2.00000
    298       1.0841      2.00000
    299       1.1872      2.00000
    300       1.3755      2.00000
    301       3.1906      0.00000
    302       3.2069      0.00000
    303       3.3005      0.00000
    304       3.3202      0.00000
    305       3.3670      0.00000
    306       3.4179      0.00000
```
The first 13 valence levels, from the gap outwards: 1.3945 1.1834 1.0811 1.0527 0.9798 0.9397 0.8219 0.8003 0.7890 0.7506 0.7048 0.6835 0.6487

Pattern 3, reversed: 23 cycles, energy −895.9817 eV, root mean square force 1.522 eV/Å.

```
 k-point     2 :      -0.5000   -0.5000   -0.5000
  band No.  band energies     occupation
    295       0.9096      2.00000
    296       0.9408      2.00000
    297       1.1340      2.00000
    298       1.2143      2.00000
    299       1.2563      2.00000
    300       1.3195      2.00000
    301       3.1575      0.00000
    302       3.2214      0.00000
    303       3.3053      0.00000
    304       3.3498      0.00000
    305       3.4235      0.00000
    306       3.4562      0.00000
 k-point     3 :       0.0000    0.0000   -0.5000
  band No.  band energies     occupation
    295       0.9338      2.00000
    296       0.9530      2.00000
    297       1.1292      2.00000
    298       1.2147      2.00000
    299       1.2559      2.00000
    300       1.3155      2.00000
    301       3.1326      0.00000
    302       3.2087      0.00000
    303       3.3010      0.00000
    304       3.3553      0.00000
    305       3.4244      0.00000
    306       3.4281      0.00000
```
The first 13 valence levels, from the gap outwards: 1.3195 1.2563 1.2143 1.1340 0.9408 0.9096 0.8912 0.8421 0.7788 0.7478 0.7114 0.6741 0.6332

| Pattern | Separation, forward (eV) | Reversed (eV) | Their mean (eV) | Less that at rest (meV) | Valence edge's shift (meV) | Conduction edge's shift (meV) |
| --- | --- | --- | --- | --- | --- | --- |
| 1 | 1.7094 | 1.8185 | 1.7639 | −796.5 | +301.4 | −495.1 |
| 2 | 1.9498 | 2.0259 | 1.9878 | −572.6 | +273.5 | −299.0 |
| 3 | 2.0854 | 2.0035 | 2.0445 | −515.9 | +329.3 | −186.6 |

The mean shift of the gap is −628.3 meV, with a standard error of 85.6 meV over the 3 patterns.

### The small supercell, of 25 atoms

At rest its 200 electrons fill 100 bands. VASP's settings, its cycles and its levels round the gap were:

```
ENCUT = 500
EDIFF = 7.499999999999999e-06
NBANDS = 123
ISMEAR = 0
SIGMA = 0.02
METAGGA = R2SCAN
LUSE_VDW = True
BPARAM = 11.95
CPARAM = 0.0093
ISYM = -1
```

```
       N       E                     dE             d eps       ncg     rms          rms(c)
DAV:   1    -0.301863572565E+03   -0.30186E+03   -0.10735E+01  1360   0.450E+01    0.625E+00
DAV:   2    -0.301835489883E+03    0.28083E-01   -0.46532E+00  1288   0.452E+01    0.739E+00
DAV:   3    -0.301248558074E+03    0.58693E+00   -0.13472E+00  1328   0.282E+01    0.502E+00
DAV:   4    -0.301247669034E+03    0.88904E-03   -0.50388E-01  1488   0.783E+00    0.569E+00
DAV:   5    -0.301291587963E+03   -0.43919E-01   -0.14646E-01  1488   0.395E+00    0.739E+00
DAV:   6    -0.301286517005E+03    0.50710E-02   -0.23858E-01  1252   0.891E+00    0.322E+00
DAV:   7    -0.301181932941E+03    0.10458E+00   -0.39140E-01  1408   0.112E+01    0.249E+00
DAV:   8    -0.301198140844E+03   -0.16208E-01   -0.20002E-01  1488   0.411E+00    0.203E+00
DAV:   9    -0.301196954014E+03    0.11868E-02   -0.35779E-02  1488   0.202E+00    0.174E+00
DAV:  10    -0.301193488608E+03    0.34654E-02   -0.13121E-02  1424   0.136E+00    0.723E-01
DAV:  11    -0.301193343185E+03    0.14542E-03   -0.74183E-03  1456   0.803E-01    0.140E-01
DAV:  12    -0.301193839640E+03   -0.49645E-03   -0.44684E-03  1488   0.620E-01    0.476E-01
DAV:  13    -0.301193696248E+03    0.14339E-03   -0.13963E-03  1360   0.503E-01    0.336E-01
DAV:  14    -0.301193516317E+03    0.17993E-03   -0.47214E-04  1312   0.304E-01    0.173E-01
DAV:  15    -0.301193494380E+03    0.21937E-04   -0.40873E-04  1328   0.168E-01    0.294E-02
DAV:  16    -0.301193530796E+03   -0.36416E-04   -0.92358E-05  1192   0.136E-01    0.389E-02
DAV:  17    -0.301193522579E+03    0.82172E-05   -0.12773E-05   632   0.852E-02    0.179E-02
DAV:  18    -0.301193528602E+03   -0.60231E-05   -0.79020E-05   912   0.735E-02    0.273E-02
DAV:  19    -0.301193540027E+03   -0.11425E-04   -0.13177E-05   648   0.921E-02    0.873E-03
DAV:  20    -0.301193538589E+03    0.14378E-05   -0.52176E-06   624   0.528E-02
   1 F= -.30119354E+03 E0= -.30119354E+03  d E =-.128581E-59
```

```
 k-point     2 :       0.0000   -0.5000   -0.5000
  band No.  band energies     occupation
     95       0.3371      2.00000
     96       0.5509      2.00000
     97       0.6294      2.00000
     98       0.6804      2.00000
     99       0.7575      2.00000
    100       0.8276      2.00000
    101       3.6092      0.00000
    102       3.6447      0.00000
    103       3.6535      0.00000
    104       3.6912      0.00000
    105       3.7447      0.00000
    106       3.8108      0.00000
 k-point     3 :      -0.5000   -0.5000   -0.5000
  band No.  band energies     occupation
     95       0.3481      2.00000
     96       0.4914      2.00000
     97       0.5513      2.00000
     98       0.5639      2.00000
     99       0.7621      2.00000
    100       0.7742      2.00000
    101       3.3487      0.00000
    102       3.8151      0.00000
    103       3.8210      0.00000
    104       3.8317      0.00000
    105       3.9562      0.00000
    106       3.9631      0.00000
```

In the supercell's zone the valence edge lies at (0, −0.5, −0.5), and the conduction edge at (−0.5, −0.5, −0.5). The gap at rest is 3.3487 − 0.8276 = 2.5211 eV, the energy is −301.1935 eV, and the root mean square force 0.032 eV/Å.

Vibrations mix levels that are closer than a phonon's energy, which here reaches 128 meV. So each edge is followed as the mean of a group of levels, cut off at the widest spacing that starts within 100 meV of the edge and ends beyond 35 meV. That is the mean of 2 levels within 0.070 eV for the valence edge, at 0.7925 eV, and one level for the conduction edge, at 3.3487 eV. Their separation at rest is 2.5562 eV, and its change is taken as the gap's shift.

#### Small supercell at 300 K

Pattern 1, forward: 20 cycles, energy −299.6592 eV, root mean square force 1.185 eV/Å.

```
 k-point     2 :       0.0000   -0.5000   -0.5000
  band No.  band energies     occupation
     95       0.5470      2.00000
     96       0.5802      2.00000
     97       0.6005      2.00000
     98       0.7614      2.00000
     99       0.8514      2.00000
    100       0.9327      2.00000
    101       3.3079      0.00000
    102       3.4685      0.00000
    103       3.5235      0.00000
    104       3.6383      0.00000
    105       3.7584      0.00000
    106       3.9943      0.00000
 k-point     3 :      -0.5000   -0.5000   -0.5000
  band No.  band energies     occupation
     95       0.4014      2.00000
     96       0.5108      2.00000
     97       0.5601      2.00000
     98       0.6580      2.00000
     99       0.8025      2.00000
    100       0.8649      2.00000
    101       3.2572      0.00000
    102       3.5430      0.00000
    103       3.6181      0.00000
    104       3.7286      0.00000
    105       3.9264      0.00000
    106       3.9498      0.00000
```

Pattern 1, reversed: 17 cycles, energy −299.8063 eV, root mean square force 1.086 eV/Å.

```
 k-point     2 :       0.0000   -0.5000   -0.5000
  band No.  band energies     occupation
     95       0.3972      2.00000
     96       0.6205      2.00000
     97       0.6639      2.00000
     98       0.7985      2.00000
     99       0.9641      2.00000
    100       1.0358      2.00000
    101       3.3800      0.00000
    102       3.5248      0.00000
    103       3.5372      0.00000
    104       3.6495      0.00000
    105       3.7293      0.00000
    106       3.8146      0.00000
 k-point     3 :      -0.5000   -0.5000   -0.5000
  band No.  band energies     occupation
     95       0.4464      2.00000
     96       0.5665      2.00000
     97       0.6072      2.00000
     98       0.7612      2.00000
     99       0.9041      2.00000
    100       1.0390      2.00000
    101       3.3250      0.00000
    102       3.5526      0.00000
    103       3.6599      0.00000
    104       3.7653      0.00000
    105       3.8401      0.00000
    106       3.8728      0.00000
```

Pattern 2, forward: 36 cycles, energy −299.7151 eV, root mean square force 1.194 eV/Å.

```
 k-point     2 :       0.0000   -0.5000   -0.5000
  band No.  band energies     occupation
     95       0.5197      2.00000
     96       0.6459      2.00000
     97       0.6805      2.00000
     98       0.7212      2.00000
     99       0.7824      2.00000
    100       1.0205      2.00000
    101       3.3876      0.00000
    102       3.5383      0.00000
    103       3.6330      0.00000
    104       3.7372      0.00000
    105       3.8235      0.00000
    106       3.9472      0.00000
 k-point     3 :      -0.5000   -0.5000   -0.5000
  band No.  band energies     occupation
     95       0.4417      2.00000
     96       0.5651      2.00000
     97       0.6001      2.00000
     98       0.6636      2.00000
     99       0.7476      2.00000
    100       0.9035      2.00000
    101       3.3343      0.00000
    102       3.6344      0.00000
    103       3.6822      0.00000
    104       3.8101      0.00000
    105       3.8504      0.00000
    106       4.0113      0.00000
```

Pattern 2, reversed: 18 cycles, energy −299.7941 eV, root mean square force 1.104 eV/Å.

```
 k-point     2 :       0.0000   -0.5000   -0.5000
  band No.  band energies     occupation
     95       0.4485      2.00000
     96       0.5841      2.00000
     97       0.6687      2.00000
     98       0.7598      2.00000
     99       1.0269      2.00000
    100       1.1863      2.00000
    101       3.1562      0.00000
    102       3.2494      0.00000
    103       3.3446      0.00000
    104       3.4251      0.00000
    105       3.6189      0.00000
    106       3.8143      0.00000
 k-point     3 :      -0.5000   -0.5000   -0.5000
  band No.  band energies     occupation
     95       0.4454      2.00000
     96       0.5257      2.00000
     97       0.5624      2.00000
     98       0.6934      2.00000
     99       1.0258      2.00000
    100       1.1765      2.00000
    101       3.0648      0.00000
    102       3.3614      0.00000
    103       3.4490      0.00000
    104       3.6148      0.00000
    105       3.6739      0.00000
    106       3.8368      0.00000
```

| Pattern | Separation, forward (eV) | Reversed (eV) | Their mean (eV) | Less that at rest (meV) | Valence edge's shift (meV) | Conduction edge's shift (meV) |
| --- | --- | --- | --- | --- | --- | --- |
| 1 | 2.3651 | 2.3251 | 2.3451 | −211.1 | +153.4 | −57.6 |
| 2 | 2.4328 | 1.9582 | 2.1955 | −360.6 | +211.5 | −149.2 |

The mean shift of the gap is −285.8 meV, with a standard error of 74.8 meV over the 2 patterns.

### Wider groups of levels

Displacements also make the edge's levels repel those a little further out. That narrows the gap in the real crystal too, but a supercell holds only a few of those levels, and one that happens to lie close can push far too hard. In a flat band the outermost level is also just that of the site which the displacements favour most. The mean of a wider group, cut off at the widest spacing between 0.15 and 0.35 eV from the edge, has none of these effects among its own levels, real or not, though it keeps those with deeper ones, and may take in other bands that move differently. Its difference from the edge's own shift is counted as an error. In the main supercell the wide groups have 13 and 1 of the valence and conduction levels, whose means lie 2.6578 eV apart at rest. In the small supercell the wide groups have 5 and 1 of the valence and conduction levels, whose means lie 2.6595 eV apart at rest.

| Supercell | T (K) | Pattern | Separation, forward (eV) | Reversed (eV) | Their mean less that at rest (meV) |
| --- | --- | --- | --- | --- | --- |
| Main | 0 | 1 | 2.3165 | 2.3677 | −315.7 |
| Main | 0 | 2 | 2.5043 | 2.4402 | −185.6 |
| Main | 0 | 3 | 2.4696 | 2.4878 | −179.1 |
| Main | 300 | 1 | 2.1232 | 2.2130 | −489.8 |
| Main | 300 | 2 | 2.3274 | 2.3390 | −324.6 |
| Main | 300 | 3 | 2.4330 | 2.3911 | −245.8 |
| Main | 600 | 1 | 1.8946 | 1.9809 | −720.0 |
| Main | 600 | 2 | 2.1130 | 2.1768 | −513.0 |
| Main | 600 | 3 | 2.2806 | 2.2054 | −414.8 |
| Small | 300 | 1 | 2.5120 | 2.5084 | −149.3 |
| Small | 300 | 2 | 2.5642 | 2.2196 | −267.6 |

### The amplitudes against DFT's forces

The displaced supercells also test the amplitudes. DFT's forces F do the work W = −F·u against the displacements u, which for harmonic motion is twice the energy E above rest. So 2E − W/2 is the quadratic part of DFT's energy, which should equal the potential's harmonic energy, and W/2 − E is the quartic part.

| T (K) | Pattern | Potential's harmonic energy (eV) | E, mean of the pair (eV) | W, mean of the pair (eV) | Quadratic part (eV) | Quartic part (eV) |
| --- | --- | --- | --- | --- | --- | --- |
| 0 | 1 | 2.766 | 2.948 | 5.901 | 2.946 | 0.002 |
| 0 | 2 | 2.766 | 2.945 | 5.886 | 2.948 | −0.003 |
| 0 | 3 | 2.766 | 2.956 | 5.922 | 2.951 | 0.005 |
| 300 | 1 | 4.033 | 4.436 | 9.216 | 4.265 | 0.171 |
| 300 | 2 | 4.033 | 4.299 | 8.733 | 4.231 | 0.068 |
| 300 | 3 | 4.033 | 4.436 | 9.221 | 4.261 | 0.175 |
| 600 | 1 | 6.411 | 7.523 | 16.508 | 6.792 | 0.731 |
| 600 | 2 | 6.411 | 7.075 | 14.837 | 6.731 | 0.344 |
| 600 | 3 | 6.411 | 7.494 | 16.383 | 6.797 | 0.697 |

The mean work over twice the potential's mean harmonic energy is r = 1.067 at 0 K, r = 1.123 at 300 K and r = 1.241 at 600 K. A ratio above 1, from either part, means that DFT's own amplitudes would be smaller. Their squares, and with them the shift, go as 1/√r at 0 K and nearer to 1/r when warm.

### Polar waves longer than the supercell

A periodic supercell holds no wave longer than itself, and so misses the long-range field of those longitudinal optical phonons, which binds a free electron and a free hole. That part is added by Fröhlich's model, to lowest order, over a sphere of wave vectors with the volume of the supercell's zone. Its radius is q = (6π²/1132)^(1/3) = 0.3740 Å⁻¹. A phonon of energy ħω and strength s moves an edge of mass m into the gap by s (e²k/π) [(n + 1) arctan(q/k) + (n/2) ln|(q − k)/(q + k)|], where k = √(2mω/ħ), n is its Bose occupation and e² = 14.400 eV Å. The second term, for absorption, works against the first, so this part need not grow on warming. Its singularity at q = k is rounded off over a tenth of k.

The phonons and strengths are the poles of the inverse of the direction-averaged permittivity, from this structure's Born charges, modes at Γ and electronic permittivity, ε∞ = 3.783. Those three are taken from the calculation of the permittivity and Born charges, by perturbation theory and finite displacements. The strengths add up to 0.1615, which is 1/ε∞ less the inverse of the static permittivity. The bands' curvatures are second differences of VASP's r²SCAN levels in the relaxed structure, at each edge and 0.05 Å⁻¹ to either side of it:

| Inverse mass (1/mₑ) | Along x | Along y | Along z |
| --- | --- | --- | --- |
| Holes | 0.178 | 0.031 | 0.073 |
| Electrons | 0.283 | 0.430 | 0.262 |

The masses are the inverses of these, and are capped at 50 electron masses. An inverse mass under 0.1 means that the level moves by under 1 meV over that step, or the wrong way, so it shows little more than that the band is flat there. The formula is averaged over 400 directions d, along each of which the inverse mass is the sum of d²/m over x, y and z.

| Phonon (meV) | Strength s | Hole at 0 K (meV) | Electron at 0 K (meV) | Hole at 300 K (meV) | Electron at 300 K (meV) | Hole at 600 K (meV) | Electron at 600 K (meV) |
| --- | --- | --- | --- | --- | --- | --- | --- |
| 5.40 | 0.0007 | 0.5 | 0.3 | 2.2 | 1.5 | 3.9 | 2.8 |
| 9.41 | 0.0007 | 0.6 | 0.4 | 1.4 | 1.1 | 2.3 | 2.0 |
| 10.51 | 0.0012 | 1.1 | 0.7 | 2.2 | 1.8 | 3.4 | 3.1 |
| 11.54 | 0.0026 | 2.5 | 1.5 | 4.4 | 3.7 | 6.7 | 6.4 |
| 12.69 | 0.0003 | 0.3 | 0.2 | 0.5 | 0.5 | 0.8 | 0.8 |
| 15.84 | 0.0007 | 0.7 | 0.4 | 0.9 | 0.8 | 1.2 | 1.4 |
| 16.28 | 0.0002 | 0.3 | 0.2 | 0.3 | 0.3 | 0.4 | 0.5 |
| 17.07 | 0.0001 | 0.2 | 0.1 | 0.2 | 0.2 | 0.2 | 0.3 |
| 17.27 | 0.0004 | 0.4 | 0.3 | 0.5 | 0.5 | 0.6 | 0.8 |
| 17.64 | 0.0004 | 0.4 | 0.3 | 0.5 | 0.5 | 0.6 | 0.8 |
| 18.34 | 0.0052 | 5.7 | 3.7 | 6.4 | 6.3 | 7.3 | 10.0 |
| 18.49 | 0.0004 | 0.5 | 0.3 | 0.5 | 0.5 | 0.6 | 0.9 |
| 19.95 | 0.0002 | 0.2 | 0.1 | 0.2 | 0.2 | 0.2 | 0.3 |
| 20.41 | 0.0002 | 0.2 | 0.1 | 0.2 | 0.2 | 0.2 | 0.3 |
| 21.57 | 0.0023 | 2.6 | 1.7 | 2.6 | 2.6 | 2.6 | 4.0 |
| 22.85 | 0.0117 | 13.5 | 8.9 | 13.0 | 13.3 | 12.3 | 20.0 |
| 24.93 | 0.0205 | 24.2 | 16.2 | 22.4 | 22.8 | 19.4 | 33.6 |
| 26.39 | 0.0197 | 23.5 | 15.9 | 21.3 | 21.7 | 17.6 | 31.4 |
| 29.27 | 0.0014 | 1.7 | 1.1 | 1.5 | 1.5 | 1.1 | 2.1 |
| 30.02 | 0.0009 | 1.1 | 0.8 | 1.0 | 1.0 | 0.7 | 1.4 |
| 30.53 | 0.0005 | 0.6 | 0.4 | 0.5 | 0.5 | 0.4 | 0.7 |
| 30.64 | 0.0005 | 0.6 | 0.4 | 0.5 | 0.5 | 0.4 | 0.7 |
| 32.42 | 0.0225 | 28.1 | 19.4 | 24.4 | 24.1 | 17.5 | 32.7 |
| 33.43 | 0.0002 | 0.2 | 0.1 | 0.2 | 0.2 | 0.1 | 0.2 |
| 36.57 | 0.0004 | 0.5 | 0.3 | 0.4 | 0.4 | 0.3 | 0.5 |
| 40.92 | 0.0002 | 0.3 | 0.2 | 0.3 | 0.2 | 0.2 | 0.3 |
| 42.97 | 0.0001 | 0.2 | 0.1 | 0.2 | 0.1 | 0.1 | 0.2 |
| 43.52 | 0.0003 | 0.4 | 0.3 | 0.3 | 0.3 | 0.2 | 0.3 |
| 44.45 | 0.0005 | 0.7 | 0.5 | 0.6 | 0.6 | 0.4 | 0.7 |
| 46.14 | 0.0011 | 1.5 | 1.1 | 1.4 | 1.2 | 1.0 | 1.5 |
| 46.31 | 0.0010 | 1.3 | 0.9 | 1.1 | 1.0 | 0.8 | 1.2 |
| 46.92 | 0.0002 | 0.3 | 0.2 | 0.3 | 0.2 | 0.2 | 0.3 |
| 46.96 | 0.0010 | 1.4 | 1.0 | 1.2 | 1.1 | 0.9 | 1.3 |
| 47.41 | 0.0010 | 1.3 | 1.0 | 1.2 | 1.1 | 0.9 | 1.3 |
| 48.40 | 0.0002 | 0.3 | 0.2 | 0.3 | 0.2 | 0.2 | 0.3 |
| 49.29 | 0.0005 | 0.6 | 0.5 | 0.6 | 0.5 | 0.4 | 0.6 |
| 49.82 | 0.0009 | 1.3 | 0.9 | 1.2 | 1.0 | 0.9 | 1.2 |
| 50.61 | 0.0024 | 3.3 | 2.4 | 3.0 | 2.6 | 2.3 | 3.1 |
| 54.25 | 0.0007 | 1.0 | 0.7 | 0.9 | 0.8 | 0.7 | 0.9 |
| 71.44 | 0.0002 | 0.2 | 0.2 | 0.2 | 0.2 | 0.2 | 0.2 |
| 102.23 | 0.0044 | 6.7 | 5.4 | 6.6 | 5.4 | 6.3 | 5.3 |
| 105.18 | 0.0047 | 7.1 | 5.7 | 7.0 | 5.7 | 6.7 | 5.6 |
| 111.10 | 0.0042 | 6.4 | 5.2 | 6.4 | 5.2 | 6.1 | 5.0 |
| 118.39 | 0.0002 | 0.3 | 0.2 | 0.3 | 0.2 | 0.3 | 0.2 |
| 119.52 | 0.0002 | 0.3 | 0.2 | 0.3 | 0.2 | 0.3 | 0.2 |
| 120.69 | 0.0002 | 0.3 | 0.3 | 0.3 | 0.3 | 0.3 | 0.2 |
| 121.13 | 0.0005 | 0.8 | 0.7 | 0.8 | 0.7 | 0.8 | 0.6 |
| 121.24 | 0.0002 | 0.3 | 0.2 | 0.3 | 0.2 | 0.3 | 0.2 |
| 123.51 | 0.0020 | 3.0 | 2.5 | 3.0 | 2.5 | 2.9 | 2.4 |
| 125.07 | 0.0002 | 0.3 | 0.2 | 0.3 | 0.2 | 0.3 | 0.2 |
| 128.11 | 0.0183 | 28.1 | 23.3 | 28.1 | 23.2 | 27.4 | 22.3 |
| 130.18 | 0.0012 | 1.9 | 1.6 | 1.9 | 1.6 | 1.9 | 1.5 |
| 131.32 | 0.0208 | 32.0 | 26.6 | 32.0 | 26.5 | 31.2 | 25.4 |
| Sum | 0.1615 | 211.7 | 156.3 | 208.0 | 189.5 | 194.9 | 240.0 |

Both edges move into the gap, so its shift is minus their sum. A band isn't parabolic over the whole sphere, so the sum is repeated with every mass halved and doubled, and the larger change is its error bar.

| T (K) | Shift of the gap (meV) | With the masses halved | Doubled | Error bar |
| --- | --- | --- | --- | --- |
| 0 | −368.0 | −309.3 | −421.8 | 58.7 |
| 300 | −397.5 | −364.0 | −413.1 | 33.5 |
| 600 | −434.9 | −447.3 | −388.3 | 46.6 |

Fröhlich's coupling constant, the sum of s e²k/2ħω averaged over directions, is 10.53 for holes and 5.32 for electrons with these masses. The carriers' calculation uses its own bands' thermally averaged masses and one effective phonon, so its constants differ.

### Thermal expansion

The expansion hasn't been calculated up to these temperatures, so the shifts are at a fixed lattice.

### Error bars and the sum

The sampling error is the standard error over the patterns. The error from the choice of levels is the difference from the wide groups' mean shifts, of −226.8 meV at 0 K, −353.4 meV at 300 K and −549.3 meV at 600 K. The error from the size is the difference between the two supercells' wide groups at 300 K, |−353.4 − (−208.5)| = 144.9 meV, or that difference's standard error of 93.1 meV if it is more. It includes the smaller supercell's sampling noise and its coarser sum over the electrons' wave vectors, and tests no direction in which the two are equally long. At another temperature it is multiplied by the ratio of the wide groups' shifts, capped at 2. The error from the amplitudes is the shift times |1/√r − 1| at 0 K, and times |1/r − 1| above.

| T (K) | Sampling (meV) | Choice of levels (meV) | Supercell's size, by the wider groups (meV) | Amplitudes (meV) | In quadrature (meV) | DFT's restoring work over the harmonic one |
| --- | --- | --- | --- | --- | --- | --- |
| 0 | 49.2 | 39.9 | 93.0 | 8.5 | 112.9 | 1.07 |
| 300 | 68.9 | 61.6 | 144.9 | 45.4 | 177.8 | 1.12 |
| 600 | 85.6 | 79.0 | 225.2 | 121.9 | 281.4 | 1.24 |

The parts add up as follows, and their bars in quadrature.

| T (K) | In the supercell (meV) | By longer polar waves (meV) | In all (meV) |
| --- | --- | --- | --- |
| 0 | −267 ± 113 | −368 ± 59 | −635 ± 127 |
| 300 | −415 ± 178 | −397 ± 33 | −812 ± 181 |
| 600 | −628 ± 281 | −435 ± 47 | −1063 ± 285 |

Between 300 and 600 K the slope is (−1063 − (−812))/300 = −0.837 meV/K. The patterns' own slopes in the supercell are −0.818, −0.688 and −0.627 meV/K, with a standard error of 0.056. The errors from the levels, the size and the amplitudes change between those temperatures by 0.058, 0.268 and 0.255 meV/K, and all four in quadrature give ±0.379 meV/K.

If one phonon of energy E did it all, the supercell's shift would be A coth(E/2kT). A least-squares fit to the three temperatures gives A = −281.0 meV and E = 48.6 meV, and misses by at most 32.7 meV. Fitted one at a time, the patterns give 53.4, 39.7 and 51.4 meV, a standard error of 4.3. Fitted in the same way, the wider groups of levels give 46.8. The supercell's mean phonon has 49.8 meV.

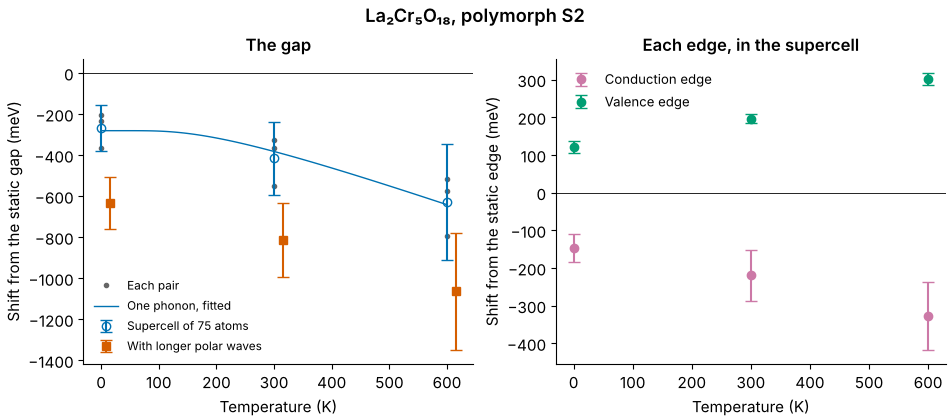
The gap's shift from its value with the atoms at rest, with its error bars (left), and each edge's shift in the main supercell, with its standard error (right). Points of one temperature are set a little apart.

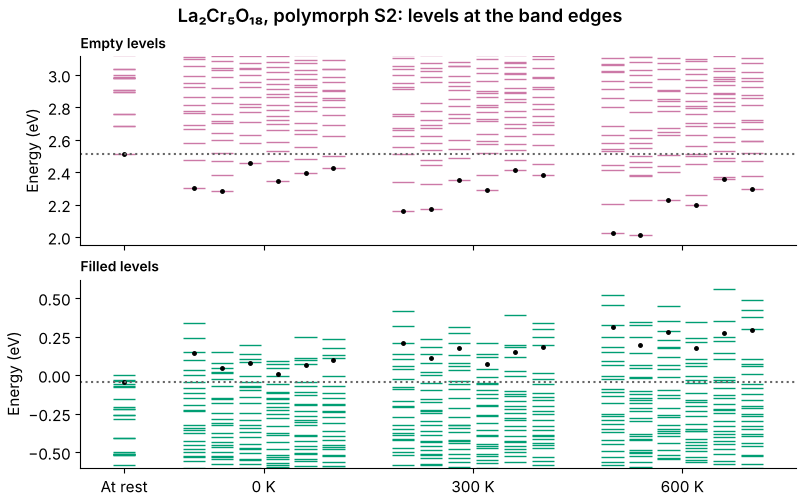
The levels at each band edge's wave vector in the main supercell, at rest and in each displaced arrangement that is used, measured from the highest filled level at rest. Black dots are the means that stand for the edges, and the dotted lines are those at rest.

### Limits

No bar covers the functional's error in the coupling. Self-trapping and spin–orbit coupling are left out. Each edge is followed at one wave vector, and another may pass it.

Fröhlich's coupling constant is 10.5 for holes and 5.3 for electrons, from the masses at the very edges and summed over all polar phonons (thermally averaged masses and one effective phonon, as used for mobility, give other values). The longer polar waves are taken only to lowest order, which no bar covers.

The longer polar waves' part is for a free electron and a free hole, and would be smaller for a bound pair. Its bar is from halving and doubling the masses.

Thermal expansion is left out.

### Wall time and hardware

Phonons by finite displacements in PET-MAD, supercells of 75 and 25 atoms: 70 s of wall time on 16 virtual x86-64 CPUs (AMD EPYC), loading included

## Molecular dynamics of La2Cr5O18, polymorph S2

Classical molecular dynamics in a learned interatomic potential, by velocity Verlet with stochastic rescaling of the velocities and of the cell, which sample the constant-temperature, constant-pressure ensemble. It asks whether the structure survives heat, where it melts, and how its atoms move. The nuclei are classical, which overstates the heat capacity and the expansion of light or stiffly bound atoms near room temperature, and understates their motion. The potential has no explicit electrons. The runs last tens of picoseconds in small boxes, so surviving them shows that nothing happens quickly, and says nothing of slow decomposition.

### The box

Relaxed again in the learned potential, the cell has 25 atoms, with a = 5.154, b = 8.954 and c = 8.954 Å, α = 88.3°, β = 105.9° and γ = 105.9°. Its volume is 15.271 Å³ per atom, 1.1% more than in r²SCAN+rVV10. This is the smallest cell with its shortest edges, and all directions below refer to it.

| Atom | Element | x | y | z |
| --- | --- | --- | --- | --- |
| 1 | O | 0.4666 | 0.7051 | 0.4509 |
| 2 | O | 0.8892 | 0.0471 | 0.3194 |
| 3 | O | 0.7277 | 0.2681 | 0.4946 |
| 4 | O | 0.8552 | 0.9390 | 0.6295 |
| 5 | O | 0.8552 | 0.6295 | 0.9390 |
| 6 | O | 0.8892 | 0.3194 | 0.0471 |
| 7 | O | 0.5111 | 0.8134 | 0.1374 |
| 8 | O | 0.4652 | 0.1954 | 0.1954 |
| 9 | O | 0.3320 | 0.9544 | 0.5263 |
| 10 | O | 0.0430 | 0.2337 | 0.8129 |
| 11 | O | 0.3320 | 0.5263 | 0.9544 |
| 12 | O | 0.0430 | 0.8129 | 0.2337 |
| 13 | O | 0.7277 | 0.4946 | 0.2681 |
| 14 | O | 0.4456 | 0.7498 | 0.7498 |
| 15 | O | 0.4666 | 0.4509 | 0.7051 |
| 16 | O | 0.5111 | 0.1374 | 0.8134 |
| 17 | O | 0.8973 | 0.0131 | 0.0131 |
| 18 | O | 0.2625 | 0.3577 | 0.3577 |
| 19 | Cr | 0.5278 | 0.5844 | 0.8395 |
| 20 | Cr | 0.8333 | 0.1802 | 0.9211 |
| 21 | Cr | 0.5278 | 0.8395 | 0.5844 |
| 22 | Cr | 0.8333 | 0.9211 | 0.1802 |
| 23 | Cr | 0.5581 | 0.3281 | 0.3281 |
| 24 | La | 0.1753 | 0.1895 | 0.5753 |
| 25 | La | 0.1753 | 0.5753 | 0.1895 |

It was repeated 3×2×2 times, which gives 300 atoms and a box 14.3 Å wide at its narrowest. The time step was 2 fs, set by the lightest atom.

### Heating until it flows

Three independent runs began at 100 K and were heated at 20 K/ps at zero pressure, with the cell free to change size and shape. The first run's table has every element. Each row is a mean over 2 ps. An element's order is the projection of its 20 strongest Bragg amplitudes on those of the crystal at rest, Re Σ F(hkl) F₀(hkl)* / Σ |F₀(hkl)|². Vibration lowers it gently, and melting takes it to 0. Its move is the mean squared shift, in Å², of its atoms' mean positions since two rows before. The order counts as lost from where its mean over the atoms stays under 0.25, which sliding layers or turning groups can bring about too. The box flows from where every element's move stays over 1.5 Å².

| T (K) | Enthalpy (meV/atom) | V (Å³/atom) | O order | Cr order | La order | Mean order | O move | Cr move | La move |
| --- | --- | --- | --- | --- | --- | --- | --- | --- | --- |
| 120 | 0.0 | 15.299 | 0.96 | 0.99 | 0.99 | 0.97 | 0.00 | 0.00 | 0.00 |
| 160 | 10.6 | 15.399 | 0.95 | 0.99 | 0.99 | 0.96 | 0.00 | 0.00 | 0.00 |
| 200 | 19.5 | 15.447 | 0.94 | 0.99 | 0.99 | 0.95 | 0.00 | 0.00 | 0.00 |
| 240 | 30.3 | 15.433 | 0.93 | 0.98 | 0.99 | 0.95 | 0.00 | 0.00 | 0.00 |
| 280 | 40.0 | 15.406 | 0.92 | 0.98 | 0.98 | 0.93 | 0.00 | 0.00 | 0.00 |
| 320 | 50.7 | 15.532 | 0.90 | 0.97 | 0.98 | 0.92 | 0.00 | 0.00 | 0.00 |
| 360 | 62.0 | 15.512 | 0.89 | 0.97 | 0.98 | 0.91 | 0.00 | 0.00 | 0.00 |
| 400 | 73.2 | 15.533 | 0.88 | 0.97 | 0.97 | 0.90 | 0.00 | 0.00 | 0.00 |
| 440 | 83.2 | 15.751 | 0.86 | 0.97 | 0.97 | 0.89 | 0.01 | 0.00 | 0.00 |
| 480 | 93.7 | 15.676 | 0.86 | 0.96 | 0.97 | 0.89 | 0.01 | 0.00 | 0.00 |
| 520 | 102.2 | 15.686 | 0.86 | 0.96 | 0.97 | 0.89 | 0.01 | 0.00 | 0.00 |
| 560 | 112.5 | 15.710 | 0.84 | 0.96 | 0.97 | 0.87 | 0.01 | 0.00 | 0.00 |
| 600 | 129.5 | 15.829 | 0.81 | 0.95 | 0.96 | 0.85 | 0.01 | 0.00 | 0.00 |
| 640 | 138.0 | 16.043 | 0.76 | 0.95 | 0.96 | 0.82 | 0.02 | 0.01 | 0.01 |
| 680 | 145.8 | 15.805 | 0.77 | 0.95 | 0.95 | 0.82 | 0.01 | 0.00 | 0.01 |
| 720 | 155.6 | 15.718 | 0.75 | 0.93 | 0.95 | 0.80 | 0.02 | 0.01 | 0.01 |
| 760 | 175.5 | 16.033 | 0.62 | 0.90 | 0.92 | 0.70 | 0.17 | 0.05 | 0.02 |
| 800 | 182.7 | 16.005 | 0.56 | 0.88 | 0.93 | 0.66 | 0.30 | 0.07 | 0.02 |
| 840 | 201.0 | 16.106 | 0.54 | 0.89 | 0.92 | 0.64 | 0.36 | 0.05 | 0.03 |
| 880 | 215.5 | 16.017 | 0.55 | 0.88 | 0.93 | 0.65 | 0.30 | 0.08 | 0.03 |
| 920 | 221.0 | 16.030 | 0.49 | 0.87 | 0.91 | 0.60 | 0.22 | 0.07 | 0.04 |
| 960 | 236.6 | 16.142 | 0.34 | 0.78 | 0.87 | 0.47 | 0.88 | 0.23 | 0.11 |
| 1000 | 250.2 | 16.255 | 0.41 | 0.80 | 0.88 | 0.53 | 0.89 | 0.13 | 0.04 |
| 1040 | 272.9 | 16.195 | 0.35 | 0.77 | 0.87 | 0.47 | 1.13 | 0.33 | 0.09 |
| 1080 | 273.2 | 16.224 | 0.32 | 0.72 | 0.84 | 0.44 | 1.07 | 0.37 | 0.12 |
| 1120 | 293.1 | 16.052 | 0.31 | 0.73 | 0.85 | 0.44 | 0.92 | 0.23 | 0.10 |
| 1160 | 300.0 | 16.414 | 0.37 | 0.73 | 0.86 | 0.48 | 1.16 | 0.27 | 0.14 |
| 1200 | 309.2 | 16.518 | 0.32 | 0.75 | 0.85 | 0.45 | 0.96 | 0.25 | 0.11 |
| 1240 | 318.7 | 16.176 | 0.28 | 0.73 | 0.82 | 0.42 | 1.47 | 0.34 | 0.16 |
| 1280 | 323.2 | 16.358 | 0.37 | 0.74 | 0.86 | 0.48 | 1.50 | 0.34 | 0.08 |
| 1320 | 337.1 | 16.331 | 0.26 | 0.70 | 0.78 | 0.39 | 1.05 | 0.30 | 0.22 |
| 1360 | 350.2 | 16.436 | 0.27 | 0.72 | 0.80 | 0.41 | 1.40 | 0.32 | 0.17 |
| 1400 | 362.3 | 16.291 | 0.26 | 0.69 | 0.79 | 0.39 | 1.69 | 0.39 | 0.22 |
| 1440 | 374.4 | 16.296 | 0.29 | 0.75 | 0.81 | 0.42 | 1.99 | 0.32 | 0.16 |
| 1480 | 395.9 | 16.591 | 0.28 | 0.69 | 0.77 | 0.40 | 1.78 | 0.33 | 0.11 |
| 1520 | 415.5 | 16.616 | 0.23 | 0.67 | 0.76 | 0.36 | 1.71 | 0.33 | 0.13 |
| 1560 | 426.4 | 16.705 | 0.21 | 0.60 | 0.74 | 0.33 | 2.38 | 0.57 | 0.24 |
| 1600 | 436.8 | 16.803 | 0.17 | 0.55 | 0.64 | 0.29 | 2.73 | 0.61 | 0.50 |
| 1640 | 455.7 | 16.679 | 0.11 | 0.43 | 0.54 | 0.21 | 2.74 | 1.01 | 0.56 |
| 1680 | 460.0 | 16.741 | 0.11 | 0.41 | 0.53 | 0.20 | 4.09 | 1.87 | 0.85 |
| 1720 | 496.2 | 17.382 | 0.05 | 0.22 | 0.34 | 0.11 | 4.82 | 2.43 | 2.08 |
| 1760 | 508.2 | 17.517 | 0.02 | 0.10 | 0.18 | 0.05 | 6.36 | 3.84 | 2.91 |
| 1800 | 520.6 | 18.117 | 0.01 | 0.01 | 0.08 | 0.02 | 7.85 | 5.09 | 3.88 |
| 1840 | 552.8 | 18.941 | 0.00 | 0.01 | 0.02 | 0.01 | 9.48 | 6.77 | 5.07 |
| 1880 | 570.5 | 19.126 | -0.01 | 0.02 | 0.03 | 0.00 | 9.21 | 5.86 | 5.65 |
| 1920 | 555.3 | 19.348 | -0.01 | -0.01 | 0.04 | 0.00 | 7.33 | 4.66 | 4.66 |

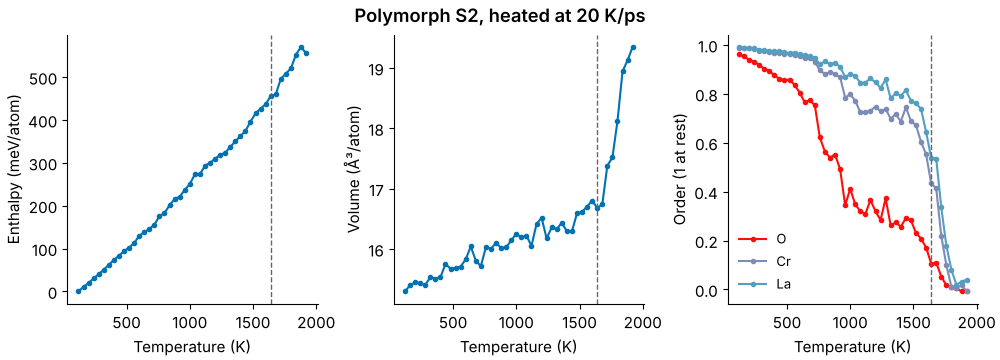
The enthalpy (from the first point), volume and each element's order as polymorph S2 is heated at 20 K/ps in the learned potential. The dashed line, at 1640 K, is where the order's mean over the atoms falls under 0.25 for good.

Heated at 20 K/ps, the crystal lost its order at about 1640 K, and all its atoms flowed from about 1720 K. A perfect crystal with no surface superheats at this rate, so it would melt below where it flowed.

Another run, with the order's mean over the atoms, and the least move among the elements:

| T (K) | Enthalpy (meV/atom) | V (Å³/atom) | Mean order | Move |
| --- | --- | --- | --- | --- |
| 120 | 0.0 | 15.260 | 0.98 | 0.00 |
| 160 | 9.5 | 15.321 | 0.97 | 0.00 |
| 200 | 19.4 | 15.414 | 0.95 | 0.00 |
| 240 | 30.6 | 15.424 | 0.95 | 0.00 |
| 280 | 41.5 | 15.488 | 0.94 | 0.00 |
| 320 | 50.7 | 15.616 | 0.92 | 0.00 |
| 360 | 61.6 | 15.637 | 0.91 | 0.00 |
| 400 | 74.9 | 15.775 | 0.89 | 0.00 |
| 440 | 81.9 | 15.634 | 0.90 | 0.00 |
| 480 | 92.2 | 15.543 | 0.88 | 0.00 |
| 520 | 106.7 | 15.558 | 0.87 | 0.00 |
| 560 | 117.7 | 15.616 | 0.85 | 0.00 |
| 600 | 130.6 | 15.685 | 0.84 | 0.00 |
| 640 | 140.7 | 15.800 | 0.82 | 0.01 |
| 680 | 146.8 | 16.027 | 0.78 | 0.01 |
| 720 | 160.4 | 16.043 | 0.76 | 0.01 |
| 760 | 168.8 | 15.937 | 0.75 | 0.01 |
| 800 | 187.8 | 15.996 | 0.60 | 0.06 |
| 840 | 193.1 | 15.957 | 0.60 | 0.04 |
| 880 | 208.5 | 16.179 | 0.52 | 0.09 |
| 920 | 220.6 | 16.205 | 0.52 | 0.05 |
| 960 | 234.3 | 16.108 | 0.52 | 0.08 |
| 1000 | 253.5 | 16.229 | 0.51 | 0.13 |
| 1040 | 256.8 | 16.081 | 0.49 | 0.05 |
| 1080 | 271.8 | 15.982 | 0.43 | 0.18 |
| 1120 | 277.2 | 16.075 | 0.45 | 0.12 |
| 1160 | 300.2 | 16.292 | 0.45 | 0.14 |
| 1200 | 307.1 | 16.294 | 0.42 | 0.18 |
| 1240 | 311.0 | 16.199 | 0.41 | 0.20 |
| 1280 | 318.7 | 16.163 | 0.43 | 0.20 |
| 1320 | 335.2 | 16.381 | 0.44 | 0.32 |
| 1360 | 346.0 | 16.343 | 0.45 | 0.10 |
| 1400 | 361.5 | 16.333 | 0.45 | 0.14 |
| 1440 | 387.1 | 16.603 | 0.42 | 0.08 |
| 1480 | 388.9 | 16.877 | 0.43 | 0.12 |
| 1520 | 408.3 | 16.969 | 0.31 | 0.27 |
| 1560 | 421.7 | 16.919 | 0.31 | 0.23 |
| 1600 | 434.1 | 16.727 | 0.23 | 1.15 |
| 1640 | 474.5 | 16.866 | 0.18 | 0.74 |
| 1680 | 484.9 | 17.532 | 0.09 | 1.88 |
| 1720 | 517.1 | 17.829 | 0.07 | 1.71 |
| 1760 | 533.1 | 18.246 | 0.02 | 3.23 |
| 1800 | 555.0 | 18.538 | 0.02 | 6.02 |
| 1840 | 557.9 | 19.331 | 0.01 | 8.78 |
| 1880 | 558.7 | 18.549 | 0.00 | 6.52 |
| 1920 | 560.5 | 18.384 | -0.02 | 4.91 |

Another run, with the order's mean over the atoms, and the least move among the elements:

| T (K) | Enthalpy (meV/atom) | V (Å³/atom) | Mean order | Move |
| --- | --- | --- | --- | --- |
| 120 | 0.0 | 15.359 | 0.97 | 0.00 |
| 160 | 8.5 | 15.391 | 0.96 | 0.00 |
| 200 | 19.3 | 15.479 | 0.95 | 0.00 |
| 240 | 29.9 | 15.447 | 0.95 | 0.00 |
| 280 | 42.4 | 15.457 | 0.94 | 0.00 |
| 320 | 54.8 | 15.437 | 0.93 | 0.00 |
| 360 | 62.0 | 15.591 | 0.92 | 0.00 |
| 400 | 77.0 | 15.714 | 0.89 | 0.00 |
| 440 | 87.7 | 15.768 | 0.86 | 0.00 |
| 480 | 93.0 | 15.760 | 0.87 | 0.00 |
| 520 | 100.5 | 15.730 | 0.87 | 0.00 |
| 560 | 113.7 | 15.617 | 0.87 | 0.00 |
| 600 | 123.7 | 15.680 | 0.86 | 0.01 |
| 640 | 139.5 | 15.747 | 0.81 | 0.01 |
| 680 | 155.0 | 15.982 | 0.73 | 0.01 |
| 720 | 165.4 | 16.157 | 0.65 | 0.03 |
| 760 | 180.9 | 16.110 | 0.61 | 0.04 |
| 800 | 195.7 | 16.057 | 0.63 | 0.05 |
| 840 | 201.0 | 15.936 | 0.57 | 0.06 |
| 880 | 202.3 | 16.033 | 0.61 | 0.06 |
| 920 | 228.3 | 16.140 | 0.56 | 0.08 |
| 960 | 229.7 | 16.040 | 0.56 | 0.05 |
| 1000 | 250.8 | 15.947 | 0.51 | 0.16 |
| 1040 | 259.8 | 16.123 | 0.52 | 0.06 |
| 1080 | 270.8 | 16.125 | 0.47 | 0.12 |
| 1120 | 299.3 | 16.457 | 0.46 | 0.12 |
| 1160 | 299.4 | 16.121 | 0.44 | 0.23 |
| 1200 | 310.3 | 16.336 | 0.49 | 0.20 |
| 1240 | 317.5 | 16.322 | 0.45 | 0.21 |
| 1280 | 324.5 | 16.339 | 0.42 | 0.19 |
| 1320 | 331.3 | 16.195 | 0.45 | 0.15 |
| 1360 | 356.7 | 16.298 | 0.43 | 0.15 |
| 1400 | 358.7 | 16.407 | 0.44 | 0.21 |
| 1440 | 379.4 | 16.507 | 0.38 | 0.14 |
| 1480 | 394.4 | 16.662 | 0.34 | 0.23 |
| 1520 | 406.6 | 16.549 | 0.35 | 0.22 |
| 1560 | 415.4 | 16.942 | 0.36 | 0.20 |
| 1600 | 430.2 | 16.508 | 0.34 | 0.32 |
| 1640 | 440.8 | 16.652 | 0.32 | 0.62 |
| 1680 | 465.2 | 16.765 | 0.25 | 0.48 |
| 1720 | 489.2 | 17.383 | 0.13 | 1.27 |
| 1760 | 490.7 | 17.412 | 0.06 | 2.90 |
| 1800 | 525.0 | 18.497 | 0.02 | 3.81 |
| 1840 | 551.4 | 18.378 | 0.01 | 4.36 |
| 1880 | 578.1 | 18.282 | 0.01 | 5.32 |
| 1920 | 573.2 | 18.714 | 0.00 | 5.32 |

Read in the same way, the runs give:

| Run | Order lost (K) | Flows (K) |
| --- | --- | --- |
| 1 | 1640 | 1720 |
| 2 | 1600 | 1680 |
| 3 | 1680 | 1760 |

Over 3 independent heating runs the order was lost at 1640 ± 23 K. That error is the runs' scatter, and leaves out the potential's own. It is the standard error of the mean, or half the step between rows if that is larger.

### The crystal beside its own melt

A second copy of the box was melted, and cooled to 1240 K. That melt and the crystal were each followed there for 8 ps at zero pressure. The enthalpy is from the crystal at rest. Errors are from five blocks, and are doubled, since blocks so short are correlated.

|  | Enthalpy (meV/atom) | V (Å³/atom) |
| --- | --- | --- |
| Crystal | 348.9 ± 3.0 | 16.208 ± 0.232 |
| Melt | 403.4 ± 3.6 | 17.744 ± 0.134 |

So the heat of melting at that temperature is 403.4 − 348.9 = 55 ± 5 meV per atom, and the volume changes by 17.744/16.208 − 1 = 9%. A melt that is thick at that temperature may not have had time to settle, which those errors leave out.

A surface takes away the barrier to melting, so such a melt was stacked on a slab of the crystal 34.8 Å thick, cut across the c axis where that leaves the least dipole. That gave 900 atoms, 54.9 Å long, with two interfaces of 279 Å². Copies settled for 4 ps at each temperature and then ran for 40 ps at zero pressure. Melting takes up heat and freezing gives it out, so the enthalpy shows which side grows. The table has it in meV per atom, from the mean of each run's first three values.

| Time (ps) | 990 K | 1110 K | 1230 K | 1360 K | 1480 K | 1600 K |
| --- | --- | --- | --- | --- | --- | --- |
| 1 | 6.4 | -0.5 | 5.0 | 1.5 | 0.2 | 4.5 |
| 3 | -1.4 | 2.9 | -1.4 | 1.5 | 2.1 | -1.8 |
| 5 | -5.1 | -2.5 | -3.5 | -3.0 | -2.3 | -2.7 |
| 7 | -6.4 | -6.0 | -5.2 | -8.7 | 5.2 | 1.4 |
| 9 | -3.1 | -9.2 | -5.4 | 1.9 | -8.6 | 8.4 |
| 11 | -4.4 | -9.8 | -5.3 | -0.9 | -1.8 | 26.3 |
| 13 | -4.4 | -10.8 | -7.2 | -1.2 | -0.1 | 22.1 |
| 15 | -6.9 | -4.9 | -11.9 | 1.1 | 1.4 | 21.4 |
| 17 | -4.0 | -12.3 | -10.1 | -2.7 | 0.4 | 20.9 |
| 19 | -5.3 | -18.5 | -0.1 | 5.4 | 1.3 | 21.1 |
| 21 | -4.3 | -17.7 | 1.7 | -0.3 | -4.0 | 31.6 |
| 23 | -6.8 | -13.7 | -6.6 | 2.1 | -5.2 | 21.7 |
| 25 | -9.0 | -13.2 | -10.6 | -3.6 | 2.8 | 8.1 |
| 27 | -6.8 | -19.4 | -1.6 | 1.5 | 7.6 | 18.4 |
| 29 | -5.0 | -15.7 | -4.2 | 2.2 | 7.8 | 19.9 |
| 31 | -3.2 | -11.7 | 2.4 | -7.1 | 8.3 | 21.4 |
| 33 | -10.0 | -15.9 | -6.4 | 2.7 | 6.9 | 18.5 |
| 35 | -3.1 | -12.4 | -6.5 | 2.7 | 13.2 | 16.9 |
| 37 | -10.2 | -14.5 | 1.6 | 0.1 | 10.4 | 10.7 |
| 39 | -15.9 | -18.2 | -4.5 | 7.4 | 9.0 | 9.3 |

The mean of the last three values, over the heat of melting of 55 meV per atom, is the run's rise, which is about the share of the box that melted between those times. It misses what melted sooner, so it can be small in a hot run whose slab has gone. Its error is from the scatter between successive values, taken 1.6 times since they are correlated. The table also gives the share of each element's atoms in the slab that ended within 1.5 Å of where they began, and the share of the melt's atoms within 0.7 Å of the crystal's lattice, carried on beyond its faces, at the start and at the end. A run melts if its rise is over 6% and over twice its error. If instead no element kept 30% of its places, its slab counts as gone, by melting while it settled, provided that a colder run melted. Otherwise it has only left its places, as sliding would do too. It grows if half the melt ends on the lattice, or if the enthalpy fell by 6% and the share on the lattice rose by 10 points, since a cold melt also gives out heat by relaxing.

| T (K) | Rise (%) | O kept (%) | Cr kept (%) | La kept (%) | Melt on the lattice (%) | Verdict |
| --- | --- | --- | --- | --- | --- | --- |
| 990 | -18 ± 7 | 50 | 89 | 96 | 6 to 6 | steady |
| 1110 | -28 ± 7 | 36 | 87 | 98 | 6 to 5 | steady |
| 1230 | -6 ± 9 | 27 | 79 | 85 | 5 to 5 | steady |
| 1360 | 6 ± 9 | 19 | 45 | 62 | 6 to 4 | steady |
| 1480 | 20 ± 9 | 5 | 7 | 10 | 7 to 4 | melts |
| 1600 | 23 ± 12 | 2 | 2 | 2 | 8 to 4 | slab gone |

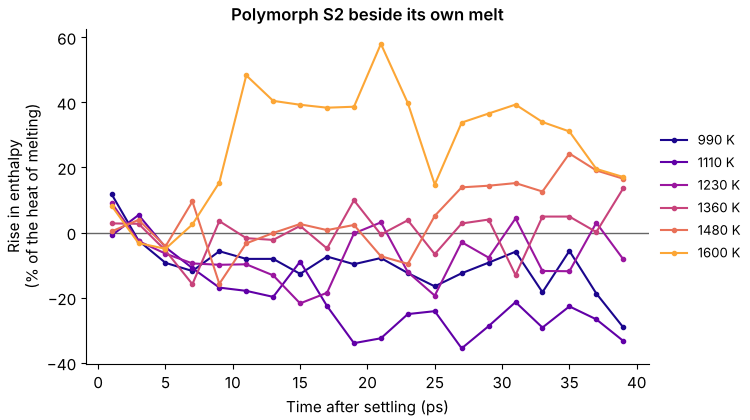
The enthalpy of a box of polymorph S2 and its melt against time, at 6 temperatures, from each run's start and as a share of the heat of melting. A rising line is melting, and a falling one is growth or a relaxing melt. A level line is a slab that neither melts nor grows, or one that has already gone. At 1600 K the slab had gone, but any rise from the run's start to its end is too small or too uncertain to show by itself that it melted.

Beside its own melt it melted from 1480 K, and at 1360 K did not clearly melt in 40 ps. It was never seen to grow, so the melting point may be well below 1480 K, and below runs in which the slab stood. A complex crystal grows far more slowly than it melts, and a slab this thin can melt a little below the bulk. This is melting to a liquid of the same composition, and a real sample may first split into other compounds, which takes longer than any of these runs.

### Runs at fixed temperatures

Independent runs began from the crystal at rest. Each settled for 10 ps and was measured for 20 ps at zero pressure, and then ran for 20 ps in its mean cell with a weak thermostat, so that the vibrations are undisturbed. The temperatures were chosen from the runs above. The enthalpy is measured from the crystal at rest, and errors are from five blocks.

| T set (K) | T found (K) | Enthalpy (meV/atom) | V (Å³/atom) | a (Å) | b (Å) | c (Å) | α (°) | β (°) | γ (°) |
| --- | --- | --- | --- | --- | --- | --- | --- | --- | --- |
| 300 | 303 | 79.6 ± 0.5 | 15.558 ± 0.018 | 5.236 ± 0.008 | 8.986 ± 0.007 | 8.987 ± 0.007 | 88.10 ± 0.05 | 106.36 ± 0.13 | 106.27 ± 0.10 |
| 550 | 540 | 143.6 ± 1.0 | 15.726 ± 0.043 | 5.248 ± 0.017 | 9.059 ± 0.014 | 9.002 ± 0.007 | 88.34 ± 0.09 | 106.43 ± 0.12 | 106.38 ± 0.16 |
| 775 | 770 | 213.2 ± 2.2 | 16.054 ± 0.030 | 5.335 ± 0.017 | 9.058 ± 0.021 | 9.097 ± 0.015 | 88.20 ± 0.18 | 106.94 ± 0.29 | 106.97 ± 0.15 |
| 1000 | 1001 | 279.6 ± 2.2 | 16.182 ± 0.020 | 5.352 ± 0.009 | 9.084 ± 0.023 | 9.173 ± 0.029 | 87.58 ± 0.24 | 108.05 ± 0.05 | 107.09 ± 0.35 |
| 1250 | 1255 | 361.7 ± 4.4 | 16.587 ± 0.086 | 5.434 ± 0.037 | 8.894 ± 0.032 | 9.174 ± 0.027 | 91.13 ± 0.76 | 99.59 ± 0.96 | 107.78 ± 0.41 |

A run that is still changing shows a drift. These are successive tenths of each measured stretch, as the enthalpy in meV per atom and V in Å³ per atom.

| Tenth | 300 K | 550 K | 775 K | 1000 K | 1250 K |
| --- | --- | --- | --- | --- | --- |
| 1 | 79.3, 15.559 | 145.4, 15.604 | 209.3, 16.072 | 279.5, 16.108 | 354.2, 16.305 |
| 2 | 79.8, 15.571 | 143.7, 15.559 | 205.2, 15.870 | 285.4, 16.103 | 346.1, 16.469 |
| 3 | 79.2, 15.506 | 141.0, 15.724 | 206.8, 15.936 | 268.6, 16.169 | 348.9, 16.670 |
| 4 | 79.3, 15.475 | 143.0, 15.744 | 211.6, 16.135 | 276.9, 16.266 | 370.1, 16.885 |
| 5 | 78.3, 15.570 | 150.7, 15.807 | 213.7, 15.993 | 285.0, 16.093 | 363.9, 16.919 |
| 6 | 78.0, 15.565 | 142.2, 15.772 | 213.7, 16.051 | 284.0, 16.280 | 358.0, 16.664 |
| 7 | 79.2, 15.586 | 143.3, 15.834 | 210.4, 16.136 | 285.9, 16.196 | 374.2, 16.477 |
| 8 | 80.0, 15.557 | 145.6, 15.826 | 226.9, 16.146 | 277.4, 16.233 | 380.5, 16.355 |
| 9 | 82.7, 15.568 | 141.0, 15.675 | 215.6, 16.082 | 278.1, 16.172 | 373.2, 16.439 |
| 10 | 80.1, 15.627 | 140.5, 15.718 | 218.9, 16.116 | 275.0, 16.203 | 347.6, 16.690 |

Straight lines were put through the runs at 300 and 550 K. They take the two coldest runs, and further ones for as long as the framework stands, no element diffuses and the relaxed frame stays within 3 meV per atom of the coldest's (below). A line's slope is Σ (T − T̄) y / Σ (T − T̄)², where T is the temperature found and Σ (T − T̄)² = 28084 K². With y = ln V, the volume's expansion is 1.271/28084 = 45 ± 12 × 10⁻⁶/K. The same for a, b and c gives 10 ± 15, 34 ± 7 and 7 ± 5 × 10⁻⁶/K. With y the enthalpy in meV, the heat capacity is 7591/28084 = 0.2703 meV/K per atom, or 3.14 ± 0.06 k. The errors are from the blocks' errors, or from the points' scatter about the line where that is larger. These are means over that range with classical nuclei, and a classical harmonic crystal has exactly 3 k.

### Whether it survives

The last frame of each run was relaxed at 0 K, cell and all. A crystal that only vibrated returns to its starting energy, one that gathered defects ends above it, and an end below it is a lower structure or distortion that this box can hold. The framework counts as standing if the order's mean over the atoms is over 0.2 and some element's is over 0.3.

| T (K) | O order | Cr order | La order | Mean order | Relaxed energy (meV/atom) | Relaxed V (Å³/atom) | Atoms off their sites |
| --- | --- | --- | --- | --- | --- | --- | --- |
| 300 | 0.91 | 0.98 | 0.98 | 0.93 | 0.0 | 15.269 | 0 |
| 550 | 0.83 | 0.96 | 0.96 | 0.87 | 0.0 | 15.269 | 0 |
| 775 | 0.50 | 0.87 | 0.93 | 0.61 | 5.2 | 15.321 | 18 O, 7 Cr |
| 1000 | 0.36 | 0.75 | 0.87 | 0.48 | 13.3 | 15.520 | 95 O, 11 Cr |
| 1250 | 0.18 | 0.40 | 0.62 | 0.26 | 19.7 | 15.458 | 163 O, 43 Cr, 14 La |

The framework stood for 50 ps at 300, 550, 775, 1000 and 1250 K. Relaxed at 0 K, the last frame from 300 and 550 K returned to the starting structure. That from 1250 K ended 19.7 meV per atom above the starting structure, with 220 atoms more than 0.7 Å from any starting site of their element, and 775 and 1000 K gave a higher state too. At 1250 K a fifth or more of every element lay over 0.7 Å from any starting site of that element once the last frame was relaxed, as when a layer or chain slides or a part of the box changes its form. O changed place at 775 and 1000 K without travelling far, whether by hops, by groups that turn or by a part that slid. Most Cr atoms were at some time over 1 Å from their first site at 1000 K, though no D was resolved. Wide swings, groups that turn or tilt, and a few hops can each do that.

### Thermal motion

The atoms' paths were followed over the last 40 ps of each run.

The mean squared displacement of O, in Å²:

| Time (ps) | 300 K | 550 K | 775 K | 1000 K | 1250 K |
| --- | --- | --- | --- | --- | --- |
| 0.05 | 0.053 | 0.099 | 0.139 | 0.186 | 0.230 |
| 0.10 | 0.099 | 0.191 | 0.278 | 0.382 | 0.476 |
| 0.15 | 0.138 | 0.271 | 0.417 | 0.581 | 0.738 |
| 0.25 | 0.142 | 0.293 | 0.515 | 0.752 | 1.024 |
| 0.45 | 0.143 | 0.302 | 0.603 | 0.906 | 1.326 |
| 0.75 | 0.135 | 0.283 | 0.638 | 1.022 | 1.571 |
| 1.35 | 0.113 | 0.258 | 0.740 | 1.237 | 1.954 |
| 2.30 | 0.126 | 0.268 | 0.871 | 1.529 | 2.402 |
| 4.00 | 0.127 | 0.277 | 1.056 | 1.862 | 2.968 |
| 6.00 | 0.127 | 0.281 | 1.215 | 2.175 | 3.483 |
| 8.00 | 0.129 | 0.274 | 1.392 | 2.409 | 3.745 |
| 10.00 | 0.126 | 0.272 | 1.493 | 2.551 | 4.008 |
| 12.00 | 0.125 | 0.280 | 1.644 | 2.667 | 4.160 |
| 14.00 | 0.128 | 0.268 | 1.696 | 2.867 | 4.440 |
| 16.00 | 0.127 | 0.266 | 1.834 | 2.882 | 4.357 |

The mean squared displacement of Cr, in Å²:

| Time (ps) | 300 K | 550 K | 775 K | 1000 K | 1250 K |
| --- | --- | --- | --- | --- | --- |
| 0.05 | 0.017 | 0.032 | 0.044 | 0.060 | 0.076 |
| 0.10 | 0.040 | 0.075 | 0.107 | 0.148 | 0.188 |
| 0.15 | 0.059 | 0.113 | 0.166 | 0.234 | 0.305 |
| 0.25 | 0.066 | 0.135 | 0.220 | 0.327 | 0.460 |
| 0.45 | 0.063 | 0.133 | 0.250 | 0.390 | 0.595 |
| 0.75 | 0.059 | 0.121 | 0.248 | 0.405 | 0.656 |
| 1.35 | 0.049 | 0.109 | 0.278 | 0.463 | 0.756 |
| 2.30 | 0.055 | 0.114 | 0.318 | 0.536 | 0.834 |
| 4.00 | 0.056 | 0.119 | 0.357 | 0.578 | 0.901 |
| 6.00 | 0.054 | 0.121 | 0.402 | 0.649 | 0.952 |
| 8.00 | 0.057 | 0.115 | 0.426 | 0.661 | 0.956 |
| 10.00 | 0.056 | 0.116 | 0.416 | 0.662 | 0.987 |
| 12.00 | 0.054 | 0.120 | 0.437 | 0.652 | 0.976 |
| 14.00 | 0.056 | 0.121 | 0.425 | 0.701 | 1.068 |
| 16.00 | 0.054 | 0.112 | 0.451 | 0.641 | 0.998 |

The mean squared displacement of La, in Å²:

| Time (ps) | 300 K | 550 K | 775 K | 1000 K | 1250 K |
| --- | --- | --- | --- | --- | --- |
| 0.05 | 0.012 | 0.023 | 0.032 | 0.043 | 0.054 |
| 0.10 | 0.034 | 0.066 | 0.095 | 0.130 | 0.163 |
| 0.15 | 0.050 | 0.099 | 0.147 | 0.210 | 0.269 |
| 0.25 | 0.062 | 0.124 | 0.195 | 0.298 | 0.410 |
| 0.45 | 0.063 | 0.127 | 0.223 | 0.350 | 0.522 |
| 0.75 | 0.068 | 0.127 | 0.229 | 0.350 | 0.567 |
| 1.35 | 0.042 | 0.097 | 0.241 | 0.382 | 0.617 |
| 2.30 | 0.057 | 0.112 | 0.258 | 0.411 | 0.656 |
| 4.00 | 0.056 | 0.115 | 0.254 | 0.413 | 0.686 |
| 6.00 | 0.058 | 0.119 | 0.248 | 0.427 | 0.735 |
| 8.00 | 0.055 | 0.108 | 0.282 | 0.452 | 0.709 |
| 10.00 | 0.053 | 0.115 | 0.252 | 0.460 | 0.699 |
| 12.00 | 0.055 | 0.114 | 0.273 | 0.442 | 0.789 |
| 14.00 | 0.059 | 0.108 | 0.245 | 0.468 | 0.781 |
| 16.00 | 0.059 | 0.108 | 0.261 | 0.469 | 0.764 |

U is the variance of an atom's position along one direction, for the atoms that kept to one site, with their mean position over each picosecond within 1 Å of it, and B = 8π²U is the thermal factor that diffraction would measure. Their errors are from the scatter among copies of one site, and from how far the run was off its temperature, and are doubled, since the copies don't move independently. The counts and the furthest move compare an atom's mean position in the last picosecond with that in the first, so they leave out vibration and fast turning. D is a sixth of the slope of the mean squared displacement, between a tenth and four tenths of the run. It is resolved if it's over three times its error, from resampling the atoms, and ten atoms went beyond 2 Å, or if it's over twice its error and five went beyond 6 Å. The element then diffuses if two went beyond 6 Å, and otherwise D is an upper limit. Short of that, it changes place if any atom went beyond 2 Å, and strays if over a quarter of its atoms didn't keep to one site. Otherwise it vibrates, off its site if half its atoms ended over 0.5 Å from any. The box counts as shifted if a fifth of every element went beyond 2 Å, or lay off its sites once relaxed (half, if that changed the energy by over 1.5 meV per atom). U and B are then upper limits, and only an element that went half as far again as any other gets a D.

| T (K) | Element | Atoms | Kept one site | Median from a site (Å) | U (Å²) | B (Å²) | Over 2 Å | Over 6 Å | Furthest (Å) | D (cm²/s) | Verdict |
| --- | --- | --- | --- | --- | --- | --- | --- | --- | --- | --- | --- |
| 300 | O | 216 | 216 | 0.06 | 0.0211 ± 0.0005 | 1.67 ± 0.04 | 0 | 0 | 0.2 | not resolved | vibrates |
| 300 | Cr | 60 | 60 | 0.03 | 0.0093 ± 0.0002 | 0.73 ± 0.02 | 0 | 0 | 0.1 | not resolved | vibrates |
| 300 | La | 24 | 24 | 0.03 | 0.0093 ± 0.0003 | 0.73 ± 0.02 | 0 | 0 | 0.1 | not resolved | vibrates |
| 550 | O | 216 | 214 | 0.10 | 0.0447 ± 0.0016 | 3.53 ± 0.13 | 0 | 0 | 0.3 | not resolved | vibrates |
| 550 | Cr | 60 | 60 | 0.05 | 0.0193 ± 0.0008 | 1.53 ± 0.06 | 0 | 0 | 0.1 | not resolved | vibrates |
| 550 | La | 24 | 24 | 0.05 | 0.0188 ± 0.0009 | 1.48 ± 0.07 | 0 | 0 | 0.2 | not resolved | vibrates |
| 775 | O | 216 | 93 | 0.46 | 0.1011 ± 0.0021 | 7.98 ± 0.17 | 47 | 0 | 4.3 | at most 1.06e-6 ± 1.36e-7 | changes place |
| 775 | Cr | 60 | 39 | 0.20 | 0.0435 ± 0.0014 | 3.43 ± 0.11 | 0 | 0 | 1.3 | not resolved | strays |
| 775 | La | 24 | 24 | 0.19 | 0.0422 ± 0.0017 | 3.33 ± 0.13 | 0 | 0 | 0.5 | not resolved | vibrates |
| 1000 | O | 216 | 36 | 0.61 | 0.1396 ± 0.0068 | 11.02 ± 0.54 | 90 | 0 | 4.3 | at most 1.40e-6 ± 1.48e-7 | changes place |
| 1000 | Cr | 60 | 27 | 0.29 | 0.0676 ± 0.0035 | 5.34 ± 0.28 | 1 | 0 | 2.3 | not resolved | changes place |
| 1000 | La | 24 | 24 | 0.18 | 0.0717 ± 0.0041 | 5.66 ± 0.32 | 0 | 0 | 0.8 | not resolved | vibrates |
| 1250 | O | 216 | 6 | 1.00 | at most 0.1720 | at most 13.58 | 101 | 0 | 4.8 | not given | box shifted |
| 1250 | Cr | 60 | 9 | 0.99 | at most 0.1107 | at most 8.74 | 0 | 0 | 2.0 | not given | box shifted |
| 1250 | La | 24 | 5 | 0.77 | at most 0.1023 | at most 8.07 | 0 | 0 | 1.5 | not given | box shifted |

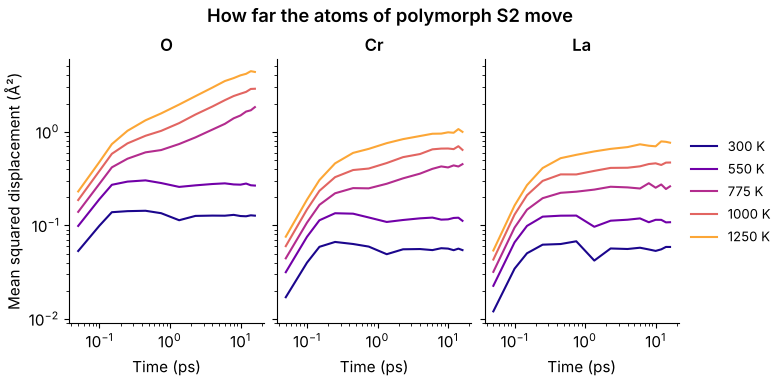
Each element's mean squared displacement against time in polymorph S2, with no defects put in. A level line is bounded motion, such as vibration or a group's turning, and one that keeps rising is hopping, diffusion or the sliding of layers or chains.

### Radial distributions

g(r) is the density of one element's atoms at a distance r from another's, over their mean density. It was gathered in the mean cell in steps of 0.05 Å, and is printed in steps of 0.1 Å from the first that isn't empty.

At 300 K:

| r (Å) | O–O | O–Cr | O–La | Cr–Cr | Cr–La | La–La |
| --- | --- | --- | --- | --- | --- | --- |
| 1.55 | 0 | 4.44 | 0 | 0 | 0 | 0 |
| 1.65 | 0 | 15.47 | 0 | 0 | 0 | 0 |
| 1.75 | 0 | 4.58 | 0 | 0 | 0 | 0 |
| 1.85 | 0 | 0.67 | 0 | 0 | 0 | 0 |
| 1.95 | 0 | 0 | 0 | 0 | 0 | 0 |
| 2.05 | 0 | 0 | 0 | 0 | 0 | 0 |
| 2.15 | 0 | 0 | 0 | 0 | 0 | 0 |
| 2.25 | 0 | 0 | 0.05 | 0 | 0 | 0 |
| 2.35 | 0 | 0 | 1.86 | 0 | 0 | 0 |
| 2.45 | 0.04 | 0 | 8.00 | 0 | 0 | 0 |
| 2.55 | 1.04 | 0 | 8.12 | 0 | 0 | 0 |
| 2.65 | 3.74 | 0 | 3.05 | 0 | 0 | 0 |
| 2.75 | 3.89 | 0 | 0.76 | 0 | 0 | 0 |
| 2.85 | 2.44 | 0 | 0.30 | 0 | 0 | 0 |
| 2.95 | 1.70 | 0 | 0.24 | 0 | 0 | 0 |
| 3.05 | 1.31 | 0.02 | 0.26 | 0.21 | 0 | 0 |
| 3.15 | 1.01 | 0.08 | 0.24 | 1.49 | 0.05 | 0 |
| 3.25 | 0.86 | 0.35 | 0.18 | 2.34 | 0.85 | 0 |
| 3.35 | 0.87 | 0.86 | 0.16 | 0.69 | 1.84 | 0 |
| 3.45 | 0.82 | 1.34 | 0.12 | 0.02 | 1.59 | 0 |
| 3.55 | 0.76 | 1.66 | 0.06 | 0 | 0.83 | 0 |
| 3.65 | 0.72 | 1.66 | 0.06 | 0 | 0.66 | 0 |
| 3.75 | 0.64 | 1.77 | 0.06 | 0.04 | 1.92 | 0 |
| 3.85 | 0.61 | 1.80 | 0.16 | 0.27 | 4.92 | 0 |
| 3.95 | 0.63 | 1.70 | 0.36 | 1.01 | 8.92 | 0 |
| 4.05 | 0.60 | 1.42 | 0.72 | 1.21 | 7.91 | 0 |
| 4.15 | 0.60 | 1.06 | 0.95 | 0.94 | 2.83 | 0 |
| 4.25 | 0.60 | 0.84 | 1.22 | 1.17 | 0.44 | 0 |
| 4.35 | 0.71 | 0.98 | 1.41 | 1.63 | 0.07 | 0 |
| 4.45 | 0.85 | 1.07 | 1.59 | 2.00 | 0.01 | 0 |
| 4.55 | 1.01 | 0.97 | 1.71 | 2.02 | 0 | 0.09 |
| 4.65 | 1.14 | 0.87 | 1.82 | 1.84 | 0 | 0.79 |
| 4.75 | 1.15 | 0.91 | 1.80 | 1.16 | 0 | 2.16 |
| 4.85 | 1.07 | 0.90 | 1.54 | 0.90 | 0 | 2.36 |
| 4.95 | 1.06 | 0.85 | 1.49 | 0.94 | 0 | 2.08 |
| 5.05 | 1.13 | 0.75 | 1.82 | 1.34 | 0 | 1.77 |
| 5.15 | 1.34 | 0.63 | 1.85 | 2.28 | 0 | 2.34 |
| 5.25 | 1.51 | 0.57 | 1.29 | 2.88 | 0.01 | 2.58 |
| 5.35 | 1.54 | 0.62 | 0.68 | 2.14 | 0.06 | 2.07 |
| 5.45 | 1.39 | 0.84 | 0.42 | 0.98 | 0.41 | 1.14 |
| 5.55 | 1.17 | 1.18 | 0.27 | 0.40 | 1.11 | 0.41 |
| 5.65 | 0.99 | 1.42 | 0.23 | 0.43 | 1.31 | 0.17 |
| 5.75 | 0.88 | 1.47 | 0.25 | 0.44 | 0.79 | 0.01 |
| 5.85 | 0.79 | 1.44 | 0.40 | 0.41 | 0.19 | 0 |
| 5.95 | 0.78 | 1.40 | 0.56 | 0.47 | 0.03 | 0 |

At 550 K:

| r (Å) | O–O | O–Cr | O–La | Cr–Cr | Cr–La | La–La |
| --- | --- | --- | --- | --- | --- | --- |
| 1.55 | 0 | 5.31 | 0 | 0 | 0 | 0 |
| 1.65 | 0 | 14.51 | 0 | 0 | 0 | 0 |
| 1.75 | 0 | 4.57 | 0 | 0 | 0 | 0 |
| 1.85 | 0 | 0.95 | 0 | 0 | 0 | 0 |
| 1.95 | 0 | 0.03 | 0 | 0 | 0 | 0 |
| 2.05 | 0 | 0 | 0 | 0 | 0 | 0 |
| 2.15 | 0 | 0 | 0.03 | 0 | 0 | 0 |
| 2.25 | 0 | 0 | 0.51 | 0 | 0 | 0 |
| 2.35 | 0.02 | 0 | 2.86 | 0 | 0 | 0 |
| 2.45 | 0.27 | 0 | 6.25 | 0 | 0 | 0 |
| 2.55 | 1.51 | 0 | 6.25 | 0 | 0 | 0 |
| 2.65 | 3.46 | 0 | 3.75 | 0 | 0 | 0 |
| 2.75 | 3.54 | 0 | 1.61 | 0 | 0 | 0 |
| 2.85 | 2.26 | 0 | 0.74 | 0 | 0 | 0 |
| 2.95 | 1.58 | 0.02 | 0.35 | 0.01 | 0 | 0 |
| 3.05 | 1.29 | 0.07 | 0.24 | 0.45 | 0.01 | 0 |
| 3.15 | 1.10 | 0.18 | 0.18 | 1.30 | 0.23 | 0 |
| 3.25 | 0.98 | 0.43 | 0.16 | 1.84 | 0.73 | 0 |
| 3.35 | 0.84 | 0.75 | 0.14 | 0.97 | 1.30 | 0 |
| 3.45 | 0.81 | 1.19 | 0.13 | 0.19 | 1.32 | 0 |
| 3.55 | 0.73 | 1.42 | 0.12 | 0.02 | 1.23 | 0 |
| 3.65 | 0.69 | 1.67 | 0.15 | 0.02 | 1.32 | 0 |
| 3.75 | 0.67 | 1.73 | 0.20 | 0.10 | 2.64 | 0 |
| 3.85 | 0.63 | 1.68 | 0.32 | 0.41 | 4.85 | 0 |
| 3.95 | 0.63 | 1.61 | 0.49 | 0.87 | 6.84 | 0 |
| 4.05 | 0.61 | 1.40 | 0.66 | 1.07 | 6.59 | 0 |
| 4.15 | 0.64 | 1.25 | 0.85 | 1.05 | 3.75 | 0 |
| 4.25 | 0.69 | 1.14 | 1.05 | 1.20 | 1.47 | 0 |
| 4.35 | 0.75 | 1.14 | 1.20 | 1.50 | 0.51 | 0 |
| 4.45 | 0.83 | 1.04 | 1.38 | 1.66 | 0.11 | 0.03 |
| 4.55 | 0.98 | 0.90 | 1.63 | 1.94 | 0.03 | 0.34 |
| 4.65 | 1.08 | 0.82 | 1.58 | 1.62 | 0 | 0.80 |
| 4.75 | 1.14 | 0.80 | 1.81 | 1.45 | 0 | 1.54 |
| 4.85 | 1.17 | 0.81 | 1.80 | 1.11 | 0 | 2.26 |
| 4.95 | 1.17 | 0.78 | 1.82 | 1.26 | 0 | 2.40 |
| 5.05 | 1.21 | 0.75 | 1.88 | 1.58 | 0 | 2.15 |
| 5.15 | 1.28 | 0.73 | 1.62 | 2.02 | 0.01 | 2.21 |
| 5.25 | 1.37 | 0.73 | 1.19 | 2.17 | 0.04 | 1.73 |
| 5.35 | 1.35 | 0.76 | 0.73 | 1.88 | 0.17 | 1.72 |
| 5.45 | 1.28 | 0.90 | 0.50 | 1.41 | 0.50 | 1.30 |
| 5.55 | 1.15 | 1.12 | 0.40 | 0.87 | 0.81 | 0.84 |
| 5.65 | 1.03 | 1.25 | 0.39 | 0.58 | 0.92 | 0.47 |
| 5.75 | 0.95 | 1.36 | 0.38 | 0.49 | 0.77 | 0.15 |
| 5.85 | 0.88 | 1.39 | 0.45 | 0.37 | 0.50 | 0.07 |
| 5.95 | 0.84 | 1.38 | 0.50 | 0.48 | 0.27 | 0.01 |

At 775 K:

| r (Å) | O–O | O–Cr | O–La | Cr–Cr | Cr–La | La–La |
| --- | --- | --- | --- | --- | --- | --- |
| 1.45 | 0 | 0.02 | 0 | 0 | 0 | 0 |
| 1.55 | 0 | 5.56 | 0 | 0 | 0 | 0 |
| 1.65 | 0 | 14.13 | 0 | 0 | 0 | 0 |
| 1.75 | 0 | 4.72 | 0 | 0 | 0 | 0 |
| 1.85 | 0 | 1.27 | 0 | 0 | 0 | 0 |
| 1.95 | 0 | 0.10 | 0 | 0 | 0 | 0 |
| 2.05 | 0 | 0.01 | 0 | 0 | 0 | 0 |
| 2.15 | 0 | 0 | 0.08 | 0 | 0 | 0 |
| 2.25 | 0.02 | 0 | 0.97 | 0 | 0 | 0 |
| 2.35 | 0.09 | 0 | 3.31 | 0 | 0 | 0 |
| 2.45 | 0.47 | 0 | 5.50 | 0 | 0 | 0 |
| 2.55 | 1.74 | 0 | 5.13 | 0 | 0 | 0 |
| 2.65 | 3.20 | 0 | 3.38 | 0 | 0 | 0 |
| 2.75 | 3.25 | 0.01 | 2.06 | 0 | 0 | 0 |
| 2.85 | 2.31 | 0.02 | 1.08 | 0.02 | 0 | 0 |
| 2.95 | 1.51 | 0.06 | 0.59 | 0.08 | 0 | 0 |
| 3.05 | 1.20 | 0.12 | 0.34 | 0.36 | 0.01 | 0 |
| 3.15 | 1.07 | 0.25 | 0.25 | 1.00 | 0.27 | 0 |
| 3.25 | 0.95 | 0.42 | 0.19 | 1.69 | 0.60 | 0 |
| 3.35 | 0.86 | 0.73 | 0.18 | 1.22 | 1.03 | 0 |
| 3.45 | 0.78 | 0.99 | 0.17 | 0.40 | 1.24 | 0 |
| 3.55 | 0.72 | 1.22 | 0.16 | 0.07 | 1.39 | 0 |
| 3.65 | 0.68 | 1.44 | 0.22 | 0.06 | 1.87 | 0 |
| 3.75 | 0.66 | 1.51 | 0.29 | 0.18 | 2.69 | 0 |
| 3.85 | 0.65 | 1.63 | 0.35 | 0.52 | 4.41 | 0 |
| 3.95 | 0.67 | 1.56 | 0.46 | 0.77 | 5.75 | 0 |
| 4.05 | 0.69 | 1.53 | 0.62 | 1.00 | 5.82 | 0 |
| 4.15 | 0.72 | 1.46 | 0.80 | 1.00 | 3.82 | 0.05 |
| 4.25 | 0.75 | 1.39 | 0.94 | 1.14 | 2.32 | 0.04 |
| 4.35 | 0.81 | 1.30 | 1.04 | 1.33 | 0.95 | 0.13 |
| 4.45 | 0.87 | 1.13 | 1.24 | 1.48 | 0.44 | 0.38 |
| 4.55 | 0.98 | 0.94 | 1.43 | 1.70 | 0.17 | 0.53 |
| 4.65 | 1.05 | 0.81 | 1.63 | 1.60 | 0.08 | 0.94 |
| 4.75 | 1.10 | 0.72 | 1.81 | 1.53 | 0.05 | 1.48 |
| 4.85 | 1.14 | 0.66 | 1.95 | 1.49 | 0.03 | 2.07 |
| 4.95 | 1.20 | 0.72 | 1.95 | 1.48 | 0.02 | 2.11 |
| 5.05 | 1.21 | 0.72 | 1.90 | 1.59 | 0.05 | 1.66 |
| 5.15 | 1.24 | 0.76 | 1.60 | 1.54 | 0.07 | 1.51 |
| 5.25 | 1.26 | 0.80 | 1.16 | 1.66 | 0.16 | 1.28 |
| 5.35 | 1.24 | 0.87 | 0.85 | 1.73 | 0.29 | 1.46 |
| 5.45 | 1.20 | 0.95 | 0.59 | 1.59 | 0.49 | 1.02 |
| 5.55 | 1.17 | 1.07 | 0.46 | 1.23 | 0.69 | 0.99 |
| 5.65 | 1.08 | 1.14 | 0.45 | 1.03 | 0.78 | 0.82 |
| 5.75 | 0.98 | 1.20 | 0.46 | 0.71 | 0.72 | 0.59 |
| 5.85 | 0.91 | 1.29 | 0.46 | 0.52 | 0.59 | 0.55 |
| 5.95 | 0.88 | 1.31 | 0.52 | 0.42 | 0.55 | 0.26 |

At 1000 K:

| r (Å) | O–O | O–Cr | O–La | Cr–Cr | Cr–La | La–La |
| --- | --- | --- | --- | --- | --- | --- |
| 1.45 | 0 | 0.09 | 0 | 0 | 0 | 0 |
| 1.55 | 0 | 6.05 | 0 | 0 | 0 | 0 |
| 1.65 | 0 | 13.31 | 0 | 0 | 0 | 0 |
| 1.75 | 0 | 4.82 | 0 | 0 | 0 | 0 |
| 1.85 | 0 | 1.45 | 0 | 0 | 0 | 0 |
| 1.95 | 0 | 0.21 | 0 | 0 | 0 | 0 |
| 2.05 | 0 | 0.01 | 0.03 | 0 | 0 | 0 |
| 2.15 | 0.01 | 0 | 0.28 | 0 | 0 | 0 |
| 2.25 | 0.04 | 0 | 1.51 | 0 | 0 | 0 |
| 2.35 | 0.19 | 0 | 3.48 | 0 | 0 | 0 |
| 2.45 | 0.71 | 0 | 4.41 | 0 | 0 | 0 |
| 2.55 | 1.85 | 0 | 4.20 | 0 | 0 | 0 |
| 2.65 | 2.91 | 0 | 3.08 | 0.01 | 0 | 0 |
| 2.75 | 2.97 | 0.02 | 2.03 | 0.01 | 0 | 0 |
| 2.85 | 2.25 | 0.05 | 1.28 | 0.09 | 0 | 0 |
| 2.95 | 1.51 | 0.11 | 0.78 | 0.22 | 0.01 | 0 |
| 3.05 | 1.18 | 0.23 | 0.52 | 0.45 | 0.06 | 0 |
| 3.15 | 1.03 | 0.35 | 0.38 | 1.01 | 0.36 | 0 |
| 3.25 | 0.94 | 0.51 | 0.30 | 1.32 | 0.72 | 0 |
| 3.35 | 0.87 | 0.71 | 0.26 | 1.03 | 1.06 | 0 |
| 3.45 | 0.82 | 0.94 | 0.23 | 0.57 | 1.34 | 0 |
| 3.55 | 0.78 | 1.11 | 0.26 | 0.18 | 1.60 | 0 |
| 3.65 | 0.74 | 1.24 | 0.30 | 0.12 | 2.05 | 0 |
| 3.75 | 0.71 | 1.38 | 0.35 | 0.25 | 2.98 | 0 |
| 3.85 | 0.69 | 1.48 | 0.44 | 0.38 | 4.33 | 0.02 |
| 3.95 | 0.69 | 1.48 | 0.50 | 0.69 | 4.88 | 0.02 |
| 4.05 | 0.68 | 1.47 | 0.65 | 0.88 | 4.58 | 0.08 |
| 4.15 | 0.71 | 1.49 | 0.76 | 0.98 | 3.47 | 0.17 |
| 4.25 | 0.76 | 1.43 | 0.93 | 1.28 | 2.12 | 0.35 |
| 4.35 | 0.81 | 1.36 | 1.01 | 1.43 | 1.19 | 0.48 |
| 4.45 | 0.89 | 1.23 | 1.22 | 1.48 | 0.73 | 0.62 |
| 4.55 | 0.96 | 1.04 | 1.46 | 1.68 | 0.42 | 0.91 |
| 4.65 | 1.04 | 0.94 | 1.55 | 1.60 | 0.26 | 1.20 |
| 4.75 | 1.10 | 0.81 | 1.75 | 1.68 | 0.20 | 1.58 |
| 4.85 | 1.14 | 0.77 | 1.91 | 1.51 | 0.18 | 1.29 |
| 4.95 | 1.18 | 0.74 | 1.91 | 1.58 | 0.18 | 1.51 |
| 5.05 | 1.23 | 0.74 | 1.78 | 1.47 | 0.17 | 1.46 |
| 5.15 | 1.23 | 0.74 | 1.55 | 1.57 | 0.22 | 1.22 |
| 5.25 | 1.23 | 0.79 | 1.25 | 1.51 | 0.31 | 1.17 |
| 5.35 | 1.21 | 0.83 | 0.93 | 1.53 | 0.39 | 1.01 |
| 5.45 | 1.19 | 0.90 | 0.71 | 1.37 | 0.53 | 0.86 |
| 5.55 | 1.12 | 1.00 | 0.57 | 1.16 | 0.65 | 0.79 |
| 5.65 | 1.05 | 1.09 | 0.53 | 1.05 | 0.71 | 0.72 |
| 5.75 | 0.98 | 1.17 | 0.52 | 0.86 | 0.74 | 0.81 |
| 5.85 | 0.94 | 1.22 | 0.51 | 0.67 | 0.76 | 0.59 |
| 5.95 | 0.90 | 1.27 | 0.55 | 0.61 | 0.79 | 0.51 |

At 1250 K:

| r (Å) | O–O | O–Cr | O–La | Cr–Cr | Cr–La | La–La |
| --- | --- | --- | --- | --- | --- | --- |
| 1.45 | 0 | 0.16 | 0 | 0 | 0 | 0 |
| 1.55 | 0 | 6.26 | 0 | 0 | 0 | 0 |
| 1.65 | 0 | 12.65 | 0 | 0 | 0 | 0 |
| 1.75 | 0 | 5.48 | 0 | 0 | 0 | 0 |
| 1.85 | 0 | 1.61 | 0 | 0 | 0 | 0 |
| 1.95 | 0 | 0.28 | 0 | 0 | 0 | 0 |
| 2.05 | 0 | 0.03 | 0.09 | 0 | 0 | 0 |
| 2.15 | 0.02 | 0 | 0.48 | 0 | 0 | 0 |
| 2.25 | 0.08 | 0 | 1.94 | 0 | 0 | 0 |
| 2.35 | 0.24 | 0 | 3.50 | 0 | 0 | 0 |
| 2.45 | 0.89 | 0 | 4.15 | 0 | 0 | 0 |
| 2.55 | 1.86 | 0.01 | 3.75 | 0 | 0 | 0 |
| 2.65 | 2.77 | 0.01 | 2.82 | 0 | 0 | 0 |
| 2.75 | 2.78 | 0.04 | 1.96 | 0.05 | 0 | 0 |
| 2.85 | 2.19 | 0.08 | 1.24 | 0.08 | 0 | 0 |
| 2.95 | 1.54 | 0.13 | 0.82 | 0.30 | 0.03 | 0 |
| 3.05 | 1.16 | 0.22 | 0.60 | 0.63 | 0.17 | 0 |
| 3.15 | 1.01 | 0.37 | 0.45 | 1.12 | 0.66 | 0 |
| 3.25 | 0.92 | 0.52 | 0.35 | 1.14 | 1.01 | 0 |
| 3.35 | 0.84 | 0.71 | 0.32 | 0.93 | 1.34 | 0 |
| 3.45 | 0.82 | 0.90 | 0.30 | 0.58 | 1.52 | 0 |
| 3.55 | 0.79 | 1.05 | 0.31 | 0.22 | 1.71 | 0 |
| 3.65 | 0.75 | 1.17 | 0.33 | 0.13 | 2.21 | 0.02 |
| 3.75 | 0.74 | 1.27 | 0.37 | 0.20 | 3.22 | 0.02 |
| 3.85 | 0.73 | 1.35 | 0.47 | 0.39 | 3.90 | 0.02 |
| 3.95 | 0.71 | 1.38 | 0.56 | 0.56 | 4.61 | 0.09 |
| 4.05 | 0.72 | 1.40 | 0.65 | 0.74 | 4.02 | 0.22 |
| 4.15 | 0.76 | 1.41 | 0.80 | 0.87 | 2.87 | 0.21 |
| 4.25 | 0.79 | 1.41 | 0.93 | 1.13 | 1.88 | 0.36 |
| 4.35 | 0.83 | 1.36 | 1.12 | 1.25 | 1.07 | 0.74 |
| 4.45 | 0.89 | 1.23 | 1.24 | 1.45 | 0.64 | 0.76 |
| 4.55 | 0.94 | 1.13 | 1.42 | 1.49 | 0.45 | 0.97 |
| 4.65 | 1.03 | 0.99 | 1.61 | 1.59 | 0.28 | 1.26 |
| 4.75 | 1.10 | 0.90 | 1.76 | 1.67 | 0.26 | 1.23 |
| 4.85 | 1.12 | 0.85 | 1.78 | 1.63 | 0.18 | 1.18 |
| 4.95 | 1.18 | 0.80 | 1.76 | 1.64 | 0.23 | 1.35 |
| 5.05 | 1.20 | 0.81 | 1.67 | 1.62 | 0.28 | 1.35 |
| 5.15 | 1.19 | 0.80 | 1.43 | 1.51 | 0.33 | 1.25 |
| 5.25 | 1.22 | 0.84 | 1.18 | 1.50 | 0.40 | 0.90 |
| 5.35 | 1.17 | 0.85 | 0.92 | 1.38 | 0.51 | 0.77 |
| 5.45 | 1.13 | 0.95 | 0.73 | 1.27 | 0.62 | 0.89 |
| 5.55 | 1.12 | 1.02 | 0.60 | 1.28 | 0.69 | 0.79 |
| 5.65 | 1.04 | 1.08 | 0.59 | 1.05 | 0.77 | 0.87 |
| 5.75 | 1.02 | 1.14 | 0.53 | 0.98 | 0.73 | 0.63 |
| 5.85 | 0.98 | 1.18 | 0.56 | 0.83 | 0.86 | 0.76 |
| 5.95 | 0.93 | 1.23 | 0.53 | 0.81 | 0.75 | 0.78 |

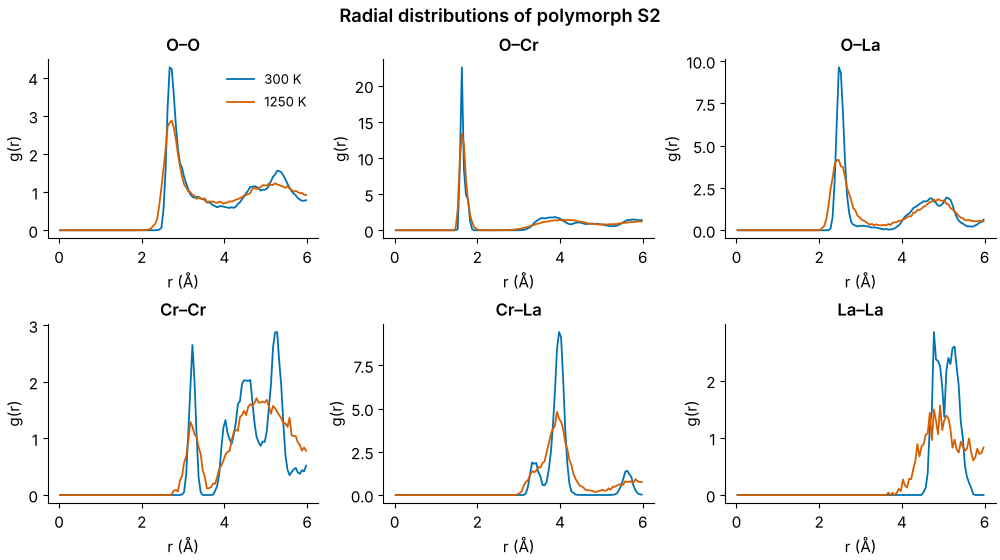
The radial distribution of each pair of elements in polymorph S2, at 300 and 1250 K.

The number of neighbours is the integral of 4πr²ρ g(r) out to the minimum after the first peak, on the finer steps. A peak under 0.8 doesn't count, and a pair is left out unless g(r), smoothed, then falls to under 1 and under 0.6 of the peak within the range gathered.

| T (K) | Pair | Peak (Å) | Height | Minimum (Å) | Of the second round the first | Of the first round the second |
| --- | --- | --- | --- | --- | --- | --- |
| 300 | O–O | 2.68 | 4.3 | 4.15 | 12.21 | 12.21 |
| 550 | O–O | 2.73 | 3.8 | 4.05 | 11.43 | 11.43 |
| 775 | O–O | 2.73 | 3.5 | 3.85 | 9.95 | 9.95 |
| 1000 | O–O | 2.73 | 3.2 | 3.95 | 10.50 | 10.50 |
| 1250 | O–O | 2.73 | 2.9 | 4.00 | 10.53 | 10.53 |
| 300 | O–Cr | 1.62 | 22.5 | 2.10 | 1.11 | 4.00 |
| 550 | O–Cr | 1.62 | 18.5 | 2.15 | 1.11 | 4.00 |
| 775 | O–Cr | 1.62 | 16.9 | 2.20 | 1.11 | 4.00 |
| 1000 | O–Cr | 1.62 | 15.2 | 2.25 | 1.11 | 4.00 |
| 1250 | O–Cr | 1.62 | 13.4 | 2.30 | 1.11 | 4.00 |
| 300 | O–La | 2.48 | 9.6 | 3.70 | 1.00 | 8.99 |
| 550 | O–La | 2.53 | 6.9 | 3.55 | 0.98 | 8.83 |
| 775 | O–La | 2.48 | 5.9 | 3.50 | 0.97 | 8.72 |
| 1000 | O–La | 2.48 | 4.5 | 3.45 | 0.94 | 8.50 |
| 1250 | O–La | 2.48 | 4.2 | 3.55 | 0.94 | 8.49 |
| 300 | Cr–Cr | 3.23 | 2.7 | 3.60 | 0.80 | 0.80 |
| 550 | Cr–Cr | 3.23 | 2.0 | 3.65 | 0.80 | 0.80 |
| 775 | Cr–Cr | 3.28 | 1.7 | 3.65 | 0.81 | 0.81 |
| 1000 | Cr–Cr | 3.28 | 1.3 | 3.65 | 0.81 | 0.81 |
| 1250 | Cr–Cr | 3.18 | 1.3 | 3.70 | 0.83 | 0.83 |
| 300 | Cr–La | 3.33 | 1.9 | 3.65 | 0.41 | 1.02 |
| 550 | Cr–La | 3.98 | 7.1 | 4.90 | 3.20 | 8.00 |
| 775 | Cr–La | 4.03 | 6.1 | 4.95 | 3.18 | 7.96 |
| 1000 | Cr–La | 4.03 | 4.9 | 5.00 | 3.15 | 7.87 |
| 1250 | Cr–La | 3.93 | 4.8 | 4.90 | 2.94 | 7.36 |
| 1250 | La–La | 4.93 | 1.6 | 5.80 | 2.39 | 2.39 |

### Vibrational spectra

Each element's spectrum is the power of the Fourier transform of its velocities, in overlapping windows of 4 ps, with the frequencies corrected for the time step. For comparison the 900 harmonic modes of the same box were found at 0 K by finite displacements, up to 31.2 THz, and none is imaginary beyond 0.3i THz. The difference between the two is from expansion and anharmonic motion.

The spectrum of O in 1/THz, smoothed by a Gaussian of σ = 0.30 THz, up to 35.8 THz and without the empty rows:

| THz | Harmonic | 300 K | 550 K | 775 K | 1000 K | 1250 K |
| --- | --- | --- | --- | --- | --- | --- |
| 0.25 | 0.003 | 0.002 | 0.003 | 0.008 | 0.011 | 0.015 |
| 0.75 | 0.012 | 0.012 | 0.014 | 0.024 | 0.028 | 0.034 |
| 1.25 | 0.024 | 0.026 | 0.031 | 0.044 | 0.049 | 0.054 |
| 1.75 | 0.039 | 0.042 | 0.050 | 0.056 | 0.064 | 0.068 |
| 2.25 | 0.058 | 0.058 | 0.065 | 0.066 | 0.075 | 0.074 |
| 2.75 | 0.070 | 0.071 | 0.081 | 0.078 | 0.080 | 0.076 |
| 3.25 | 0.085 | 0.087 | 0.093 | 0.081 | 0.079 | 0.074 |
| 3.75 | 0.087 | 0.082 | 0.082 | 0.076 | 0.070 | 0.067 |
| 4.25 | 0.068 | 0.064 | 0.066 | 0.065 | 0.060 | 0.057 |
| 4.75 | 0.061 | 0.056 | 0.054 | 0.051 | 0.049 | 0.046 |
| 5.25 | 0.053 | 0.049 | 0.042 | 0.037 | 0.038 | 0.037 |
| 5.75 | 0.042 | 0.036 | 0.032 | 0.030 | 0.031 | 0.033 |
| 6.25 | 0.027 | 0.025 | 0.030 | 0.030 | 0.033 | 0.036 |
| 6.75 | 0.035 | 0.043 | 0.045 | 0.042 | 0.042 | 0.045 |
| 7.25 | 0.087 | 0.072 | 0.062 | 0.051 | 0.047 | 0.048 |
| 7.75 | 0.053 | 0.053 | 0.051 | 0.044 | 0.042 | 0.039 |
| 8.25 | 0.031 | 0.030 | 0.030 | 0.031 | 0.031 | 0.030 |
| 8.75 | 0.010 | 0.015 | 0.018 | 0.023 | 0.027 | 0.029 |
| 9.25 | 0.010 | 0.016 | 0.022 | 0.031 | 0.037 | 0.041 |
| 9.75 | 0.041 | 0.048 | 0.051 | 0.057 | 0.063 | 0.063 |
| 10.25 | 0.076 | 0.094 | 0.085 | 0.096 | 0.094 | 0.090 |
| 10.75 | 0.137 | 0.154 | 0.133 | 0.140 | 0.124 | 0.116 |
| 11.25 | 0.176 | 0.170 | 0.153 | 0.132 | 0.118 | 0.107 |
| 11.75 | 0.110 | 0.100 | 0.091 | 0.075 | 0.074 | 0.067 |
| 12.25 | 0.024 | 0.028 | 0.030 | 0.033 | 0.037 | 0.037 |
| 12.75 | 0.003 | 0.012 | 0.016 | 0.019 | 0.022 | 0.024 |
| 13.25 | 0.011 | 0.013 | 0.013 | 0.013 | 0.015 | 0.017 |
| 13.75 | 0.016 | 0.009 | 0.007 | 0.007 | 0.010 | 0.011 |
| 14.25 | 0.004 | 0.003 | 0.004 | 0.005 | 0.007 | 0.008 |
| 14.75 | 0.000 | 0.002 | 0.003 | 0.004 | 0.006 | 0.007 |
| 15.25 | 0.000 | 0.001 | 0.003 | 0.005 | 0.006 | 0.007 |
| 15.75 | 0.000 | 0.002 | 0.005 | 0.008 | 0.008 | 0.007 |
| 16.25 | 0.002 | 0.009 | 0.011 | 0.011 | 0.008 | 0.007 |
| 16.75 | 0.017 | 0.016 | 0.012 | 0.008 | 0.006 | 0.007 |
| 17.25 | 0.019 | 0.009 | 0.005 | 0.004 | 0.005 | 0.005 |
| 17.75 | 0.003 | 0.002 | 0.002 | 0.003 | 0.004 | 0.004 |
| 18.25 | 0.000 | 0.001 | 0.002 | 0.002 | 0.003 | 0.004 |
| 18.75 | 0.000 | 0.001 | 0.001 | 0.002 | 0.002 | 0.003 |
| 19.25 | 0.000 | 0.001 | 0.001 | 0.002 | 0.002 | 0.003 |
| 19.75 | 0.000 | 0.001 | 0.001 | 0.002 | 0.002 | 0.003 |
| 20.25 | 0.000 | 0.001 | 0.001 | 0.002 | 0.003 | 0.004 |
| 20.75 | 0.000 | 0.001 | 0.001 | 0.002 | 0.004 | 0.005 |
| 21.25 | 0.000 | 0.001 | 0.002 | 0.003 | 0.006 | 0.007 |
| 21.75 | 0.000 | 0.002 | 0.004 | 0.006 | 0.009 | 0.010 |
| 22.25 | 0.003 | 0.007 | 0.009 | 0.010 | 0.012 | 0.012 |
| 22.75 | 0.014 | 0.015 | 0.014 | 0.015 | 0.014 | 0.013 |
| 23.25 | 0.017 | 0.019 | 0.017 | 0.016 | 0.015 | 0.013 |
| 23.75 | 0.024 | 0.020 | 0.017 | 0.015 | 0.015 | 0.014 |
| 24.25 | 0.016 | 0.011 | 0.012 | 0.014 | 0.014 | 0.015 |
| 24.75 | 0.005 | 0.008 | 0.012 | 0.013 | 0.014 | 0.018 |
| 25.25 | 0.007 | 0.011 | 0.014 | 0.014 | 0.017 | 0.023 |
| 25.75 | 0.023 | 0.016 | 0.015 | 0.016 | 0.024 | 0.032 |
| 26.25 | 0.021 | 0.014 | 0.015 | 0.024 | 0.036 | 0.043 |
| 26.75 | 0.008 | 0.015 | 0.023 | 0.041 | 0.052 | 0.052 |
| 27.25 | 0.019 | 0.040 | 0.053 | 0.067 | 0.062 | 0.053 |
| 27.75 | 0.060 | 0.075 | 0.077 | 0.074 | 0.055 | 0.043 |
| 28.25 | 0.091 | 0.078 | 0.072 | 0.055 | 0.036 | 0.032 |
| 28.75 | 0.075 | 0.058 | 0.043 | 0.029 | 0.025 | 0.028 |
| 29.25 | 0.042 | 0.024 | 0.021 | 0.025 | 0.026 | 0.028 |
| 29.75 | 0.012 | 0.023 | 0.033 | 0.028 | 0.022 | 0.021 |
| 30.25 | 0.036 | 0.029 | 0.025 | 0.016 | 0.011 | 0.010 |
| 30.75 | 0.026 | 0.014 | 0.008 | 0.006 | 0.004 | 0.005 |
| 31.25 | 0.006 | 0.003 | 0.002 | 0.002 | 0.002 | 0.003 |
| 31.75 | 0.000 | 0.001 | 0.001 | 0.001 | 0.002 | 0.002 |
| 32.25 | 0.000 | 0.000 | 0.001 | 0.001 | 0.001 | 0.001 |
| 32.75 | 0.000 | 0.000 | 0.001 | 0.001 | 0.001 | 0.001 |
| 33.25 | 0.000 | 0.000 | 0.000 | 0.001 | 0.001 | 0.001 |
| 33.75 | 0.000 | 0.000 | 0.000 | 0.000 | 0.000 | 0.001 |

The spectrum of Cr in 1/THz, smoothed by a Gaussian of σ = 0.30 THz, up to 35.8 THz and without the empty rows:

| THz | Harmonic | 300 K | 550 K | 775 K | 1000 K | 1250 K |
| --- | --- | --- | --- | --- | --- | --- |
| 0.25 | 0.008 | 0.003 | 0.004 | 0.010 | 0.015 | 0.020 |
| 0.75 | 0.020 | 0.019 | 0.023 | 0.034 | 0.044 | 0.055 |
| 1.25 | 0.043 | 0.046 | 0.054 | 0.069 | 0.082 | 0.089 |
| 1.75 | 0.072 | 0.074 | 0.086 | 0.085 | 0.100 | 0.102 |
| 2.25 | 0.096 | 0.091 | 0.099 | 0.093 | 0.105 | 0.101 |
| 2.75 | 0.100 | 0.096 | 0.109 | 0.101 | 0.101 | 0.096 |
| 3.25 | 0.109 | 0.110 | 0.115 | 0.098 | 0.093 | 0.083 |
| 3.75 | 0.107 | 0.098 | 0.093 | 0.083 | 0.077 | 0.069 |
| 4.25 | 0.079 | 0.073 | 0.068 | 0.066 | 0.060 | 0.056 |
| 4.75 | 0.061 | 0.059 | 0.053 | 0.050 | 0.046 | 0.043 |
| 5.25 | 0.050 | 0.045 | 0.037 | 0.035 | 0.034 | 0.034 |
| 5.75 | 0.038 | 0.029 | 0.026 | 0.027 | 0.028 | 0.029 |
| 6.25 | 0.019 | 0.020 | 0.024 | 0.026 | 0.029 | 0.031 |
| 6.75 | 0.018 | 0.030 | 0.034 | 0.035 | 0.035 | 0.039 |
| 7.25 | 0.049 | 0.049 | 0.046 | 0.042 | 0.038 | 0.039 |
| 7.75 | 0.039 | 0.041 | 0.040 | 0.034 | 0.032 | 0.029 |
| 8.25 | 0.032 | 0.027 | 0.025 | 0.022 | 0.022 | 0.020 |
| 8.75 | 0.012 | 0.012 | 0.013 | 0.013 | 0.015 | 0.015 |
| 9.25 | 0.003 | 0.007 | 0.009 | 0.011 | 0.014 | 0.015 |
| 9.75 | 0.012 | 0.014 | 0.015 | 0.017 | 0.020 | 0.023 |
| 10.25 | 0.035 | 0.041 | 0.036 | 0.043 | 0.042 | 0.044 |
| 10.75 | 0.079 | 0.091 | 0.077 | 0.084 | 0.075 | 0.071 |
| 11.25 | 0.106 | 0.111 | 0.099 | 0.089 | 0.078 | 0.072 |
| 11.75 | 0.073 | 0.071 | 0.065 | 0.055 | 0.053 | 0.050 |
| 12.25 | 0.019 | 0.022 | 0.024 | 0.027 | 0.030 | 0.031 |
| 12.75 | 0.001 | 0.008 | 0.012 | 0.017 | 0.020 | 0.023 |
| 13.25 | 0.004 | 0.008 | 0.010 | 0.012 | 0.015 | 0.018 |
| 13.75 | 0.007 | 0.006 | 0.007 | 0.009 | 0.012 | 0.014 |
| 14.25 | 0.002 | 0.003 | 0.005 | 0.007 | 0.011 | 0.012 |
| 14.75 | 0.000 | 0.003 | 0.005 | 0.009 | 0.013 | 0.013 |
| 15.25 | 0.000 | 0.003 | 0.007 | 0.015 | 0.018 | 0.016 |
| 15.75 | 0.000 | 0.007 | 0.016 | 0.029 | 0.024 | 0.019 |
| 16.25 | 0.006 | 0.029 | 0.037 | 0.037 | 0.022 | 0.018 |
| 16.75 | 0.053 | 0.052 | 0.036 | 0.022 | 0.015 | 0.014 |
| 17.25 | 0.054 | 0.025 | 0.013 | 0.009 | 0.009 | 0.010 |
| 17.75 | 0.007 | 0.005 | 0.004 | 0.005 | 0.006 | 0.006 |
| 18.25 | 0.000 | 0.002 | 0.002 | 0.003 | 0.004 | 0.005 |
| 18.75 | 0.000 | 0.001 | 0.002 | 0.002 | 0.003 | 0.004 |
| 19.25 | 0.000 | 0.001 | 0.002 | 0.002 | 0.003 | 0.004 |
| 19.75 | 0.000 | 0.001 | 0.001 | 0.002 | 0.003 | 0.004 |
| 20.25 | 0.000 | 0.001 | 0.001 | 0.002 | 0.004 | 0.004 |
| 20.75 | 0.000 | 0.001 | 0.002 | 0.002 | 0.005 | 0.006 |
| 21.25 | 0.000 | 0.001 | 0.002 | 0.004 | 0.007 | 0.008 |
| 21.75 | 0.000 | 0.002 | 0.004 | 0.006 | 0.010 | 0.011 |
| 22.25 | 0.003 | 0.008 | 0.010 | 0.012 | 0.014 | 0.014 |
| 22.75 | 0.016 | 0.018 | 0.016 | 0.017 | 0.017 | 0.015 |
| 23.25 | 0.021 | 0.024 | 0.021 | 0.019 | 0.017 | 0.016 |
| 23.75 | 0.030 | 0.025 | 0.020 | 0.017 | 0.017 | 0.016 |
| 24.25 | 0.019 | 0.013 | 0.014 | 0.015 | 0.016 | 0.016 |
| 24.75 | 0.006 | 0.009 | 0.011 | 0.014 | 0.016 | 0.018 |
| 25.25 | 0.006 | 0.009 | 0.013 | 0.013 | 0.018 | 0.023 |
| 25.75 | 0.014 | 0.015 | 0.016 | 0.016 | 0.024 | 0.031 |
| 26.25 | 0.028 | 0.017 | 0.016 | 0.024 | 0.035 | 0.042 |
| 26.75 | 0.014 | 0.014 | 0.020 | 0.041 | 0.053 | 0.055 |
| 27.25 | 0.008 | 0.031 | 0.050 | 0.071 | 0.067 | 0.059 |
| 27.75 | 0.052 | 0.084 | 0.089 | 0.084 | 0.060 | 0.049 |
| 28.25 | 0.106 | 0.098 | 0.084 | 0.061 | 0.041 | 0.039 |
| 28.75 | 0.097 | 0.066 | 0.045 | 0.033 | 0.032 | 0.038 |
| 29.25 | 0.045 | 0.025 | 0.026 | 0.034 | 0.035 | 0.038 |
| 29.75 | 0.015 | 0.032 | 0.047 | 0.039 | 0.031 | 0.028 |
| 30.25 | 0.052 | 0.043 | 0.036 | 0.023 | 0.015 | 0.013 |
| 30.75 | 0.039 | 0.020 | 0.010 | 0.008 | 0.005 | 0.005 |
| 31.25 | 0.008 | 0.004 | 0.002 | 0.003 | 0.002 | 0.003 |
| 31.75 | 0.001 | 0.001 | 0.001 | 0.001 | 0.002 | 0.002 |
| 32.25 | 0.000 | 0.000 | 0.001 | 0.001 | 0.001 | 0.001 |
| 32.75 | 0.000 | 0.000 | 0.001 | 0.001 | 0.001 | 0.001 |
| 33.25 | 0.000 | 0.000 | 0.000 | 0.001 | 0.001 | 0.001 |
| 33.75 | 0.000 | 0.000 | 0.000 | 0.000 | 0.000 | 0.001 |

The spectrum of La in 1/THz, smoothed by a Gaussian of σ = 0.30 THz, up to 35.8 THz and without the empty rows:

| THz | Harmonic | 300 K | 550 K | 775 K | 1000 K | 1250 K |
| --- | --- | --- | --- | --- | --- | --- |
| 0.25 | 0.027 | 0.016 | 0.015 | 0.026 | 0.032 | 0.044 |
| 0.75 | 0.075 | 0.065 | 0.065 | 0.087 | 0.105 | 0.133 |
| 1.25 | 0.101 | 0.111 | 0.130 | 0.172 | 0.205 | 0.219 |
| 1.75 | 0.179 | 0.195 | 0.215 | 0.213 | 0.239 | 0.250 |
| 2.25 | 0.236 | 0.236 | 0.232 | 0.227 | 0.251 | 0.241 |
| 2.75 | 0.191 | 0.198 | 0.213 | 0.243 | 0.242 | 0.223 |
| 3.25 | 0.155 | 0.206 | 0.227 | 0.241 | 0.201 | 0.191 |
| 3.75 | 0.197 | 0.227 | 0.232 | 0.206 | 0.173 | 0.162 |
| 4.25 | 0.198 | 0.208 | 0.206 | 0.161 | 0.147 | 0.133 |
| 4.75 | 0.206 | 0.176 | 0.151 | 0.126 | 0.113 | 0.101 |
| 5.25 | 0.151 | 0.118 | 0.095 | 0.086 | 0.080 | 0.077 |
| 5.75 | 0.089 | 0.075 | 0.063 | 0.059 | 0.054 | 0.055 |
| 6.25 | 0.056 | 0.047 | 0.042 | 0.040 | 0.036 | 0.037 |
| 6.75 | 0.027 | 0.029 | 0.029 | 0.026 | 0.025 | 0.026 |
| 7.25 | 0.026 | 0.024 | 0.020 | 0.019 | 0.019 | 0.021 |
| 7.75 | 0.027 | 0.019 | 0.016 | 0.014 | 0.015 | 0.016 |
| 8.25 | 0.015 | 0.012 | 0.011 | 0.010 | 0.011 | 0.012 |
| 8.75 | 0.004 | 0.005 | 0.006 | 0.007 | 0.008 | 0.009 |
| 9.25 | 0.001 | 0.003 | 0.004 | 0.004 | 0.005 | 0.006 |
| 9.75 | 0.003 | 0.003 | 0.003 | 0.003 | 0.004 | 0.005 |
| 10.25 | 0.003 | 0.003 | 0.003 | 0.003 | 0.004 | 0.004 |
| 10.75 | 0.003 | 0.004 | 0.003 | 0.004 | 0.004 | 0.004 |
| 11.25 | 0.005 | 0.005 | 0.004 | 0.004 | 0.004 | 0.004 |
| 11.75 | 0.005 | 0.004 | 0.003 | 0.003 | 0.003 | 0.003 |
| 12.25 | 0.002 | 0.002 | 0.002 | 0.002 | 0.002 | 0.002 |
| 12.75 | 0.000 | 0.001 | 0.001 | 0.001 | 0.002 | 0.002 |
| 13.25 | 0.000 | 0.001 | 0.001 | 0.001 | 0.001 | 0.002 |
| 13.75 | 0.001 | 0.001 | 0.001 | 0.001 | 0.001 | 0.001 |
| 14.25 | 0.000 | 0.000 | 0.000 | 0.001 | 0.001 | 0.001 |
| 14.75 | 0.000 | 0.000 | 0.000 | 0.000 | 0.001 | 0.001 |
| 15.25 | 0.000 | 0.000 | 0.000 | 0.000 | 0.001 | 0.001 |
| 15.75 | 0.000 | 0.000 | 0.000 | 0.000 | 0.000 | 0.001 |
| 16.25 | 0.000 | 0.000 | 0.000 | 0.000 | 0.000 | 0.001 |
| 23.75 | 0.001 | 0.000 | 0.000 | 0.000 | 0.000 | 0.000 |

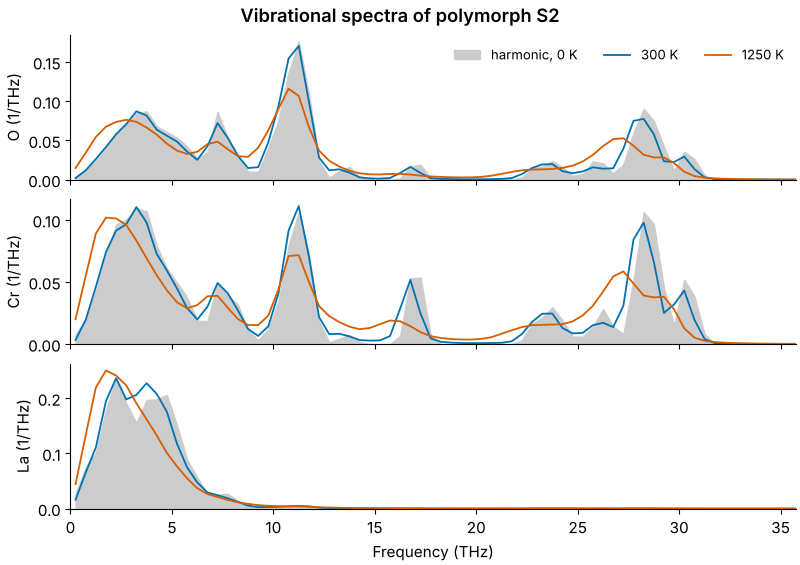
Each element's vibrational spectrum in polymorph S2, from its velocities at 300 and 1250 K, over the harmonic spectrum of the same box at 0 K (grey). Each curve has an area of 1.

Each element's mean frequency is the first moment of its spectrum before smoothing, from 0.2 THz to a quarter above the highest harmonic mode. Broad tails count in it, so it can rise while the peaks fall. The table has it in THz, with the error from the scatter between parts of the run, and its change from the harmonic one.

| Element | Harmonic | 300 K | 550 K | 775 K | 1000 K | 1250 K |
| --- | --- | --- | --- | --- | --- | --- |
| O | 12.68 | 12.50 ± 0.19 (−1.4%) | 12.41 ± 0.18 (−2.1%) | 12.35 ± 0.07 (−2.6%) | 12.08 ± 0.15 (−4.7%) | 12.08 ± 0.06 (−4.7%) |
| Cr | 12.91 | 12.83 ± 0.26 (−0.6%) | 12.63 ± 0.19 (−2.2%) | 12.63 ± 0.14 (−2.2%) | 12.20 ± 0.17 (−5.5%) | 12.21 ± 0.09 (−5.4%) |
| La | 3.68 | 3.64 ± 0.05 (−1.1%) | 3.52 ± 0.02 (−4.2%) | 3.37 ± 0.04 (−8.3%) | 3.26 ± 0.01 (−11.4%) | 3.20 ± 0.05 (−12.8%) |

In the heating the potential warned, for 28% of the configurations, that its answers are less reliable.

In the runs beside the melt the potential warned, for 14% of the configurations, that its answers are less reliable.

In the runs at fixed temperatures the potential warned, for 7% of the configurations, that its answers are less reliable.

## Core-level photoemission of La2Cr5O18, polymorph S2

A core electron's binding energy is the cost of taking it out, and has two parts. The first is the depth of its level in the ground state, which follows the electrostatic potential at the atom. The second is the energy that the other electrons gain as they screen the hole. The second's change between crystals can outweigh the first's, so both are calculated. What the hole adds to the depth is E(hole) − E(ground) + the level in that supercell + the images' correction, or in a metal less the Fermi level in place of that correction. Softer PAW files move the zero of all levels, so a supercell's level differs from that in the crystal's own cell.

The depths come from the crystal's own cell, in r²SCAN at a cutoff of 500 eV, on the structure that r²SCAN+rVV10 relaxed. They are repeated in LAK, a meta-GGA of another design, for an error bar. A level includes exchange and correlation, and feels the potential over its own shell, so its shifts differ from shell to shell, and from those of the electrostatic potential at the core. The holes are made one at a time in supercells, in the same functional at 450 eV with the atoms held, and with softer PAW files for the atoms that only screen. They are made on sites that are picked to differ in depth and in neighbours, and each other site takes the screening of the one that is most like it in both.

Every energy with a hole holds a constant of that atom's PAW file, so the sums below aren't binding energies, and only their differences between crystals or sites have meaning. Each crystal's energies are counted from its own valence top, or from its Fermi level if it has no gap. A spectrometer counts from the Fermi level, whose place in a gap depends on the sample, so a measurement would shift all of one insulator's lines together, and their spacings are the safer test. Spin–orbit partners, multiplets and satellites aren't calculated.

Polymorph S2 has the space group Cm and 25 atoms in its cell. Taken as metals: CrO2.

Spins in CrO2 are parallel (ferromagnetic), as relaxed, which need not be the lowest order; in O2 are parallel (ferromagnetic), as relaxed, which need not be the lowest order. No phase here has a Hubbard U.

For reference, La2Cr3O12, CrO2 and O2 are relaxed in the same way and put through the same calculation. They made up the lowest mixture of competing phases at 0 K in the learned potential of the structure search. DFT may favour another mixture, so a sample that split could hold other phases, with other spectra.

### La2Cr5O18, polymorph S2

Within 0.02 Å its space group is Cm, and its cell of 25 atoms has these vectors in Å, which fix x, y and z: a₁ = (-1.9547, 0.0000, 4.7351); a₂ = (6.3965, -6.2281, 0.0073); a₃ = (6.3965, 6.2281, 0.0073). Each atom's number in VASP's tables for this cell (a supercell has its own), its site and its fractional coordinates are:

```
  1 O1    0.52636 0.55072 0.29231
  2 O2    0.11428 0.67824 0.95485
  3 O3    0.27277 0.50714 0.73216
  4 O4    0.14286 0.36553 0.06268
  5 O4    0.14286 0.06268 0.36553
  6 O2    0.11428 0.95485 0.67824
  7 O5    0.49011 0.86529 0.18427
  8 O6    0.54044 0.80570 0.80570
  9 O7    0.66377 0.47419 0.04547
 10 O8    0.96064 0.18732 0.76638
 11 O7    0.66377 0.04547 0.47418
 12 O8    0.96064 0.76639 0.18732
 13 O3    0.27277 0.73216 0.50714
 14 O9    0.55964 0.25445 0.25445
 15 O1    0.52636 0.29231 0.55072
 16 O5    0.49011 0.18427 0.86529
 17 O10   0.10269 0.98404 0.98404
 18 O11   0.73543 0.64162 0.64162
 19 Cr1   0.47063 0.16113 0.41579
 20 Cr2   0.16756 0.07777 0.81896
 21 Cr1   0.47063 0.41579 0.16113
 22 Cr2   0.16756 0.81896 0.07777
 23 Cr3   0.44374 0.67308 0.67308
 24 La1   0.82459 0.42262 0.81237
 25 La1   0.82459 0.81237 0.42262
```

| Site | Atoms in the cell | Neighbours (within 1.2 times either atom's nearest, as they are or scaled by covalent radii, with no atom but hydrogen between; a cation among anions lists only those) |
| --- | --- | --- |
| O1 | 2 | 1 Cr at 1.62 Å; 1 La at 2.52 Å |
| O2 | 2 | 1 Cr at 1.61 Å; 1 La at 2.51 Å |
| O3 | 2 | 1 Cr at 1.66 Å; 1 La at 2.51 Å |
| O4 | 2 | 1 Cr at 1.61 Å; 1 La at 2.51 Å |
| O5 | 2 | 1 Cr at 1.61 Å; 1 La at 2.47 Å |
| O6 | 1 | 1 Cr at 1.58 Å |
| O7 | 2 | 1 Cr at 1.60 Å; 1 La at 2.53 Å |
| O8 | 2 | 1 Cr at 1.60 Å; 1 La at 2.46 Å |
| O9 | 1 | 2 Cr at 1.75 Å |
| O10 | 1 | 2 Cr at 1.74 Å |
| O11 | 1 | 1 Cr at 1.69 Å; 2 La at 2.51 Å |
| Cr1 | 2 | 4 O at 1.60–1.75 Å |
| Cr2 | 2 | 4 O at 1.60–1.74 Å |
| Cr3 | 1 | 4 O at 1.58–1.69 Å |
| La1 | 2 | 8 O at 2.46–2.53 Å |

The ground state in r²SCAN, on a 5×3×3 mesh, where the highest filled level is at 0.8378 and the lowest empty one at 3.3869 eV. Its core levels, by atom, are:

```
       N       E                     dE             d eps       ncg     rms          rms(c)
DAV:  23    -0.307585529511E+03    0.41603E-05   -0.34461E-06  3239   0.473E-02
   1 F= -.30758553E+03 E0= -.30758553E+03  d E =-.216255E-58

the core state eigenenergies are
   1-  1s   -516.5204
   2-  1s   -516.4915
   3-  1s   -516.1597
   4-  1s   -516.5373
   5-  1s   -516.5373
   6-  1s   -516.4915
   7-  1s   -516.4634
   8-  1s   -516.2677
   9-  1s   -516.6032
  10-  1s   -516.5169
  11-  1s   -516.6032
  12-  1s   -516.5169
  13-  1s   -516.1597
  14-  1s   -516.8875
  15-  1s   -516.5204
  16-  1s   -516.4634
  17-  1s   -516.7978
  18-  1s   -516.1719
  19-  1s  -5927.9079  2s   -681.5937  2p   -575.8164
  20-  1s  -5927.8609  2s   -681.5564  2p   -575.7783
  21-  1s  -5927.9079  2s   -681.5937  2p   -575.8164
  22-  1s  -5927.8609  2s   -681.5564  2p   -575.7783
  23-  1s  -5927.4428  2s   -681.1268  2p   -575.3492
  24-  1s -38871.5978  2s  -6210.2283  2p  -5571.9599  3s  -1333.3765  3p  -1128.4019
       3d   -834.3667  4s   -267.3171  4p   -200.0255  4d   -102.1663
  25-  1s -38871.5978  2s  -6210.2283  2p  -5571.9599  3s  -1333.3765  3p  -1128.4019
       3d   -834.3667  4s   -267.3171  4p   -200.0255  4d   -102.1663
```

The ground state in LAK, on a 5×3×3 mesh, where the highest filled level is at 0.9254 and the lowest empty one at 3.5727 eV. Its core levels, by atom, are:

```
       N       E                     dE             d eps       ncg     rms          rms(c)
DAV:  17    -0.821468897097E+02    0.18693E-05   -0.42190E-05  5200   0.996E-02
   1 F= -.82146890E+02 E0= -.82146890E+02  d E =-.124878E-11

the core state eigenenergies are
   1-  1s   -517.1313
   2-  1s   -517.0865
   3-  1s   -516.7547
   4-  1s   -517.1435
   5-  1s   -517.1435
   6-  1s   -517.0865
   7-  1s   -517.0648
   8-  1s   -516.8881
   9-  1s   -517.2064
  10-  1s   -517.1138
  11-  1s   -517.2064
  12-  1s   -517.1138
  13-  1s   -516.7547
  14-  1s   -517.4895
  15-  1s   -517.1313
  16-  1s   -517.0648
  17-  1s   -517.3908
  18-  1s   -516.7386
  19-  1s  -5937.2589  2s   -685.9115  2p   -580.6473
  20-  1s  -5937.2036  2s   -685.8675  2p   -580.6026
  21-  1s  -5937.2589  2s   -685.9115  2p   -580.6473
  22-  1s  -5937.2036  2s   -685.8675  2p   -580.6026
  23-  1s  -5936.7858  2s   -685.4368  2p   -580.1720
  24-  1s -38898.2066  2s  -6225.5078  2p  -5588.4704  3s  -1339.4824  3p  -1134.7577
       3d   -841.6950  4s   -270.6234  4p   -203.2143  4d   -104.9069
  25-  1s -38898.2066  2s  -6225.5078  2p  -5588.4704  3s  -1339.4824  3p  -1134.7577
       3d   -841.6950  4s   -270.6234  4p   -203.2143  4d   -104.9069
```

A level's depth is the highest filled level less its own energy:

| Site | Shell | Depth in r²SCAN (eV) | Depth in LAK (eV) |
| --- | --- | --- | --- |
| O1 | 1s | 517.358 | 518.057 |
| O2 | 1s | 517.329 | 518.012 |
| O3 | 1s | 516.998 | 517.680 |
| O4 | 1s | 517.375 | 518.069 |
| O5 | 1s | 517.301 | 517.990 |
| O6 | 1s | 517.106 | 517.813 |
| O7 | 1s | 517.441 | 518.132 |
| O8 | 1s | 517.355 | 518.039 |
| O9 | 1s | 517.725 | 518.415 |
| O10 | 1s | 517.636 | 518.316 |
| O11 | 1s | 517.010 | 517.664 |
| Cr1 | 2p | 576.654 | 581.573 |
| Cr2 | 2p | 576.616 | 581.528 |
| Cr3 | 2p | 576.187 | 581.097 |
| La1 | 3d | 835.205 | 842.620 |

Its holes are made in a supercell of 50 atoms, in which a hole's images lie at least 9.0 Å away. The electron leaves the cell, whose charge a uniform background cancels.

The charge's images are screened by the electrons' permittivity, which r²SCAN gives, for independent particles and at zero frequency, as:

```
  frequency dependent      REAL DIELECTRIC FUNCTION (independent particle, no local field effects) density-density
     E(ev)        X           Y           Z
  ------------------------------------------------
    0.000000    5.305383    4.959525    5.134699
```

Only the diagonal is shown and used.

With it, Ewald's sum for a point charge in this supercell gives 0.440 eV, which the images have taken off the hole's energy and is added back.

A hole in O1's 1s shell, on a 2×2×2 mesh. The settings with the hole are below, and then the last cycles without it and with it.

```
ENCUT = 450
LREAL = Auto
NBANDS = 198
ISMEAR = 0
SIGMA = 0.03
METAGGA = R2SCAN
ICORELEVEL = 2
CLNT = 1
CLN = 1
CLL = 0
CLZ = 1
NELECT = 380.0

       N       E                     dE             d eps       ncg     rms          rms(c)
DAV:  26    -0.595847875026E+03   -0.97727E-04   -0.89915E-04  4192   0.118E-01    0.238E-01
DAV:  27    -0.595847865117E+03    0.99085E-05   -0.53475E-05  1928   0.464E-02
   1 F= -.59584787E+03 E0= -.59584787E+03  d E =-.336664E-41
the core state eigenenergies are
   1-  1s   -517.3635

       N       E                     dE             d eps       ncg     rms          rms(c)
DAV:  17    -0.724611992566E+03    0.87950E-04   -0.14464E-03  4880   0.109E-01    0.619E-02
DAV:  18    -0.724611983124E+03    0.94420E-05   -0.19896E-04  2432   0.690E-02
   1 F= -.72461198E+03 E0= -.72461198E+03  d E =-.151324E-30
```

VASP's list of core levels for the supercell without the hole has it at -517.3635 eV. So the hole adds (-724.612) − (-595.848) + (-517.364) + 0.440 = -645.687 eV to the level's depth.

A hole in O3's 1s shell, on a 2×2×2 mesh. The settings with the hole are below, and then the last cycles without it and with it.

```
ENCUT = 450
LREAL = Auto
NBANDS = 198
ISMEAR = 0
SIGMA = 0.03
METAGGA = R2SCAN
ICORELEVEL = 2
CLNT = 1
CLN = 1
CLL = 0
CLZ = 1
NELECT = 380.0

       N       E                     dE             d eps       ncg     rms          rms(c)
DAV:  28    -0.595841752998E+03   -0.77198E-04   -0.10776E-04  2288   0.426E-02    0.106E-01
DAV:  29    -0.595841758807E+03   -0.58086E-05   -0.15999E-05  1896   0.286E-02
   1 F= -.59584176E+03 E0= -.59584176E+03  d E =-.632200E-41
the core state eigenenergies are
   1-  1s   -516.9980

       N       E                     dE             d eps       ncg     rms          rms(c)
DAV:  24    -0.724865062791E+03    0.14301E-03   -0.26195E-03  5384   0.108E-01    0.311E-02
DAV:  25    -0.724865065842E+03   -0.30510E-05   -0.27051E-04  2680   0.491E-02
   1 F= -.72486507E+03 E0= -.72486507E+03  d E =-.102342E-19
```

VASP's list of core levels for the supercell without the hole has it at -516.9980 eV. So the hole adds (-724.865) − (-595.842) + (-516.998) + 0.440 = -645.581 eV to the level's depth.

A hole in O6's 1s shell, on a 2×2×2 mesh. The settings with the hole are below, and then the last cycles without it and with it.

```
ENCUT = 450
LREAL = Auto
NBANDS = 198
ISMEAR = 0
SIGMA = 0.03
METAGGA = R2SCAN
ICORELEVEL = 2
CLNT = 1
CLN = 1
CLL = 0
CLZ = 1
NELECT = 380.0

       N       E                     dE             d eps       ncg     rms          rms(c)
DAV:  47    -0.595870152398E+03    0.11557E-03   -0.86018E-04  2984   0.746E-02    0.230E-01
DAV:  48    -0.595870157305E+03   -0.49069E-05   -0.11317E-04  1776   0.405E-02
   1 F= -.59587016E+03 E0= -.59587016E+03  d E =-.201079E-40
the core state eigenenergies are
   1-  1s   -517.1006

       N       E                     dE             d eps       ncg     rms          rms(c)
DAV:  20    -0.724890211827E+03   -0.66340E-04   -0.12979E-04  1832   0.571E-02    0.293E-02
DAV:  21    -0.724890219416E+03   -0.75890E-05   -0.39310E-05  1512   0.502E-02
   1 F= -.72489022E+03 E0= -.72489022E+03  d E =-.414841E-11
```

VASP's list of core levels for the supercell without the hole has it at -517.1006 eV. So the hole adds (-724.890) − (-595.870) + (-517.101) + 0.440 = -645.680 eV to the level's depth.

A hole in O9's 1s shell, on a 2×2×2 mesh. The settings with the hole are below, and then the last cycles without it and with it.

```
ENCUT = 450
LREAL = Auto
NBANDS = 198
ISMEAR = 0
SIGMA = 0.03
METAGGA = R2SCAN
ICORELEVEL = 2
CLNT = 1
CLN = 1
CLL = 0
CLZ = 1
NELECT = 380.0

       N       E                     dE             d eps       ncg     rms          rms(c)
DAV:  24    -0.595845091297E+03   -0.31460E-03   -0.75365E-04  3360   0.795E-02    0.122E-01
DAV:  25    -0.595845093398E+03   -0.21008E-05   -0.27211E-04  2272   0.694E-02
   1 F= -.59584509E+03 E0= -.59584509E+03  d E =-.514489E-40
the core state eigenenergies are
   1-  1s   -517.7475

       N       E                     dE             d eps       ncg     rms          rms(c)
DAV:  17    -0.724113895426E+03   -0.32479E-03   -0.12434E-03  3664   0.119E-01    0.859E-02
DAV:  18    -0.724113926832E+03   -0.31406E-04   -0.20229E-04  1840   0.728E-02
   1 F= -.72411393E+03 E0= -.72411393E+03  d E =-.547793E-31
```

VASP's list of core levels for the supercell without the hole has it at -517.7475 eV. So the hole adds (-724.114) − (-595.845) + (-517.747) + 0.440 = -645.576 eV to the level's depth.

A hole in O11's 1s shell, on a 2×2×2 mesh. The settings with the hole are below, and then the last cycles without it and with it.

```
ENCUT = 450
LREAL = Auto
NBANDS = 198
ISMEAR = 0
SIGMA = 0.03
METAGGA = R2SCAN
ICORELEVEL = 2
CLNT = 1
CLN = 1
CLL = 0
CLZ = 1
NELECT = 380.0

       N       E                     dE             d eps       ncg     rms          rms(c)
DAV:  32    -0.595845651618E+03    0.35949E-03   -0.28001E-03  4248   0.124E-01    0.359E-01
DAV:  33    -0.595845629951E+03    0.21667E-04   -0.23281E-04  1992   0.620E-02
   1 F= -.59584563E+03 E0= -.59584563E+03  d E =-.199477E-41
the core state eigenenergies are
   1-  1s   -517.0072

       N       E                     dE             d eps       ncg     rms          rms(c)
DAV:  17    -0.724784218688E+03    0.10374E-03   -0.23316E-03  3864   0.157E-01    0.149E-01
DAV:  18    -0.724784246192E+03   -0.27505E-04   -0.13611E-04  1680   0.610E-02
   1 F= -.72478425E+03 E0= -.72478425E+03  d E =-.183832E-22
```

VASP's list of core levels for the supercell without the hole has it at -517.0072 eV. So the hole adds (-724.784) − (-595.846) + (-517.007) + 0.440 = -645.506 eV to the level's depth.

A hole in Cr1's 2p shell, on a 2×2×2 mesh. The settings with the hole are below, and then the last cycles without it and with it.

```
ENCUT = 450
LREAL = Auto
NBANDS = 199
ISMEAR = 0
SIGMA = 0.03
NELECT = 382.0
METAGGA = R2SCAN
ICORELEVEL = 2
CLNT = 2
CLN = 2
CLL = 1
CLZ = 1

       N       E                     dE             d eps       ncg     rms          rms(c)
DAV:  23    -0.597769710115E+03    0.39290E-04   -0.12744E-03  4459   0.114E-01    0.252E-02
DAV:  24    -0.597769724671E+03   -0.14555E-04   -0.12546E-04  2457   0.499E-02
   1 F= -.59776972E+03 E0= -.59776972E+03  d E =-.246951E-14
the core state eigenenergies are
  37-  1s  -5928.5407  2s   -682.2516  2p   -576.4704

       N       E                     dE             d eps       ncg     rms          rms(c)
DAV:  23    -0.932211789417E+03    0.97458E-04   -0.76854E-04  4600   0.129E-01    0.132E-01
DAV:  24    -0.932211779536E+03    0.98805E-05   -0.28123E-04  3025   0.117E-01
   1 F= -.93221178E+03 E0= -.93221178E+03  d E =-.231930E-19
```

VASP's list of core levels for the supercell without the hole has it at -576.4704 eV. So the hole adds (-932.212) − (-597.770) + (-576.470) + 0.440 = -910.472 eV to the level's depth.

A hole in Cr2's 2p shell, on a 2×2×2 mesh. The settings with the hole are below, and then the last cycles without it and with it.

```
ENCUT = 450
LREAL = Auto
NBANDS = 199
ISMEAR = 0
SIGMA = 0.03
NELECT = 382.0
METAGGA = R2SCAN
ICORELEVEL = 2
CLNT = 2
CLN = 2
CLL = 1
CLZ = 1

       N       E                     dE             d eps       ncg     rms          rms(c)
DAV:  23    -0.597774421015E+03   -0.25365E-04   -0.92893E-04  4408   0.991E-02    0.498E-02
DAV:  24    -0.597774422884E+03   -0.18696E-05   -0.26491E-04  2714   0.692E-02
   1 F= -.59777442E+03 E0= -.59777442E+03  d E =-.240559E-16
the core state eigenenergies are
  37-  1s  -5928.4957  2s   -682.2165  2p   -576.4344

       N       E                     dE             d eps       ncg     rms          rms(c)
DAV:  20    -0.932260121093E+03   -0.13097E-03   -0.81772E-04  4848   0.134E-01    0.875E-02
DAV:  21    -0.932260110416E+03    0.10677E-04   -0.89321E-05  2112   0.777E-02
   1 F= -.93226011E+03 E0= -.93226011E+03  d E =-.495458E-13
```

VASP's list of core levels for the supercell without the hole has it at -576.4344 eV. So the hole adds (-932.260) − (-597.774) + (-576.434) + 0.440 = -910.480 eV to the level's depth.

A hole in Cr3's 2p shell, on a 2×2×2 mesh. The settings with the hole are below, and then the last cycles without it and with it.

```
ENCUT = 450
LREAL = Auto
NBANDS = 199
ISMEAR = 0
SIGMA = 0.03
NELECT = 382.0
METAGGA = R2SCAN
ICORELEVEL = 2
CLNT = 2
CLN = 2
CLL = 1
CLZ = 1

       N       E                     dE             d eps       ncg     rms          rms(c)
DAV:   4    -0.597768468393E+03    0.13827E-03   -0.58629E-04  2760   0.789E-02    0.107E-01
DAV:   5    -0.597768482248E+03   -0.13855E-04   -0.31141E-04  2056   0.664E-02
   1 F= -.59776848E+03 E0= -.59776848E+03  d E =-.241666E-18
the core state eigenenergies are
  37-  1s  -5928.0761  2s   -681.7851  2p   -576.0036

       N       E                     dE             d eps       ncg     rms          rms(c)
DAV:  21    -0.932546729070E+03   -0.61937E-04   -0.68022E-04  3216   0.107E-01    0.367E-02
DAV:  22    -0.932546724821E+03    0.42488E-05   -0.75916E-05  1458   0.667E-02
   1 F= -.93254672E+03 E0= -.93254672E+03  d E =-.411148E-13
```

VASP's list of core levels for the supercell without the hole has it at -576.0036 eV. So the hole adds (-932.547) − (-597.768) + (-576.004) + 0.440 = -910.342 eV to the level's depth.

A hole in La1's 3d shell, on a 2×2×2 mesh. The settings with the hole are below, and then the last cycles without it and with it.

```
ENCUT = 450
LREAL = Auto
NBANDS = 198
ISMEAR = 0
SIGMA = 0.03
METAGGA = R2SCAN
ICORELEVEL = 2
CLNT = 3
CLN = 3
CLL = 2
CLZ = 1
NELECT = 380.0

       N       E                     dE             d eps       ncg     rms          rms(c)
DAV:  49    -0.595577562260E+03   -0.27262E-03   -0.28801E-03  4832   0.200E-01    0.150E-01
DAV:  50    -0.595577567765E+03   -0.55058E-05   -0.34563E-04  2976   0.939E-02
   1 F= -.59557757E+03 E0= -.59557757E+03  d E =-.131112E-10
the core state eigenenergies are
  47-  1s -38872.2549  2s  -6210.8853  2p  -5572.6169  3s  -1334.0335  3p  -1129.0589
       3d   -835.0237  4s   -267.9743  4p   -200.6828  4d   -102.8236

       N       E                     dE             d eps       ncg     rms          rms(c)
DAV:   4    -0.649710613122E+03   -0.18615E-04   -0.96065E-05  2164   0.468E-02    0.375E-01
DAV:   5    -0.649710606065E+03    0.70571E-05   -0.30608E-04  3080   0.900E-02
   1 F= -.64971061E+03 E0= -.64971061E+03  d E =-.293858E-16
```

VASP's list of core levels for the supercell without the hole has it at -835.0237 eV. So the hole adds (-649.711) − (-595.578) + (-835.024) + 0.440 = -888.716 eV to the level's depth.

| Site | Depth (eV) | Hole taken from | What it adds (eV) | Sum (eV) |
| --- | --- | --- | --- | --- |
| O1 | 517.358 | O1 | -645.687 | -128.329 |
| O2 | 517.329 | O1 | -645.687 | -128.358 |
| O3 | 516.998 | O3 | -645.581 | -128.583 |
| O4 | 517.375 | O1 | -645.687 | -128.312 |
| O5 | 517.301 | O1 | -645.687 | -128.386 |
| O6 | 517.106 | O6 | -645.680 | -128.575 |
| O7 | 517.441 | O1 | -645.687 | -128.246 |
| O8 | 517.355 | O1 | -645.687 | -128.333 |
| O9 | 517.725 | O9 | -645.576 | -127.851 |
| O10 | 517.636 | O9 | -645.576 | -127.940 |
| O11 | 517.010 | O11 | -645.506 | -128.496 |
| Cr1 | 576.654 | Cr1 | -910.472 | -333.818 |
| Cr2 | 576.616 | Cr2 | -910.480 | -333.864 |
| Cr3 | 576.187 | Cr3 | -910.342 | -334.155 |
| La1 | 835.205 | La1 | -888.716 | -53.512 |

### La2Cr3O12, a competing phase

Within 0.02 Å its space group is Fddd, and its cell of 34 atoms has these vectors in Å, which fix x, y and z: a₁ = (3.2381, 5.2274, 0.0000); a₂ = (-3.2381, 5.2274, 0.0000); a₃ = (3.2381, 0.0000, 15.5795). Each atom's number in VASP's tables for this cell (a supercell has its own), its site and its fractional coordinates are:

```
  1 O1    0.56906 0.25646 0.38776
  2 O2    0.88375 0.94180 0.72902
  3 O3    0.23441 0.58532 0.06087
  4 O3    0.54528 0.77445 0.43913
  5 O2    0.86277 0.46278 0.77097
  6 O1    0.20682 0.11870 0.11224
  7 O3    0.66468 0.01559 0.56087
  8 O1    0.99354 0.68094 0.88776
  9 O2    0.30820 0.36625 0.22902
 10 O2    0.78722 0.38723 0.27097
 11 O1    0.13130 0.04318 0.61224
 12 O3    0.47555 0.70472 0.93913
 13 O1    0.04319 0.13130 0.38776
 14 O2    0.38723 0.78722 0.72902
 15 O3    0.70473 0.47554 0.06087
 16 O3    0.01560 0.66468 0.43913
 17 O2    0.36625 0.30819 0.77097
 18 O1    0.68094 0.99354 0.11224
 19 O3    0.77446 0.54527 0.56087
 20 O1    0.11870 0.20681 0.88776
 21 O2    0.46278 0.86277 0.22902
 22 O2    0.94181 0.88375 0.27097
 23 O1    0.25646 0.56906 0.61224
 24 O3    0.58532 0.23440 0.93913
 25 Cr1   0.75000 0.75000 0.50000
 26 Cr2   0.08535 0.41465 0.82930
 27 Cr2   0.41465 0.08535 0.17070
 28 Cr2   0.83535 0.16465 0.32930
 29 Cr2   0.16465 0.83535 0.67070
 30 Cr1   0.50000 0.50000 0.00000
 31 La1   0.32915 0.67085 0.34169
 32 La1   0.67085 0.32915 0.65830
 33 La1   0.57915 0.92085 0.84169
 34 La1   0.92085 0.57915 0.15830
```

| Site | Atoms in the cell | Neighbours (within 1.2 times either atom's nearest, as they are or scaled by covalent radii, with no atom but hydrogen between; a cation among anions lists only those) |
| --- | --- | --- |
| O1 | 8 | 1 Cr at 1.61 Å; 1 La at 2.55 Å |
| O2 | 8 | 1 Cr at 1.67 Å; 2 La at 2.51–2.60 Å |
| O3 | 8 | 1 Cr at 1.63 Å; 1 La at 2.36 Å |
| Cr1 | 2 | 4 O at 1.63 Å |
| Cr2 | 4 | 4 O at 1.61–1.67 Å |
| La1 | 4 | 8 O at 2.36–2.60 Å |

The ground state in r²SCAN, on a 4×4×2 mesh, where the highest filled level is at 1.3393 and the lowest empty one at 3.8680 eV. Its core levels, by atom, are:

```
       N       E                     dE             d eps       ncg     rms          rms(c)
DAV:  19    -0.448371005383E+03    0.20114E-05   -0.60419E-05  4968   0.104E-01
   1 F= -.44837101E+03 E0= -.44837101E+03  d E =-.113208E-45

the core state eigenenergies are
   1-  1s   -516.0741
   2-  1s   -515.9716
   3-  1s   -515.5084
   4-  1s   -515.5085
   5-  1s   -515.9719
   6-  1s   -516.0748
   7-  1s   -515.5083
   8-  1s   -516.0741
   9-  1s   -515.9716
  10-  1s   -515.9719
  11-  1s   -516.0748
  12-  1s   -515.5085
  13-  1s   -516.0742
  14-  1s   -515.9716
  15-  1s   -515.5084
  16-  1s   -515.5085
  17-  1s   -515.9720
  18-  1s   -516.0748
  19-  1s   -515.5084
  20-  1s   -516.0742
  21-  1s   -515.9717
  22-  1s   -515.9719
  23-  1s   -516.0749
  24-  1s   -515.5086
  25-  1s  -5927.0481  2s   -680.7823  2p   -575.0014
  26-  1s  -5927.3203  2s   -681.0131  2p   -575.2349
  27-  1s  -5927.3204  2s   -681.0132  2p   -575.2350
  28-  1s  -5927.3202  2s   -681.0130  2p   -575.2348
  29-  1s  -5927.3202  2s   -681.0130  2p   -575.2349
  30-  1s  -5927.0482  2s   -680.7824  2p   -575.0015
  31-  1s -38870.8424  2s  -6209.4659  2p  -5571.1979  3s  -1332.6165  3p  -1127.6419
       3d   -833.6058  4s   -266.5860  4p   -199.2984  4d   -101.4465
  32-  1s -38870.8425  2s  -6209.4661  2p  -5571.1981  3s  -1332.6166  3p  -1127.6421
       3d   -833.6059  4s   -266.5861  4p   -199.2986  4d   -101.4466
  33-  1s -38870.8421  2s  -6209.4657  2p  -5571.1977  3s  -1332.6162  3p  -1127.6417
       3d   -833.6055  4s   -266.5857  4p   -199.2982  4d   -101.4462
  34-  1s -38870.8423  2s  -6209.4658  2p  -5571.1978  3s  -1332.6163  3p  -1127.6418
       3d   -833.6057  4s   -266.5858  4p   -199.2983  4d   -101.4463
```

The ground state in LAK, on a 4×4×2 mesh, where the highest filled level is at 1.4298 and the lowest empty one at 4.0277 eV. Its core levels, by atom, are:

```
       N       E                     dE             d eps       ncg     rms          rms(c)
DAV:  16    -0.698325611216E+02   -0.46255E-05   -0.66233E-05  5376   0.114E-01
   1 F= -.69832561E+02 E0= -.69832561E+02  d E =-.110524E-26

the core state eigenenergies are
   1-  1s   -516.6697
   2-  1s   -516.5363
   3-  1s   -516.1197
   4-  1s   -516.1203
   5-  1s   -516.5387
   6-  1s   -516.6700
   7-  1s   -516.1196
   8-  1s   -516.6696
   9-  1s   -516.5364
  10-  1s   -516.5386
  11-  1s   -516.6699
  12-  1s   -516.1203
  13-  1s   -516.6693
  14-  1s   -516.5384
  15-  1s   -516.1203
  16-  1s   -516.1198
  17-  1s   -516.5367
  18-  1s   -516.6704
  19-  1s   -516.1202
  20-  1s   -516.6694
  21-  1s   -516.5385
  22-  1s   -516.5367
  23-  1s   -516.6704
  24-  1s   -516.1199
  25-  1s  -5936.4001  2s   -685.1010  2p   -579.8338
  26-  1s  -5936.6492  2s   -685.3097  2p   -580.0444
  27-  1s  -5936.6493  2s   -685.3098  2p   -580.0444
  28-  1s  -5936.6491  2s   -685.3096  2p   -580.0442
  29-  1s  -5936.6492  2s   -685.3097  2p   -580.0443
  30-  1s  -5936.4002  2s   -685.1011  2p   -579.8339
  31-  1s -38897.4580  2s  -6224.7525  2p  -5587.7153  3s  -1338.7294  3p  -1134.0047
       3d   -840.9412  4s   -269.8958  4p   -202.4897  4d   -104.1880
  32-  1s -38897.4581  2s  -6224.7526  2p  -5587.7155  3s  -1338.7295  3p  -1134.0049
       3d   -840.9414  4s   -269.8959  4p   -202.4899  4d   -104.1881
  33-  1s -38897.4577  2s  -6224.7522  2p  -5587.7151  3s  -1338.7291  3p  -1134.0044
       3d   -840.9409  4s   -269.8955  4p   -202.4895  4d   -104.1877
  34-  1s -38897.4579  2s  -6224.7523  2p  -5587.7152  3s  -1338.7292  3p  -1134.0046
       3d   -840.9411  4s   -269.8956  4p   -202.4896  4d   -104.1878
```

A level's depth is the highest filled level less its own energy:

| Site | Shell | Depth in r²SCAN (eV) | Depth in LAK (eV) |
| --- | --- | --- | --- |
| O1 | 1s | 517.414 | 518.100 |
| O2 | 1s | 517.311 | 517.967 |
| O3 | 1s | 516.848 | 517.550 |
| Cr1 | 2p | 576.341 | 581.264 |
| Cr2 | 2p | 576.574 | 581.474 |
| La1 | 3d | 834.945 | 842.371 |

Its holes are made in a supercell of 102 atoms, in which a hole's images lie at least 10.5 Å away. The electron leaves the cell, whose charge a uniform background cancels.

The charge's images are screened by the electrons' permittivity, which r²SCAN gives, for independent particles and at zero frequency, as:

```
  frequency dependent      REAL DIELECTRIC FUNCTION (independent particle, no local field effects) density-density
     E(ev)        X           Y           Z          XY          YZ          ZX
  --------------------------------------------------------------------------------------------------------------
    0.000000    5.173690    4.652251    4.630337    0.000000    0.000000    0.000000
```

With it, Ewald's sum for a point charge in this supercell gives 0.338 eV, which the images have taken off the hole's energy and is added back.

A hole in O1's 1s shell, on a 2×2×1 mesh. The settings with the hole are below, and then the last cycles without it and with it.

```
ENCUT = 450
LREAL = Auto
NBANDS = 406
ISMEAR = 0
SIGMA = 0.03
METAGGA = R2SCAN
ICORELEVEL = 2
CLNT = 1
CLN = 1
CLL = 0
CLZ = 1
NELECT = 780.0

       N       E                     dE             d eps       ncg     rms          rms(c)
DAV:  38    -0.131171310461E+04   -0.20712E-03   -0.10969E-03  4245   0.620E-02    0.162E-01
DAV:  39    -0.131171320107E+04   -0.96464E-04   -0.34162E-04  2805   0.467E-02
   1 F= -.13117132E+04 E0= -.13117132E+04  d E =-.113999E-24
the core state eigenenergies are
   1-  1s   -516.9415

       N       E                     dE             d eps       ncg     rms          rms(c)
DAV:  24    -0.144067269199E+04   -0.27647E-04   -0.12382E-03  4365   0.757E-02    0.843E-02
DAV:  25    -0.144067269567E+04   -0.36745E-05   -0.10054E-04  2235   0.476E-02
   1 F= -.14406727E+04 E0= -.14406727E+04  d E =-.360636E-35
```

VASP's list of core levels for the supercell without the hole has it at -516.9415 eV. So the hole adds (-1440.673) − (-1311.713) + (-516.942) + 0.338 = -645.563 eV to the level's depth.

A hole in O2's 1s shell, on a 2×2×1 mesh. The settings with the hole are below, and then the last cycles without it and with it.

```
ENCUT = 450
LREAL = Auto
NBANDS = 406
ISMEAR = 0
SIGMA = 0.03
METAGGA = R2SCAN
ICORELEVEL = 2
CLNT = 1
CLN = 1
CLL = 0
CLZ = 1
NELECT = 780.0

       N       E                     dE             d eps       ncg     rms          rms(c)
DAV:  20    -0.131169504722E+04    0.17442E-03   -0.40214E-04  2625   0.627E-02    0.547E-01
DAV:  21    -0.131169497285E+04    0.74376E-04   -0.97539E-05  2040   0.525E-02
   1 F= -.13116950E+04 E0= -.13116950E+04  d E =-.219322E-29
the core state eigenenergies are
   1-  1s   -516.8362

       N       E                     dE             d eps       ncg     rms          rms(c)
DAV:  19    -0.144064434240E+04   -0.30549E-03   -0.49229E-03  5220   0.146E-01    0.168E-01
DAV:  20    -0.144064431981E+04    0.22594E-04   -0.46120E-04  2850   0.613E-02
   1 F= -.14406443E+04 E0= -.14406443E+04  d E =-.710811E-26
```

VASP's list of core levels for the supercell without the hole has it at -516.8362 eV. So the hole adds (-1440.644) − (-1311.695) + (-516.836) + 0.338 = -645.448 eV to the level's depth.

A hole in O3's 1s shell, on a 2×2×1 mesh. The settings with the hole are below, and then the last cycles without it and with it.

```
ENCUT = 450
LREAL = Auto
NBANDS = 406
ISMEAR = 0
SIGMA = 0.03
METAGGA = R2SCAN
ICORELEVEL = 2
CLNT = 1
CLN = 1
CLL = 0
CLZ = 1
NELECT = 780.0

       N       E                     dE             d eps       ncg     rms          rms(c)
DAV:  19    -0.131169457274E+04    0.79356E-03   -0.12300E-03  4710   0.916E-02    0.360E-01
DAV:  20    -0.131169450489E+04    0.67850E-04   -0.42266E-04  2790   0.606E-02
   1 F= -.13116945E+04 E0= -.13116945E+04  d E =-.691809E-28
the core state eigenenergies are
   1-  1s   -516.3852

       N       E                     dE             d eps       ncg     rms          rms(c)
DAV:  27    -0.144117300180E+04    0.16894E-03   -0.14777E-03  4410   0.572E-02    0.902E-02
DAV:  28    -0.144117298791E+04    0.13887E-04   -0.17026E-04  2310   0.305E-02
   1 F= -.14411730E+04 E0= -.14411730E+04  d E =-.122210E-18
```

VASP's list of core levels for the supercell without the hole has it at -516.3852 eV. So the hole adds (-1441.173) − (-1311.695) + (-516.385) + 0.338 = -645.526 eV to the level's depth.

A hole in Cr1's 2p shell, on a 2×2×1 mesh. The hole pulls an empty level down to the valence top or below it, and the gap, which is negative if an empty level of one spin lies under a filled one of the other, goes from 2.51 to 0.09 eV. Electrons flow into that level, and the charge may spread. The settings with the hole are below, and then the last cycles without it and with it.

```
ENCUT = 450
LREAL = Auto
NBANDS = 407
ISMEAR = 0
SIGMA = 0.03
NELECT = 782.0
METAGGA = R2SCAN
ICORELEVEL = 2
CLNT = 2
CLN = 2
CLL = 1
CLZ = 1

       N       E                     dE             d eps       ncg     rms          rms(c)
DAV:  47    -0.131363415789E+04    0.14749E-02   -0.10045E-02  4488   0.201E-01    0.555E-01
DAV:  48    -0.131363420641E+04   -0.48517E-04   -0.97968E-04  2584   0.817E-02
   1 F= -.13136342E+04 E0= -.13136342E+04  d E =-.101298E-49
the core state eigenenergies are
  73-  1s  -5927.7133  2s   -681.4743  2p   -575.6894

       N       E                     dE             d eps       ncg     rms          rms(c)
DAV:  94    -0.164861786447E+04   -0.10282E-03   -0.85563E-05  1352   0.562E-02    0.650E-01
DAV:  95    -0.164861785965E+04    0.48152E-05   -0.13794E-04  1408   0.425E-02
   1 F= -.16486179E+04 E0= -.16486173E+04  d E =-.121062E-02
```

VASP's list of core levels for the supercell without the hole has it at -575.6894 eV. So the hole adds (-1648.617) − (-1313.634) + (-575.689) + 0.338 = -910.335 eV to the level's depth.

A hole in Cr2's 2p shell, on a 2×2×1 mesh. The settings with the hole are below, and then the last cycles without it and with it.

```
ENCUT = 450
LREAL = Auto
NBANDS = 407
ISMEAR = 0
SIGMA = 0.03
NELECT = 782.0
METAGGA = R2SCAN
ICORELEVEL = 2
CLNT = 2
CLN = 2
CLL = 1
CLZ = 1

       N       E                     dE             d eps       ncg     rms          rms(c)
DAV:  29    -0.131361643642E+04    0.44775E-03   -0.16838E-03  4304   0.137E-01    0.318E-01
DAV:  30    -0.131361634770E+04    0.88718E-04   -0.44549E-04  2808   0.887E-02
   1 F= -.13136163E+04 E0= -.13136163E+04  d E =-.107877E-50
the core state eigenenergies are
  73-  1s  -5927.9695  2s   -681.6844  2p   -575.9026

       N       E                     dE             d eps       ncg     rms          rms(c)
DAV:  84    -0.164840289743E+04    0.20352E-02   -0.79176E-03  4824   0.198E-01    0.103E+00
DAV:  85    -0.164840283761E+04    0.59824E-04   -0.77295E-04  2512   0.580E-02
   1 F= -.16484028E+04 E0= -.16484028E+04  d E =-.150425E-03
```

VASP's list of core levels for the supercell without the hole has it at -575.9026 eV. So the hole adds (-1648.403) − (-1313.616) + (-575.903) + 0.338 = -910.351 eV to the level's depth.

The hole in La1 gave nothing, since the electrons didn't settle.

| Site | Depth (eV) | Hole taken from | What it adds (eV) | Sum (eV) |
| --- | --- | --- | --- | --- |
| O1 | 517.414 | O1 | -645.563 | -128.149 |
| O2 | 517.311 | O2 | -645.448 | -128.137 |
| O3 | 516.848 | O3 | -645.526 | -128.678 |
| Cr1 | 576.341 | Cr1 | -910.335 | -333.994 |
| Cr2 | 576.574 | Cr2 | -910.351 | -333.777 |

### CrO2, a competing phase

Within 0.02 Å its space group is P42/mnm, and its cell of 6 atoms has these vectors in Å, which fix x, y and z: a₁ = (0.0000, 0.0000, 2.9114); a₂ = (4.3906, 0.0000, 0.0000); a₃ = (0.0000, 4.3906, 0.0000). Each atom's number in VASP's tables for this cell (a supercell has its own), its site and its fractional coordinates are:

```
  1 O1    0.00000 0.69748 0.69748
  2 O1    0.50000 0.80252 0.19748
  3 O1    0.00000 0.30252 0.30252
  4 O1    0.50000 0.19748 0.80252
  5 Cr1   0.50000 0.50000 0.50000
  6 Cr1   0.00000 0.00000 0.00000
```

| Site | Atoms in the cell | Neighbours (within 1.2 times either atom's nearest, as they are or scaled by covalent radii, with no atom but hydrogen between; a cation among anions lists only those) |
| --- | --- | --- |
| O1 | 4 | 3 Cr at 1.88–1.90 Å |
| Cr1 | 2 | 6 O at 1.88–1.90 Å |

The ground state in r²SCAN, on a 11×8×8 mesh, where the Fermi level is at 6.3100 eV. Its core levels, by atom, are:

```
       N       E                     dE             d eps       ncg     rms          rms(c)
DAV:  19    -0.708505394112E+02    0.21548E-06   -0.10059E-06  8672   0.251E-02
   1 F= -.70850539E+02 E0= -.70847990E+02  d E =-.509907E-02  mag=     4.0000

the core state eigenenergies are
   1-  1s   -512.3032
   2-  1s   -512.3032
   3-  1s   -512.3032
   4-  1s   -512.3032
   5-  1s  -5922.6255  2s   -675.8872  2p   -570.1379
   6-  1s  -5922.6255  2s   -675.8872  2p   -570.1379
```

The ground state in LAK, on a 11×8×8 mesh, where the Fermi level is at 6.4704 eV. Its core levels, by atom, are:

```
       N       E                     dE             d eps       ncg     rms          rms(c)
DAV:  22    -0.371367631080E+02   -0.43675E-06   -0.47556E-07  8636   0.198E-02
   1 F= -.37136763E+02 E0= -.37134157E+02  d E =-.521253E-02  mag=     4.0000

the core state eigenenergies are
   1-  1s   -512.6750
   2-  1s   -512.6750
   3-  1s   -512.6750
   4-  1s   -512.6750
   5-  1s  -5931.6978  2s   -679.9986  2p   -574.7358
   6-  1s  -5931.6978  2s   -679.9986  2p   -574.7358
```

A level's depth is the Fermi level less its own energy:

| Site | Shell | Depth in r²SCAN (eV) | Depth in LAK (eV) |
| --- | --- | --- | --- |
| O1 | 1s | 518.613 | 519.145 |
| Cr1 | 2p | 576.448 | 581.206 |

Its holes are made in a supercell of 48 atoms, in which a hole's images lie at least 8.5 Å away. It has no gap, so the electron stays in the cell, at the Fermi level.

A hole in O1's 1s shell, on a 5×5×5 mesh, with a net moment of 32 μB before it. The settings with the hole are below, and then the last cycles without it and with it.

```
ENCUT = 450
LREAL = Auto
NBANDS = 238
ISMEAR = 0
SIGMA = 0.1
ISPIN = 2
METAGGA = R2SCAN
ICORELEVEL = 2
CLNT = 1
CLN = 1
CLL = 0
CLZ = 1
NELECT = 385.0

       N       E                     dE             d eps       ncg     rms          rms(c)
DAV:   7    -0.537289319639E+03    0.12572E-03   -0.11467E-03 37050   0.140E-01    0.485E-01
DAV:   8    -0.537289311697E+03    0.79423E-05   -0.22044E-04 28640   0.591E-02
   1 F= -.53728931E+03 E0= -.53727068E+03  d E =-.372687E-01  mag=    32.0000
the core state eigenenergies are
   1-  1s   -513.3013

       N       E                     dE             d eps       ncg     rms          rms(c)
DAV:  23    -0.665090875860E+03    0.48651E-04   -0.63017E-04 30960   0.870E-02    0.136E+00
DAV:  24    -0.665090837350E+03    0.38510E-04   -0.37314E-04 32310   0.791E-02
   1 F= -.66509084E+03 E0= -.66507270E+03  d E =-.362830E-01  mag=    32.9977
```

VASP's list of core levels for the supercell without the hole has it at -513.3013 eV, and that run has its Fermi level at 5.4799 eV. So the hole adds (-665.073) − (-537.271) + (-513.301) − (5.480) = -646.583 eV to the level's depth.

A hole in Cr1's 2p shell, on a 5×5×5 mesh, with a net moment of 32 μB before it. The atom's own moment goes from 1.83 to 2.64 μB. The settings with the hole are below, and then the last cycles without it and with it.

```
ENCUT = 450
LREAL = Auto
NBANDS = 239
ISMEAR = 0
SIGMA = 0.1
ISPIN = 2
NELECT = 387.0
METAGGA = R2SCAN
ICORELEVEL = 2
CLNT = 2
CLN = 2
CLL = 1
CLZ = 1

       N       E                     dE             d eps       ncg     rms          rms(c)
DAV:  37    -0.539128981226E+03   -0.81960E-04   -0.21715E-04 30963   0.133E-01    0.379E-01
DAV:  38    -0.539128939131E+03    0.42095E-04   -0.22473E-04 29683   0.791E-02
   1 F= -.53912894E+03 E0= -.53911032E+03  d E =-.372465E-01  mag=    32.0155
the core state eigenenergies are
  33-  1s  -5923.4091  2s   -676.6936  2p   -570.9409

       N       E                     dE             d eps       ncg     rms          rms(c)
DAV:   7    -0.874743752829E+03   -0.12085E-03   -0.36171E-04 30978   0.757E-02    0.999E-01
DAV:   8    -0.874743796138E+03   -0.43310E-04   -0.14329E-04 22515   0.376E-02
   1 F= -.87474380E+03 E0= -.87472628E+03  d E =-.350260E-01  mag=    33.0000
```

VASP's list of core levels for the supercell without the hole has it at -570.9409 eV, and that run has its Fermi level at 5.4603 eV. So the hole adds (-874.726) − (-539.110) + (-570.941) − (5.460) = -912.017 eV to the level's depth.

| Site | Depth (eV) | Hole taken from | What it adds (eV) | Sum (eV) |
| --- | --- | --- | --- | --- |
| O1 | 518.613 | O1 | -646.583 | -127.970 |
| Cr1 | 576.448 | Cr1 | -912.017 | -335.569 |

### O2, a competing phase

Within 0.02 Å its space group is C2/m, and its cell of 2 atoms has these vectors in Å, which fix x, y and z: a₁ = (2.8152, -1.6359, -0.1194); a₂ = (2.8152, 1.6359, -0.1194); a₃ = (0.7575, -1.6359, 3.5723). Each atom's number in VASP's tables for this cell (a supercell has its own), its site and its fractional coordinates are:

```
  1 O1    0.86499 0.52021 0.65522
  2 O1    0.13501 0.47979 0.34478
```

| Site | Atoms in the cell | Neighbours (within 1.2 times either atom's nearest, as they are or scaled by covalent radii, with no atom but hydrogen between; a cation among anions lists only those) |
| --- | --- | --- |
| O1 | 2 | 1 O at 1.21 Å |

The ground state in r²SCAN, on a 9×9×7 mesh, where the highest filled level is at -2.1307 and the lowest empty one at 0.1506 eV. Its core levels, by atom, are:

```
       N       E                     dE             d eps       ncg     rms          rms(c)
DAV:  19    -0.120728784244E+02    0.14308E-06   -0.43012E-08  9062   0.270E-03
   1 F= -.12072878E+02 E0= -.12072878E+02  d E =-.506260E-17  mag=     2.0000

the core state eigenenergies are
   1-  1s   -522.8563
   2-  1s   -522.8563
```

The ground state in LAK, on a 9×9×7 mesh, where the highest filled level is at -2.2061 and the lowest empty one at 0.1567 eV. Its core levels, by atom, are:

```
       N       E                     dE             d eps       ncg     rms          rms(c)
DAV:  21    -0.964646747443E+01    0.16291E-06   -0.37059E-09  8708   0.962E-04
   1 F= -.96464675E+01 E0= -.96464675E+01  d E =-.314333E-22  mag=     2.0000

the core state eigenenergies are
   1-  1s   -523.6702
   2-  1s   -523.6702
```

A level's depth is the highest filled level less its own energy:

| Site | Shell | Depth in r²SCAN (eV) | Depth in LAK (eV) |
| --- | --- | --- | --- |
| O1 | 1s | 520.726 | 521.464 |

Its holes are made in a supercell of 28 atoms, in which a hole's images lie at least 8.4 Å away. The electron leaves the cell, whose charge a uniform background cancels.

The charge's images are screened by the electrons' permittivity, which r²SCAN gives, for independent particles and at zero frequency, as:

```
  frequency dependent      REAL DIELECTRIC FUNCTION (independent particle, no local field effects) density-density
     E(ev)        X           Y           Z          XY          YZ          ZX
  --------------------------------------------------------------------------------------------------------------
    0.000000    1.720372    1.574601    2.596481    0.000000   -0.000000   -0.372252
```

With it, Ewald's sum for a point charge in this supercell gives 1.395 eV, which the images have taken off the hole's energy and is added back.

A hole in O1's 1s shell, on a 3×3×3 mesh, with a net moment of 28 μB before it. The atom's own moment goes from 0.58 to 0.33 μB. The net moment is held, since making a hole flips no spin. The hole pulls an empty level down to the valence top or below it, and the gap, which is negative if an empty level of one spin lies under a filled one of the other, goes from 2.29 to -3.89 eV. Electrons flow into that level, and the charge may spread. The settings with the hole are below, and then the last cycles without it and with it.

```
ENCUT = 450
LREAL = Auto
NBANDS = 106
ISMEAR = 0
SIGMA = 0.1
ISPIN = 2
METAGGA = R2SCAN
ICORELEVEL = 2
CLNT = 1
CLN = 1
CLL = 0
CLZ = 1
NELECT = 168.0
NUPDOWN = 28

       N       E                     dE             d eps       ncg     rms          rms(c)
DAV:  13    -0.166460521358E+03   -0.28448E-02   -0.27790E-03  6768   0.228E-01    0.696E-02
DAV:  14    -0.166460526406E+03   -0.50483E-05   -0.25597E-04  6656   0.656E-02
   1 F= -.16646053E+03 E0= -.16646053E+03  d E =-.270620E-10  mag=    28.0000
the core state eigenenergies are
   1-  1s   -523.6883

       N       E                     dE             d eps       ncg     rms          rms(c)
DAV:  18    -0.286371154728E+03   -0.11814E-03   -0.17575E-04  6088   0.508E-02    0.346E-02
DAV:  19    -0.286371169441E+03   -0.14713E-04   -0.20225E-05  4176   0.223E-02
   1 F= -.28637117E+03 E0= -.28635792E+03  d E =-.265012E-01  mag=    28.0000
```

VASP's list of core levels for the supercell without the hole has it at -523.6883 eV. So the hole adds (-286.358) − (-166.461) + (-523.688) + 1.395 = -642.191 eV to the level's depth.

| Site | Depth (eV) | Hole taken from | What it adds (eV) | Sum (eV) |
| --- | --- | --- | --- | --- |
| O1 | 520.726 | O1 | -642.191 | -121.466 |

### Shifts

The mean of O's sums in La2Cr3O12, weighted by atoms, is -128.321 eV. So O1's line lies at -128.329 − (-128.321) = -0.01 eV from it. The column without the hole is the same difference of the depths alone, and the error bar is how much that changes in LAK.

| Element | Reference | Mean of its sums (eV) |
| --- | --- | --- |
| O | La2Cr3O12 | -128.321 |
| Cr | La2Cr3O12 | -333.849 |
| La | S2 itself, for want of another | -53.512 |

| Line | Phase | Site | Atoms | Reference | Shift (eV) | That shell's level, without the hole (eV) | Own hole |
| --- | --- | --- | --- | --- | --- | --- | --- |
| O 1s | S2 | O1 | 2 | La2Cr3O12 | -0.01 ± 0.02 | +0.17 | yes |
| O 1s | S2 | O2 | 2 | La2Cr3O12 | -0.04 ± <0.01 | +0.14 | no |
| O 1s | S2 | O3 | 2 | La2Cr3O12 | -0.26 ± <0.01 | -0.19 | yes |
| O 1s | S2 | O4 | 2 | La2Cr3O12 | +0.01 ± 0.01 | +0.18 | no |
| O 1s | S2 | O5 | 2 | La2Cr3O12 | -0.06 ± 0.01 | +0.11 | no |
| O 1s | S2 | O6 | 1 | La2Cr3O12 | -0.25 ± 0.03 | -0.09 | yes |
| O 1s | S2 | O7 | 2 | La2Cr3O12 | +0.07 ± 0.01 | +0.25 | no |
| O 1s | S2 | O8 | 2 | La2Cr3O12 | -0.01 ± <0.01 | +0.16 | no |
| O 1s | S2 | O9 | 1 | La2Cr3O12 | +0.47 ± 0.01 | +0.53 | yes |
| O 1s | S2 | O10 | 1 | La2Cr3O12 | +0.38 ± <0.01 | +0.44 | no |
| O 1s | S2 | O11 | 1 | La2Cr3O12 | -0.17 ± 0.03 | -0.18 | yes |
| O 1s | La2Cr3O12 | O1 | 8 | La2Cr3O12 | +0.17 ± <0.01 | +0.22 | yes |
| O 1s | La2Cr3O12 | O2 | 8 | La2Cr3O12 | +0.18 ± 0.03 | +0.12 | yes |
| O 1s | La2Cr3O12 | O3 | 8 | La2Cr3O12 | -0.36 ± 0.02 | -0.34 | yes |
| O 1s | CrO2 | O1 | 4 | La2Cr3O12 | +0.35 ± 0.15 | +1.42 | yes |
| O 1s | O2 | O1 | 2 | La2Cr3O12 | +6.86 ± 1.45 | +3.53 | yes |
| Cr 2p | S2 | Cr1 | 2 | La2Cr3O12 | +0.03 ± 0.35 | +0.16 | yes |
| Cr 2p | S2 | Cr2 | 2 | La2Cr3O12 | -0.01 ± 0.34 | +0.12 | yes |
| Cr 2p | S2 | Cr3 | 1 | La2Cr3O12 | -0.31 ± 0.34 | -0.31 | yes |
| Cr 2p | La2Cr3O12 | Cr1 | 2 | La2Cr3O12 | -0.14 ± 0.02 | -0.16 | yes |
| Cr 2p | La2Cr3O12 | Cr2 | 4 | La2Cr3O12 | +0.07 ± 0.01 | +0.08 | yes |
| Cr 2p | CrO2 | Cr1 | 2 | La2Cr3O12 | -1.72 ± 0.49 | -0.05 | yes |
| La 3d | S2 | La1 | 2 | none | no reference |  | yes |

Where a hole closes the gap in one of two crystals that are compared, that crystal's correction for images is added to the ± of that line's shifts and spacings, and where it does in both, the difference between their corrections is.

The spacing of two elements' lines needs no valence top, and no correction for images while both holes stay compact, so its change from a competing phase is the surer mark. Its error bar is how much the same change, taken from the depths alone, differs in LAK.

| Lines | Phase | Competing phase | Difference of the mean sums (eV) | The same in the competing phase (eV) | Change (eV) |
| --- | --- | --- | --- | --- | --- |
| Cr 2p − O 1s | S2 | La2Cr3O12 | -205.573 | -205.528 | -0.04 ± 0.34 |
| Cr 2p − O 1s | S2 | CrO2 | -205.573 | -207.599 | +2.03 ± <0.01 |

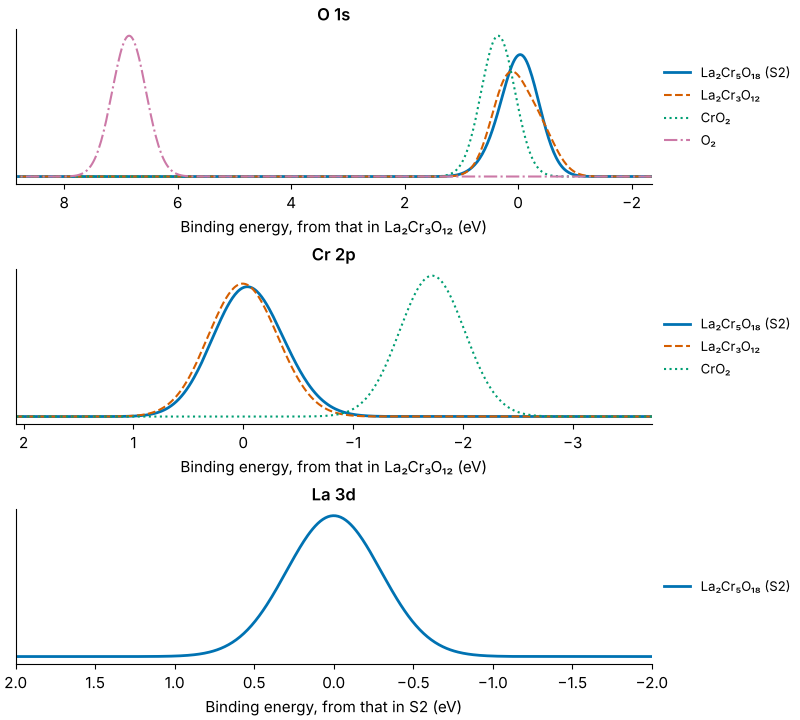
The core-level photoemission lines of La2Cr5O18 (S2) and of its competing phases, with a core hole, in r²SCAN. Each crystal's energies are counted from its own valence top, or Fermi level if it has no gap, so unless both are metals, an offset between two crystals' lines includes the difference between those zeros. Each panel's zero is the mean line of the phase that its axis names. No competing phase is drawn for La. Lines are drawn 0.7 eV wide, without spin–orbit partners or satellites.

Each is the whole time from the start to the converged result. Like runs can differ several times over from one machine to another.

```
```

## Valence photoemission of La2Cr5O18, polymorph S2

An X-ray ejects a valence electron from close to a nucleus, where its orbital is much as in the free atom. So the spectrum is the density of filled states, with each element's s, p, d and f parts weighted by that atomic shell's cross-section: I(E) = Σ (σ/s) × D(E), with s the share that is explained below. The weights fall at different rates as the photons harden, so two photon energies tell the orbitals apart.

The states are from r²SCAN, at a cutoff of 500 eV, on the structure that r²SCAN+rVV10 relaxed, and are repeated in LAK, a meta-GGA of another design, for an error bar. Their energies are Kohn–Sham levels, which put localised bands at too small a binding energy. Spin–orbit splitting, satellites, lifetimes and the angle of emission are left out. Spectra are broadened to 0.6 eV at half height.

A cross-section is for a whole electron, while D(E) counts only the part of each state that lies inside the atoms' spheres. So each cross-section is divided by the share of the free atom's orbital that lies inside the same sphere. That is rough where the share is small, as for a cation's empty outer shells.

Nothing bound by more than 34 eV is shown.

Polymorph S2 has the space group Cm and 25 atoms in its cell. Taken as metals: CrO2.

Spins in CrO2 are parallel (ferromagnetic), as relaxed, which need not be the lowest order; in O2 are parallel (ferromagnetic), as relaxed, which need not be the lowest order. No phase here has a Hubbard U.

For reference, La2Cr3O12, CrO2 and O2 are relaxed in the same way and put through the same calculation. They made up the lowest mixture of competing phases at 0 K in the learned potential of the structure search. DFT may favour another mixture, so a sample that split could hold other phases, with other spectra.

The cross-sections are calculated for free atoms in their ground configurations, in the Hartree–Fock–Slater model, without relativity. For each electron of a shell l they are σ = (4π²αω/3)[l R(l − 1)² + (l + 1) R(l + 1)²]/(2l + 1), with R the radial dipole integral to the continuum. Each orbital is given the cross-section of the element's outermost shell of that kind. Where the filled s or p shell beneath is in the valence too, states within 6 eV of that deep band's peak are given the deep shell's cross-section instead. A d or f part with no such shell in the valence is mostly the neighbours' tails, and gets no weight.

| Shell | Level in the free atom (eV) | Barns per electron at 1.5 keV | Barns per electron at 6 keV | Radius set for the sphere (Å) | Share inside it |
| --- | --- | --- | --- | --- | --- |
| O 2s | -29.2 | 934 | 18.3 | 0.85 | 0.85 |
| O 2p | -14.2 | 63.5 | 0.31 | 0.85 | 0.778 |
| Cr 4s | -5.9 | 211 | 9.93 | 1.39 | 0.279 |
| Cr 4p | -3.2 | 46.3 | 0.737 | 1.39 | 0.0743 |
| Cr 3d | -6.5 | 173 | 0.605 | 1.39 | 0.927 |
| La 6s | -4.9 | 174 | 12.1 | 1.45 | 0.0986 |
| La 5s | -40.6 | 1670 | 116 | 1.45 | 0.973 |
| La 6p | -2.9 | 84.7 | 4.27 | 1.45 | 0.0311 |
| La 5p | -26.4 | 1570 | 79.1 | 1.45 | 0.934 |
| La 5d | -6.2 | 723 | 12.9 | 1.45 | 0.64 |
| La 4f | -15.7 | 967 | 3.35 | 1.45 | 0.992 |

### La2Cr5O18, polymorph S2

In r²SCAN, on a 6×3×3 mesh, the highest filled level is at 0.8375 eV. The settings and the last cycles are below, and then, as a sample of VASP's projections, those of the highest filled band at the first k-point. The atoms are 18 O, 5 Cr, 2 La, in that order.

```
ENCUT = 500
ISMEAR = 0
SIGMA = 0.03
METAGGA = R2SCAN
LORBIT = 1
RWIGS = 0.85 1.39 1.45

       N       E                     dE             d eps       ncg     rms          rms(c)
DAV:  18    -0.307584866333E+03    0.11006E-04   -0.32378E-04  7016   0.181E-01    0.335E-02
DAV:  19    -0.307584873858E+03   -0.75244E-05   -0.70363E-05  5000   0.205E-01
   1 F= -.30758487E+03 E0= -.30758487E+03  d E =-.824317E-11

band   100 # energy    0.83746642 # occ.  2.00000000
ion      s     py     pz     px    dxy    dyz    dz2    dxz  x2-y2  fy3x2   fxyz   fyz2    fz3   fxz2   fzx2    fx3    tot
    1  0.000  0.001  0.003  0.000  0.000  0.000  0.000  0.000  0.000  0.000  0.000  0.000  0.000  0.000  0.000  0.000  0.004
    2  0.000  0.025  0.000  0.002  0.000  0.000  0.000  0.000  0.000  0.000  0.000  0.000  0.000  0.000  0.000  0.000  0.027
    3  0.000  0.001  0.003  0.053  0.000  0.000  0.000  0.000  0.000  0.000  0.000  0.000  0.000  0.000  0.000  0.000  0.057
    4  0.000  0.000  0.000  0.003  0.000  0.000  0.000  0.000  0.000  0.000  0.000  0.000  0.000  0.000  0.000  0.000  0.004
    5  0.000  0.000  0.000  0.003  0.000  0.000  0.000  0.000  0.000  0.000  0.000  0.000  0.000  0.000  0.000  0.000  0.004
    6  0.000  0.025  0.000  0.002  0.000  0.000  0.000  0.000  0.000  0.000  0.000  0.000  0.000  0.000  0.000  0.000  0.027
    7  0.000  0.000  0.000  0.010  0.000  0.000  0.000  0.000  0.000  0.000  0.000  0.000  0.000  0.000  0.000  0.000  0.011
    8  0.000  0.000  0.180  0.022  0.000  0.000  0.000  0.000  0.000  0.000  0.000  0.000  0.000  0.000  0.000  0.000  0.202
    9  0.000  0.002  0.001  0.000  0.000  0.000  0.000  0.000  0.000  0.000  0.000  0.000  0.000  0.000  0.000  0.000  0.003
   10  0.000  0.012  0.000  0.001  0.000  0.000  0.000  0.000  0.000  0.000  0.000  0.000  0.000  0.000  0.000  0.000  0.013
   11  0.000  0.002  0.001  0.000  0.000  0.000  0.000  0.000  0.000  0.000  0.000  0.000  0.000  0.000  0.000  0.000  0.003
   12  0.000  0.012  0.000  0.001  0.000  0.000  0.000  0.000  0.000  0.000  0.000  0.000  0.000  0.000  0.000  0.000  0.013
   13  0.000  0.001  0.003  0.053  0.000  0.000  0.000  0.000  0.000  0.000  0.000  0.000  0.000  0.000  0.000  0.000  0.057
   14  0.000  0.000  0.000  0.005  0.000  0.000  0.000  0.000  0.000  0.000  0.000  0.000  0.000  0.000  0.000  0.000  0.005
   15  0.000  0.001  0.003  0.000  0.000  0.000  0.000  0.000  0.000  0.000  0.000  0.000  0.000  0.000  0.000  0.000  0.004
   16  0.000  0.000  0.000  0.010  0.000  0.000  0.000  0.000  0.000  0.000  0.000  0.000  0.000  0.000  0.000  0.000  0.011
   17  0.000  0.000  0.010  0.027  0.000  0.000  0.000  0.000  0.000  0.000  0.000  0.000  0.000  0.000  0.000  0.000  0.037
   18  0.000  0.000  0.109  0.121  0.000  0.000  0.000  0.000  0.000  0.000  0.000  0.000  0.000  0.000  0.000  0.000  0.230
   19  0.000  0.000  0.000  0.000  0.001  0.000  0.000  0.000  0.000  0.000  0.000  0.000  0.000  0.000  0.000  0.000  0.003
   20  0.001  0.000  0.001  0.000  0.003  0.000  0.000  0.000  0.000  0.003  0.000  0.000  0.000  0.001  0.000  0.000  0.010
   21  0.000  0.000  0.000  0.000  0.001  0.000  0.000  0.000  0.000  0.000  0.000  0.000  0.000  0.000  0.000  0.000  0.003
   22  0.001  0.000  0.001  0.000  0.003  0.000  0.000  0.000  0.000  0.003  0.000  0.000  0.000  0.001  0.000  0.000  0.010
   23  0.000  0.000  0.003  0.000  0.000  0.000  0.001  0.002  0.000  0.000  0.000  0.000  0.008  0.004  0.013  0.008  0.041
   24  0.000  0.000  0.000  0.001  0.000  0.000  0.001  0.000  0.000  0.000  0.000  0.000  0.001  0.000  0.000  0.000  0.003
   25  0.000  0.000  0.000  0.001  0.000  0.000  0.001  0.000  0.000  0.000  0.000  0.000  0.001  0.000  0.000  0.000  0.003
tot    0.004  0.084  0.319  0.316  0.008  0.000  0.003  0.004  0.001  0.007  0.000  0.001  0.010  0.007  0.013  0.009  0.787
```

In LAK, on a 6×3×3 mesh, the highest filled level is at 0.9250 eV. The settings and the last cycles are below, and then, as a sample of VASP's projections, those of the highest filled band at the first k-point. The atoms are 18 O, 5 Cr, 2 La, in that order.

```
ENCUT = 500
ISMEAR = 0
SIGMA = 0.03
METAGGA = LAK
LORBIT = 1
RWIGS = 0.85 1.39 1.45

       N       E                     dE             d eps       ncg     rms          rms(c)
DAV:  15    -0.821461975318E+02   -0.22716E-05   -0.40884E-04  7184   0.306E-01    0.329E-02
DAV:  16    -0.821461959388E+02    0.15930E-05   -0.15917E-04  6168   0.165E-01
   1 F= -.82146196E+02 E0= -.82146196E+02  d E =-.378354E-56

band   100 # energy    0.92498234 # occ.  2.00000000
ion      s     py     pz     px    dxy    dyz    dz2    dxz  x2-y2  fy3x2   fxyz   fyz2    fz3   fxz2   fzx2    fx3    tot
    1  0.000  0.001  0.003  0.000  0.000  0.000  0.000  0.000  0.000  0.000  0.000  0.000  0.000  0.000  0.000  0.000  0.004
    2  0.000  0.026  0.000  0.002  0.000  0.000  0.000  0.000  0.000  0.000  0.000  0.000  0.000  0.000  0.000  0.000  0.028
    3  0.000  0.001  0.003  0.051  0.000  0.000  0.000  0.000  0.000  0.000  0.000  0.000  0.000  0.000  0.000  0.000  0.056
    4  0.000  0.000  0.000  0.003  0.000  0.000  0.000  0.000  0.000  0.000  0.000  0.000  0.000  0.000  0.000  0.000  0.004
    5  0.000  0.000  0.000  0.003  0.000  0.000  0.000  0.000  0.000  0.000  0.000  0.000  0.000  0.000  0.000  0.000  0.004
    6  0.000  0.026  0.000  0.002  0.000  0.000  0.000  0.000  0.000  0.000  0.000  0.000  0.000  0.000  0.000  0.000  0.028
    7  0.000  0.000  0.000  0.010  0.000  0.000  0.000  0.000  0.000  0.000  0.000  0.000  0.000  0.000  0.000  0.000  0.011
    8  0.000  0.000  0.179  0.021  0.000  0.000  0.000  0.000  0.000  0.000  0.000  0.000  0.000  0.000  0.000  0.000  0.201
    9  0.000  0.002  0.001  0.000  0.000  0.000  0.000  0.000  0.000  0.000  0.000  0.000  0.000  0.000  0.000  0.000  0.003
   10  0.000  0.012  0.000  0.002  0.000  0.000  0.000  0.000  0.000  0.000  0.000  0.000  0.000  0.000  0.000  0.000  0.014
   11  0.000  0.002  0.001  0.000  0.000  0.000  0.000  0.000  0.000  0.000  0.000  0.000  0.000  0.000  0.000  0.000  0.003
   12  0.000  0.012  0.000  0.002  0.000  0.000  0.000  0.000  0.000  0.000  0.000  0.000  0.000  0.000  0.000  0.000  0.014
   13  0.000  0.001  0.003  0.051  0.000  0.000  0.000  0.000  0.000  0.000  0.000  0.000  0.000  0.000  0.000  0.000  0.056
   14  0.000  0.000  0.000  0.005  0.000  0.000  0.000  0.000  0.000  0.000  0.000  0.000  0.000  0.000  0.000  0.000  0.005
   15  0.000  0.001  0.003  0.000  0.000  0.000  0.000  0.000  0.000  0.000  0.000  0.000  0.000  0.000  0.000  0.000  0.004
   16  0.000  0.000  0.000  0.010  0.000  0.000  0.000  0.000  0.000  0.000  0.000  0.000  0.000  0.000  0.000  0.000  0.011
   17  0.000  0.000  0.011  0.027  0.000  0.000  0.000  0.000  0.000  0.000  0.000  0.000  0.000  0.000  0.000  0.000  0.038
   18  0.000  0.000  0.108  0.121  0.000  0.000  0.000  0.000  0.000  0.000  0.000  0.000  0.000  0.000  0.000  0.000  0.229
   19  0.000  0.000  0.000  0.000  0.001  0.000  0.000  0.000  0.000  0.000  0.000  0.000  0.000  0.000  0.000  0.000  0.003
   20  0.001  0.000  0.001  0.000  0.003  0.000  0.000  0.000  0.000  0.003  0.000  0.000  0.000  0.001  0.000  0.000  0.010
   21  0.000  0.000  0.000  0.000  0.001  0.000  0.000  0.000  0.000  0.000  0.000  0.000  0.000  0.000  0.000  0.000  0.003
   22  0.001  0.000  0.001  0.000  0.003  0.000  0.000  0.000  0.000  0.003  0.000  0.000  0.000  0.001  0.000  0.000  0.010
   23  0.000  0.000  0.003  0.000  0.000  0.000  0.001  0.002  0.000  0.000  0.000  0.000  0.009  0.004  0.013  0.008  0.041
   24  0.000  0.000  0.000  0.001  0.000  0.000  0.001  0.000  0.000  0.000  0.000  0.000  0.001  0.000  0.000  0.000  0.003
   25  0.000  0.000  0.000  0.001  0.000  0.000  0.001  0.000  0.000  0.000  0.000  0.000  0.001  0.000  0.000  0.000  0.003
tot    0.004  0.087  0.318  0.313  0.008  0.000  0.003  0.004  0.001  0.008  0.000  0.001  0.010  0.007  0.013  0.009  0.786
```

The filled states of r²SCAN, per eV and atom, summed from VASP's projections with a Gaussian of standard deviation 0.15 eV, and the two spectra in barns per eV and atom, are below. Rows with next to no filled states are left out.

| Binding energy (eV) | O s | O p | Cr s | Cr p | Cr d | Cr f | La s | La p | La d | At 1.5 keV | At 6 keV |
| --- | --- | --- | --- | --- | --- | --- | --- | --- | --- | --- | --- |
| -0.4 | 0.000 | 0.004 | 0.000 | 0.000 | 0.000 | 0.000 | 0.000 | 0.000 | 0.000 | 5.4 | 0.0499 |
| -0.2 | 0.000 | 0.088 | 0.000 | 0.001 | 0.001 | 0.006 | 0.000 | 0.000 | 0.000 | 18.8 | 0.177 |
| 0.0 | 0.000 | 0.417 | 0.001 | 0.004 | 0.006 | 0.028 | 0.000 | 0.001 | 0.002 | 40.6 | 0.402 |
| 0.2 | 0.001 | 0.609 | 0.001 | 0.007 | 0.009 | 0.041 | 0.000 | 0.002 | 0.002 | 62 | 0.671 |
| 0.4 | 0.001 | 0.634 | 0.001 | 0.012 | 0.011 | 0.040 | 0.000 | 0.003 | 0.003 | 78.3 | 0.962 |
| 0.6 | 0.002 | 0.699 | 0.003 | 0.019 | 0.014 | 0.042 | 0.000 | 0.004 | 0.004 | 90.6 | 1.25 |
| 0.8 | 0.002 | 0.627 | 0.004 | 0.026 | 0.016 | 0.034 | 0.000 | 0.005 | 0.005 | 98.7 | 1.47 |
| 1.0 | 0.003 | 0.556 | 0.004 | 0.039 | 0.021 | 0.023 | 0.000 | 0.004 | 0.006 | 105 | 1.65 |
| 1.2 | 0.003 | 0.563 | 0.007 | 0.055 | 0.026 | 0.016 | 0.000 | 0.004 | 0.006 | 110 | 1.78 |
| 1.4 | 0.003 | 0.478 | 0.007 | 0.057 | 0.025 | 0.010 | 0.000 | 0.004 | 0.005 | 112 | 1.9 |
| 1.6 | 0.004 | 0.442 | 0.008 | 0.061 | 0.028 | 0.007 | 0.000 | 0.005 | 0.004 | 118 | 2.13 |
| 1.8 | 0.005 | 0.494 | 0.017 | 0.069 | 0.037 | 0.007 | 0.001 | 0.006 | 0.005 | 128 | 2.51 |
| 2.0 | 0.006 | 0.497 | 0.027 | 0.066 | 0.040 | 0.008 | 0.001 | 0.006 | 0.006 | 132 | 2.77 |
| 2.2 | 0.006 | 0.412 | 0.031 | 0.050 | 0.038 | 0.008 | 0.001 | 0.005 | 0.005 | 125 | 2.78 |
| 2.4 | 0.005 | 0.332 | 0.038 | 0.032 | 0.052 | 0.008 | 0.001 | 0.004 | 0.005 | 116 | 2.69 |
| 2.6 | 0.006 | 0.307 | 0.041 | 0.018 | 0.100 | 0.009 | 0.000 | 0.004 | 0.004 | 117 | 2.66 |
| 2.8 | 0.005 | 0.330 | 0.033 | 0.012 | 0.180 | 0.009 | 0.000 | 0.006 | 0.003 | 133 | 2.79 |
| 3.0 | 0.007 | 0.454 | 0.034 | 0.013 | 0.295 | 0.011 | 0.000 | 0.009 | 0.005 | 161 | 3.09 |
| 3.2 | 0.010 | 0.530 | 0.033 | 0.013 | 0.367 | 0.012 | 0.001 | 0.010 | 0.007 | 184 | 3.29 |
| 3.4 | 0.010 | 0.543 | 0.024 | 0.013 | 0.405 | 0.012 | 0.001 | 0.009 | 0.009 | 193 | 3.18 |
| 3.6 | 0.009 | 0.552 | 0.016 | 0.012 | 0.437 | 0.011 | 0.001 | 0.008 | 0.010 | 192 | 2.89 |
| 3.8 | 0.008 | 0.545 | 0.010 | 0.010 | 0.453 | 0.010 | 0.001 | 0.007 | 0.010 | 186 | 2.55 |
| 4.0 | 0.008 | 0.539 | 0.006 | 0.009 | 0.458 | 0.010 | 0.002 | 0.006 | 0.011 | 172 | 2.22 |
| 4.2 | 0.006 | 0.472 | 0.004 | 0.007 | 0.405 | 0.010 | 0.002 | 0.005 | 0.011 | 143 | 1.78 |
| 4.4 | 0.003 | 0.270 | 0.003 | 0.004 | 0.232 | 0.007 | 0.002 | 0.002 | 0.006 | 101 | 1.25 |
| 4.6 | 0.001 | 0.128 | 0.005 | 0.008 | 0.114 | 0.005 | 0.001 | 0.001 | 0.001 | 69.4 | 0.864 |
| 4.8 | 0.000 | 0.196 | 0.012 | 0.018 | 0.180 | 0.008 | 0.000 | 0.000 | 0.000 | 54.1 | 0.671 |
| 5.0 | 0.000 | 0.100 | 0.006 | 0.009 | 0.092 | 0.004 | 0.000 | 0.000 | 0.000 | 35.7 | 0.442 |
| 5.2 | 0.000 | 0.010 | 0.001 | 0.001 | 0.009 | 0.000 | 0.000 | 0.000 | 0.000 | 14.8 | 0.182 |
| 12.8 | 0.000 | 0.000 | 0.000 | 0.000 | 0.000 | 0.000 | 0.000 | 0.002 | 0.000 | 61.8 | 2.95 |
| 13.0 | 0.007 | 0.001 | 0.001 | 0.001 | 0.001 | 0.000 | 0.000 | 0.052 | 0.000 | 236 | 11.3 |
| 13.2 | 0.033 | 0.008 | 0.003 | 0.005 | 0.008 | 0.002 | 0.000 | 0.280 | 0.000 | 565 | 27.1 |
| 13.4 | 0.064 | 0.017 | 0.005 | 0.010 | 0.017 | 0.004 | 0.000 | 0.634 | 0.000 | 859 | 41.3 |
| 13.6 | 0.052 | 0.016 | 0.005 | 0.008 | 0.014 | 0.003 | 0.000 | 0.589 | 0.000 | 833 | 40.2 |
| 13.8 | 0.018 | 0.007 | 0.002 | 0.003 | 0.005 | 0.001 | 0.000 | 0.249 | 0.000 | 517 | 25 |
| 14.0 | 0.003 | 0.001 | 0.000 | 0.000 | 0.001 | 0.000 | 0.000 | 0.042 | 0.000 | 206 | 9.98 |
| 14.2 | 0.000 | 0.000 | 0.000 | 0.000 | 0.000 | 0.000 | 0.000 | 0.002 | 0.000 | 51.4 | 2.5 |
| 16.2 | 0.002 | 0.000 | 0.000 | 0.000 | 0.000 | 0.000 | 0.000 | 0.000 | 0.000 | 25.7 | 0.501 |
| 16.4 | 0.039 | 0.000 | 0.001 | 0.004 | 0.006 | 0.001 | 0.000 | 0.000 | 0.000 | 89.7 | 1.75 |
| 16.6 | 0.159 | 0.002 | 0.003 | 0.018 | 0.024 | 0.005 | 0.000 | 0.001 | 0.000 | 222 | 4.34 |
| 16.8 | 0.265 | 0.002 | 0.003 | 0.028 | 0.036 | 0.006 | 0.000 | 0.002 | 0.000 | 460 | 9.02 |
| 17.0 | 0.706 | 0.005 | 0.007 | 0.070 | 0.092 | 0.016 | 0.001 | 0.005 | 0.002 | 785 | 15.6 |
| 17.2 | 1.003 | 0.007 | 0.020 | 0.095 | 0.126 | 0.025 | 0.001 | 0.012 | 0.002 | 1010 | 20.6 |
| 17.4 | 0.828 | 0.005 | 0.029 | 0.071 | 0.094 | 0.025 | 0.002 | 0.029 | 0.001 | 1020 | 21.6 |
| 17.6 | 0.676 | 0.004 | 0.030 | 0.054 | 0.069 | 0.022 | 0.001 | 0.044 | 0.001 | 893 | 19.8 |
| 17.8 | 0.561 | 0.003 | 0.038 | 0.037 | 0.046 | 0.021 | 0.001 | 0.044 | 0.000 | 735 | 16.9 |
| 18.0 | 0.414 | 0.002 | 0.045 | 0.018 | 0.022 | 0.020 | 0.000 | 0.027 | 0.000 | 565 | 13.2 |
| 18.2 | 0.327 | 0.002 | 0.048 | 0.009 | 0.011 | 0.020 | 0.000 | 0.010 | 0.000 | 382 | 8.91 |
| 18.4 | 0.115 | 0.001 | 0.018 | 0.003 | 0.003 | 0.007 | 0.000 | 0.003 | 0.000 | 199 | 4.6 |
| 18.6 | 0.009 | 0.000 | 0.001 | 0.000 | 0.000 | 0.001 | 0.000 | 0.000 | 0.000 | 68.1 | 1.57 |
| 30.2 | 0.000 | 0.000 | 0.000 | 0.000 | 0.000 | 0.000 | 0.006 | 0.000 | 0.000 | 93.2 | 6.48 |
| 30.4 | 0.000 | 0.000 | 0.000 | 0.000 | 0.000 | 0.000 | 0.117 | 0.000 | 0.000 | 260 | 18.1 |
| 30.6 | 0.001 | 0.000 | 0.000 | 0.000 | 0.000 | 0.000 | 0.383 | 0.000 | 0.000 | 393 | 27.3 |
| 30.8 | 0.001 | 0.000 | 0.000 | 0.000 | 0.000 | 0.000 | 0.212 | 0.000 | 0.000 | 320 | 22.2 |
| 31.0 | 0.000 | 0.000 | 0.000 | 0.000 | 0.000 | 0.000 | 0.020 | 0.000 | 0.000 | 141 | 9.78 |

The peaks at 1.5 keV are below. A peak's place in LAK is the energy that has the same share of the electrons above it.

| Phase | Binding energy (eV) | In LAK (eV) | Height (b/eV per atom) | Made of |
| --- | --- | --- | --- | --- |
| S2 | 2.0 ± <0.1 | 2.0 | 132 | O p 29%, Cr p 28%, Cr s 14%, La p 11% |
| S2 | 3.5 ± <0.1 | 3.5 | 194 | Cr d 40%, O p 23%, La p 12% |
| S2 | 13.5 ± 0.1 | 13.6 | 894 | La p 93% |
| S2 | 17.3 ± 0.5 | 17.8 | 1040 | O s 88% |
| S2 | 30.6 ± 0.1 | 30.7 | 393 | La s 100% |

### La2Cr3O12, a competing phase

In r²SCAN, on a 5×5×2 mesh, the highest filled level is at 1.3396 eV. The settings and the last cycles are below, and then, as a sample of VASP's projections, those of the highest filled band at the first k-point. The atoms are 24 O, 6 Cr, 4 La, in that order.

```
ENCUT = 500
ISMEAR = 0
SIGMA = 0.03
METAGGA = R2SCAN
LORBIT = 1
RWIGS = 0.85 1.39 1.45

       N       E                     dE             d eps       ncg     rms          rms(c)
DAV:  29    -0.448370098698E+03    0.28225E-05   -0.38200E-04  8105   0.244E-01    0.207E-01
DAV:  30    -0.448370083806E+03    0.14892E-04   -0.11503E-04  6048   0.163E-01
   1 F= -.44837008E+03 E0= -.44837008E+03  d E =-.111771E-39

band   136 # energy    1.33960796 # occ.  2.00000000
ion      s     py     pz     px    dxy    dyz    dz2    dxz  x2-y2  fy3x2   fxyz   fyz2    fz3   fxz2   fzx2    fx3    tot
    1  0.000  0.005  0.007  0.000  0.000  0.000  0.000  0.000  0.000  0.000  0.000  0.000  0.000  0.000  0.000  0.000  0.012
    2  0.000  0.005  0.005  0.000  0.000  0.000  0.000  0.000  0.000  0.000  0.000  0.000  0.000  0.000  0.000  0.000  0.010
    3  0.000  0.031  0.038  0.000  0.000  0.000  0.000  0.000  0.000  0.000  0.000  0.000  0.000  0.000  0.000  0.000  0.069
    4  0.000  0.031  0.038  0.000  0.000  0.000  0.000  0.000  0.000  0.000  0.000  0.000  0.000  0.000  0.000  0.000  0.069
    5  0.000  0.005  0.005  0.000  0.000  0.000  0.000  0.000  0.000  0.000  0.000  0.000  0.000  0.000  0.000  0.000  0.009
    6  0.000  0.005  0.006  0.000  0.000  0.000  0.000  0.000  0.000  0.000  0.000  0.000  0.000  0.000  0.000  0.000  0.012
    7  0.000  0.031  0.038  0.000  0.000  0.000  0.000  0.000  0.000  0.000  0.000  0.000  0.000  0.000  0.000  0.000  0.069
    8  0.000  0.005  0.007  0.000  0.000  0.000  0.000  0.000  0.000  0.000  0.000  0.000  0.000  0.000  0.000  0.000  0.012
    9  0.000  0.005  0.005  0.000  0.000  0.000  0.000  0.000  0.000  0.000  0.000  0.000  0.000  0.000  0.000  0.000  0.010
   10  0.000  0.005  0.005  0.000  0.000  0.000  0.000  0.000  0.000  0.000  0.000  0.000  0.000  0.000  0.000  0.000  0.009
   11  0.000  0.005  0.006  0.000  0.000  0.000  0.000  0.000  0.000  0.000  0.000  0.000  0.000  0.000  0.000  0.000  0.012
   12  0.000  0.031  0.037  0.000  0.000  0.000  0.000  0.000  0.000  0.000  0.000  0.000  0.000  0.000  0.000  0.000  0.069
   13  0.000  0.005  0.007  0.000  0.000  0.000  0.000  0.000  0.000  0.000  0.000  0.000  0.000  0.000  0.000  0.000  0.012
   14  0.000  0.005  0.005  0.000  0.000  0.000  0.000  0.000  0.000  0.000  0.000  0.000  0.000  0.000  0.000  0.000  0.010
   15  0.000  0.031  0.038  0.000  0.000  0.000  0.000  0.000  0.000  0.000  0.000  0.000  0.000  0.000  0.000  0.000  0.069
   16  0.000  0.031  0.038  0.000  0.000  0.000  0.000  0.000  0.000  0.000  0.000  0.000  0.000  0.000  0.000  0.000  0.069
   17  0.000  0.005  0.005  0.000  0.000  0.000  0.000  0.000  0.000  0.000  0.000  0.000  0.000  0.000  0.000  0.000  0.009
   18  0.000  0.005  0.006  0.000  0.000  0.000  0.000  0.000  0.000  0.000  0.000  0.000  0.000  0.000  0.000  0.000  0.012
   19  0.000  0.031  0.038  0.000  0.000  0.000  0.000  0.000  0.000  0.000  0.000  0.000  0.000  0.000  0.000  0.000  0.069
   20  0.000  0.005  0.007  0.000  0.000  0.000  0.000  0.000  0.000  0.000  0.000  0.000  0.000  0.000  0.000  0.000  0.012
   21  0.000  0.005  0.005  0.000  0.000  0.000  0.000  0.000  0.000  0.000  0.000  0.000  0.000  0.000  0.000  0.000  0.010
   22  0.000  0.005  0.005  0.000  0.000  0.000  0.000  0.000  0.000  0.000  0.000  0.000  0.000  0.000  0.000  0.000  0.009
   23  0.000  0.005  0.006  0.000  0.000  0.000  0.000  0.000  0.000  0.000  0.000  0.000  0.000  0.000  0.000  0.000  0.012
   24  0.000  0.031  0.037  0.000  0.000  0.000  0.000  0.000  0.000  0.000  0.000  0.000  0.000  0.000  0.000  0.000  0.069
   25  0.000  0.000  0.000  0.000  0.000  0.000  0.000  0.000  0.000  0.000  0.000  0.000  0.000  0.011  0.000  0.007  0.018
   26  0.000  0.000  0.000  0.000  0.000  0.000  0.000  0.000  0.000  0.000  0.000  0.000  0.000  0.002  0.000  0.001  0.003
   27  0.000  0.000  0.000  0.000  0.000  0.000  0.000  0.000  0.000  0.000  0.000  0.000  0.000  0.002  0.000  0.001  0.003
   28  0.000  0.000  0.000  0.000  0.000  0.000  0.000  0.000  0.000  0.000  0.000  0.000  0.000  0.002  0.000  0.001  0.003
   29  0.000  0.000  0.000  0.000  0.000  0.000  0.000  0.000  0.000  0.000  0.000  0.000  0.000  0.002  0.000  0.001  0.003
   30  0.000  0.000  0.000  0.000  0.000  0.000  0.000  0.000  0.000  0.000  0.000  0.000  0.000  0.011  0.000  0.007  0.018
   31  0.000  0.000  0.000  0.000  0.000  0.000  0.000  0.000  0.000  0.000  0.000  0.001  0.000  0.000  0.000  0.000  0.001
   32  0.000  0.000  0.000  0.000  0.000  0.000  0.000  0.000  0.000  0.000  0.000  0.001  0.000  0.000  0.000  0.000  0.001
   33  0.000  0.000  0.000  0.000  0.000  0.000  0.000  0.000  0.000  0.000  0.000  0.001  0.000  0.000  0.000  0.000  0.001
   34  0.000  0.000  0.000  0.000  0.000  0.000  0.000  0.000  0.000  0.000  0.000  0.001  0.000  0.000  0.000  0.000  0.001
tot    0.000  0.330  0.391  0.001  0.000  0.000  0.000  0.000  0.000  0.000  0.000  0.003  0.000  0.030  0.000  0.018  0.773
```

In LAK, on a 5×5×2 mesh, the highest filled level is at 1.4303 eV. The settings and the last cycles are below, and then, as a sample of VASP's projections, those of the highest filled band at the first k-point. The atoms are 24 O, 6 Cr, 4 La, in that order.

```
ENCUT = 500
ISMEAR = 0
SIGMA = 0.03
METAGGA = LAK
LORBIT = 1
RWIGS = 0.85 1.39 1.45

       N       E                     dE             d eps       ncg     rms          rms(c)
DAV:  22    -0.698316039698E+02    0.62187E-04   -0.12325E-03  9488   0.549E-01    0.157E-01
DAV:  23    -0.698315878259E+02    0.16144E-04   -0.46847E-05  4816   0.153E-01
   1 F= -.69831588E+02 E0= -.69831588E+02  d E =-.599014E-24

band   136 # energy    1.43029039 # occ.  2.00000000
ion      s     py     pz     px    dxy    dyz    dz2    dxz  x2-y2  fy3x2   fxyz   fyz2    fz3   fxz2   fzx2    fx3    tot
    1  0.000  0.005  0.007  0.000  0.000  0.000  0.000  0.000  0.000  0.000  0.000  0.000  0.000  0.000  0.000  0.000  0.012
    2  0.000  0.005  0.005  0.000  0.000  0.000  0.000  0.000  0.000  0.000  0.000  0.000  0.000  0.000  0.000  0.000  0.010
    3  0.000  0.031  0.038  0.000  0.000  0.000  0.000  0.000  0.000  0.000  0.000  0.000  0.000  0.000  0.000  0.000  0.069
    4  0.000  0.031  0.037  0.000  0.000  0.000  0.000  0.000  0.000  0.000  0.000  0.000  0.000  0.000  0.000  0.000  0.068
    5  0.000  0.005  0.005  0.000  0.000  0.000  0.000  0.000  0.000  0.000  0.000  0.000  0.000  0.000  0.000  0.000  0.010
    6  0.000  0.005  0.006  0.000  0.000  0.000  0.000  0.000  0.000  0.000  0.000  0.000  0.000  0.000  0.000  0.000  0.012
    7  0.000  0.031  0.038  0.000  0.000  0.000  0.000  0.000  0.000  0.000  0.000  0.000  0.000  0.000  0.000  0.000  0.069
    8  0.000  0.005  0.007  0.000  0.000  0.000  0.000  0.000  0.000  0.000  0.000  0.000  0.000  0.000  0.000  0.000  0.012
    9  0.000  0.005  0.005  0.000  0.000  0.000  0.000  0.000  0.000  0.000  0.000  0.000  0.000  0.000  0.000  0.000  0.010
   10  0.000  0.005  0.005  0.000  0.000  0.000  0.000  0.000  0.000  0.000  0.000  0.000  0.000  0.000  0.000  0.000  0.010
   11  0.000  0.005  0.006  0.000  0.000  0.000  0.000  0.000  0.000  0.000  0.000  0.000  0.000  0.000  0.000  0.000  0.012
   12  0.000  0.031  0.037  0.000  0.000  0.000  0.000  0.000  0.000  0.000  0.000  0.000  0.000  0.000  0.000  0.000  0.068
   13  0.000  0.005  0.007  0.000  0.000  0.000  0.000  0.000  0.000  0.000  0.000  0.000  0.000  0.000  0.000  0.000  0.012
   14  0.000  0.005  0.005  0.000  0.000  0.000  0.000  0.000  0.000  0.000  0.000  0.000  0.000  0.000  0.000  0.000  0.010
   15  0.000  0.031  0.038  0.000  0.000  0.000  0.000  0.000  0.000  0.000  0.000  0.000  0.000  0.000  0.000  0.000  0.069
   16  0.000  0.031  0.037  0.000  0.000  0.000  0.000  0.000  0.000  0.000  0.000  0.000  0.000  0.000  0.000  0.000  0.068
   17  0.000  0.005  0.005  0.000  0.000  0.000  0.000  0.000  0.000  0.000  0.000  0.000  0.000  0.000  0.000  0.000  0.010
   18  0.000  0.005  0.006  0.000  0.000  0.000  0.000  0.000  0.000  0.000  0.000  0.000  0.000  0.000  0.000  0.000  0.012
   19  0.000  0.031  0.038  0.000  0.000  0.000  0.000  0.000  0.000  0.000  0.000  0.000  0.000  0.000  0.000  0.000  0.069
   20  0.000  0.005  0.007  0.000  0.000  0.000  0.000  0.000  0.000  0.000  0.000  0.000  0.000  0.000  0.000  0.000  0.012
   21  0.000  0.005  0.005  0.000  0.000  0.000  0.000  0.000  0.000  0.000  0.000  0.000  0.000  0.000  0.000  0.000  0.010
   22  0.000  0.005  0.005  0.000  0.000  0.000  0.000  0.000  0.000  0.000  0.000  0.000  0.000  0.000  0.000  0.000  0.010
   23  0.000  0.005  0.006  0.000  0.000  0.000  0.000  0.000  0.000  0.000  0.000  0.000  0.000  0.000  0.000  0.000  0.012
   24  0.000  0.031  0.037  0.000  0.000  0.000  0.000  0.000  0.000  0.000  0.000  0.000  0.000  0.000  0.000  0.000  0.068
   25  0.000  0.000  0.000  0.000  0.000  0.000  0.000  0.000  0.000  0.000  0.000  0.000  0.000  0.011  0.000  0.007  0.018
   26  0.000  0.000  0.000  0.000  0.000  0.000  0.000  0.000  0.000  0.000  0.000  0.000  0.000  0.002  0.000  0.001  0.003
   27  0.000  0.000  0.000  0.000  0.000  0.000  0.000  0.000  0.000  0.000  0.000  0.000  0.000  0.002  0.000  0.001  0.003
   28  0.000  0.000  0.000  0.000  0.000  0.000  0.000  0.000  0.000  0.000  0.000  0.000  0.000  0.002  0.000  0.001  0.003
   29  0.000  0.000  0.000  0.000  0.000  0.000  0.000  0.000  0.000  0.000  0.000  0.000  0.000  0.002  0.000  0.001  0.003
   30  0.000  0.000  0.000  0.000  0.000  0.000  0.000  0.000  0.000  0.000  0.000  0.000  0.000  0.011  0.000  0.007  0.018
   31  0.000  0.000  0.000  0.000  0.000  0.000  0.000  0.000  0.000  0.000  0.000  0.001  0.000  0.000  0.000  0.000  0.001
   32  0.000  0.000  0.000  0.000  0.000  0.000  0.000  0.000  0.000  0.000  0.000  0.001  0.000  0.000  0.000  0.000  0.001
   33  0.000  0.000  0.000  0.000  0.000  0.000  0.000  0.000  0.000  0.000  0.000  0.001  0.000  0.000  0.000  0.000  0.001
   34  0.000  0.000  0.000  0.000  0.000  0.000  0.000  0.000  0.000  0.000  0.000  0.001  0.000  0.000  0.000  0.000  0.001
tot    0.000  0.331  0.389  0.001  0.000  0.000  0.000  0.000  0.000  0.000  0.000  0.002  0.000  0.030  0.000  0.018  0.772
```

The filled states of r²SCAN, per eV and atom, summed from VASP's projections with a Gaussian of standard deviation 0.15 eV, and the two spectra in barns per eV and atom, are below. Rows with next to no filled states are left out.

| Binding energy (eV) | O s | O p | O d | Cr s | Cr p | Cr d | Cr f | La s | La p | La d | La f | At 1.5 keV | At 6 keV |
| --- | --- | --- | --- | --- | --- | --- | --- | --- | --- | --- | --- | --- | --- |
| -0.4 | 0.000 | 0.003 | 0.000 | 0.000 | 0.000 | 0.000 | 0.000 | 0.000 | 0.000 | 0.000 | 0.000 | 5.37 | 0.0573 |
| -0.2 | 0.000 | 0.077 | 0.000 | 0.000 | 0.000 | 0.000 | 0.005 | 0.000 | 0.000 | 0.000 | 0.001 | 19.4 | 0.207 |
| 0.0 | 0.000 | 0.430 | 0.000 | 0.000 | 0.002 | 0.002 | 0.027 | 0.000 | 0.002 | 0.002 | 0.003 | 42 | 0.456 |
| 0.2 | 0.000 | 0.619 | 0.000 | 0.000 | 0.003 | 0.003 | 0.039 | 0.000 | 0.002 | 0.004 | 0.005 | 61.8 | 0.71 |
| 0.4 | 0.001 | 0.576 | 0.000 | 0.000 | 0.005 | 0.004 | 0.036 | 0.000 | 0.003 | 0.004 | 0.005 | 75.7 | 0.982 |
| 0.6 | 0.001 | 0.694 | 0.000 | 0.001 | 0.009 | 0.006 | 0.042 | 0.000 | 0.006 | 0.006 | 0.007 | 88.6 | 1.31 |
| 0.8 | 0.002 | 0.586 | 0.000 | 0.001 | 0.016 | 0.007 | 0.031 | 0.000 | 0.007 | 0.006 | 0.007 | 103 | 1.67 |
| 1.0 | 0.002 | 0.619 | 0.000 | 0.002 | 0.047 | 0.010 | 0.021 | 0.001 | 0.007 | 0.009 | 0.006 | 120 | 2.03 |
| 1.2 | 0.002 | 0.706 | 0.000 | 0.002 | 0.076 | 0.013 | 0.015 | 0.001 | 0.008 | 0.012 | 0.006 | 129 | 2.22 |
| 1.4 | 0.002 | 0.490 | 0.000 | 0.002 | 0.057 | 0.012 | 0.008 | 0.000 | 0.006 | 0.011 | 0.004 | 119 | 2.13 |
| 1.6 | 0.002 | 0.343 | 0.000 | 0.002 | 0.044 | 0.009 | 0.004 | 0.000 | 0.006 | 0.008 | 0.004 | 111 | 2.23 |
| 1.8 | 0.003 | 0.362 | 0.000 | 0.010 | 0.050 | 0.011 | 0.004 | 0.001 | 0.009 | 0.008 | 0.004 | 132 | 3.07 |
| 2.0 | 0.007 | 0.519 | 0.000 | 0.036 | 0.066 | 0.022 | 0.008 | 0.001 | 0.015 | 0.011 | 0.005 | 172 | 4.41 |
| 2.2 | 0.011 | 0.631 | 0.000 | 0.069 | 0.065 | 0.036 | 0.014 | 0.002 | 0.015 | 0.015 | 0.007 | 197 | 5.25 |
| 2.4 | 0.010 | 0.533 | 0.000 | 0.073 | 0.045 | 0.041 | 0.015 | 0.001 | 0.010 | 0.016 | 0.005 | 184 | 4.94 |
| 2.6 | 0.007 | 0.361 | 0.000 | 0.057 | 0.023 | 0.049 | 0.012 | 0.001 | 0.006 | 0.012 | 0.003 | 150 | 3.85 |
| 2.8 | 0.004 | 0.298 | 0.001 | 0.037 | 0.008 | 0.128 | 0.008 | 0.001 | 0.004 | 0.007 | 0.001 | 127 | 2.75 |
| 3.0 | 0.003 | 0.366 | 0.002 | 0.012 | 0.004 | 0.291 | 0.003 | 0.000 | 0.004 | 0.004 | 0.001 | 138 | 2.34 |
| 3.2 | 0.006 | 0.475 | 0.003 | 0.004 | 0.006 | 0.417 | 0.005 | 0.000 | 0.011 | 0.005 | 0.003 | 180 | 2.9 |
| 3.4 | 0.013 | 0.639 | 0.004 | 0.004 | 0.011 | 0.571 | 0.010 | 0.001 | 0.023 | 0.009 | 0.005 | 220 | 3.68 |
| 3.6 | 0.012 | 0.593 | 0.004 | 0.005 | 0.010 | 0.521 | 0.011 | 0.002 | 0.018 | 0.011 | 0.004 | 222 | 3.68 |
| 3.8 | 0.009 | 0.495 | 0.003 | 0.004 | 0.007 | 0.429 | 0.010 | 0.002 | 0.009 | 0.013 | 0.002 | 201 | 3.11 |
| 4.0 | 0.008 | 0.518 | 0.003 | 0.005 | 0.008 | 0.437 | 0.011 | 0.004 | 0.006 | 0.017 | 0.001 | 178 | 2.62 |
| 4.2 | 0.006 | 0.486 | 0.003 | 0.007 | 0.008 | 0.397 | 0.010 | 0.005 | 0.005 | 0.021 | 0.001 | 141 | 2.04 |
| 4.4 | 0.002 | 0.170 | 0.001 | 0.003 | 0.003 | 0.137 | 0.003 | 0.002 | 0.002 | 0.008 | 0.000 | 80.2 | 1.16 |
| 4.6 | 0.000 | 0.014 | 0.000 | 0.000 | 0.000 | 0.011 | 0.000 | 0.000 | 0.000 | 0.001 | 0.000 | 28.6 | 0.413 |
| 12.8 | 0.003 | 0.001 | 0.000 | 0.000 | 0.000 | 0.001 | 0.000 | 0.000 | 0.020 | 0.000 | 0.000 | 225 | 10.7 |
| 13.0 | 0.036 | 0.008 | 0.000 | 0.002 | 0.005 | 0.009 | 0.002 | 0.000 | 0.260 | 0.000 | 0.000 | 645 | 30.7 |
| 13.2 | 0.098 | 0.023 | 0.000 | 0.007 | 0.013 | 0.023 | 0.006 | 0.000 | 0.772 | 0.000 | 0.000 | 1140 | 54.3 |
| 13.4 | 0.092 | 0.026 | 0.000 | 0.008 | 0.012 | 0.021 | 0.006 | 0.000 | 0.919 | 0.000 | 0.000 | 1280 | 61.7 |
| 13.6 | 0.050 | 0.016 | 0.000 | 0.004 | 0.006 | 0.011 | 0.003 | 0.000 | 0.581 | 0.000 | 0.000 | 947 | 45.7 |
| 13.8 | 0.010 | 0.003 | 0.000 | 0.001 | 0.001 | 0.002 | 0.001 | 0.000 | 0.124 | 0.000 | 0.000 | 446 | 21.6 |
| 14.0 | 0.001 | 0.000 | 0.000 | 0.000 | 0.000 | 0.000 | 0.000 | 0.000 | 0.007 | 0.000 | 0.000 | 129 | 6.25 |
| 16.6 | 0.012 | 0.000 | 0.000 | 0.000 | 0.001 | 0.002 | 0.000 | 0.000 | 0.000 | 0.000 | 0.000 | 128 | 2.67 |
| 16.8 | 0.191 | 0.001 | 0.000 | 0.001 | 0.018 | 0.024 | 0.004 | 0.001 | 0.007 | 0.001 | 0.000 | 418 | 8.72 |
| 17.0 | 0.754 | 0.004 | 0.000 | 0.003 | 0.072 | 0.093 | 0.015 | 0.002 | 0.028 | 0.003 | 0.001 | 850 | 17.8 |
| 17.2 | 1.162 | 0.008 | 0.000 | 0.012 | 0.109 | 0.144 | 0.025 | 0.003 | 0.040 | 0.004 | 0.001 | 1130 | 23.9 |
| 17.4 | 0.894 | 0.007 | 0.000 | 0.029 | 0.074 | 0.095 | 0.025 | 0.002 | 0.037 | 0.002 | 0.001 | 1080 | 23.3 |
| 17.6 | 0.579 | 0.003 | 0.000 | 0.035 | 0.037 | 0.044 | 0.019 | 0.001 | 0.044 | 0.001 | 0.000 | 857 | 19.4 |
| 17.8 | 0.474 | 0.002 | 0.000 | 0.028 | 0.028 | 0.032 | 0.015 | 0.001 | 0.050 | 0.001 | 0.000 | 672 | 16 |
| 18.0 | 0.390 | 0.002 | 0.000 | 0.041 | 0.012 | 0.015 | 0.017 | 0.001 | 0.041 | 0.000 | 0.000 | 535 | 13.2 |
| 18.2 | 0.315 | 0.003 | 0.000 | 0.046 | 0.003 | 0.005 | 0.017 | 0.001 | 0.033 | 0.000 | 0.000 | 380 | 9.61 |
| 18.4 | 0.102 | 0.001 | 0.000 | 0.016 | 0.001 | 0.001 | 0.006 | 0.000 | 0.011 | 0.000 | 0.000 | 201 | 5.13 |
| 18.6 | 0.008 | 0.000 | 0.000 | 0.001 | 0.000 | 0.000 | 0.000 | 0.000 | 0.001 | 0.000 | 0.000 | 68.3 | 1.76 |
| 30.0 | 0.000 | 0.000 | 0.000 | 0.000 | 0.000 | 0.000 | 0.000 | 0.002 | 0.000 | 0.000 | 0.000 | 75.4 | 5.24 |
| 30.2 | 0.000 | 0.000 | 0.000 | 0.000 | 0.000 | 0.000 | 0.000 | 0.064 | 0.000 | 0.000 | 0.000 | 270 | 18.8 |
| 30.4 | 0.001 | 0.000 | 0.000 | 0.000 | 0.000 | 0.000 | 0.000 | 0.428 | 0.000 | 0.000 | 0.000 | 525 | 36.4 |
| 30.6 | 0.002 | 0.000 | 0.000 | 0.000 | 0.000 | 0.000 | 0.000 | 0.491 | 0.000 | 0.000 | 0.000 | 550 | 38.2 |
| 30.8 | 0.000 | 0.000 | 0.000 | 0.000 | 0.000 | 0.000 | 0.000 | 0.096 | 0.000 | 0.000 | 0.000 | 312 | 21.7 |
| 31.0 | 0.000 | 0.000 | 0.000 | 0.000 | 0.000 | 0.000 | 0.000 | 0.003 | 0.000 | 0.000 | 0.000 | 95.8 | 6.65 |

The peaks at 1.5 keV are below. A peak's place in LAK is the energy that has the same share of the electrons above it.

| Phase | Binding energy (eV) | In LAK (eV) | Height (b/eV per atom) | Made of |
| --- | --- | --- | --- | --- |
| La2Cr3O12 | 1.2 ± <0.1 | 1.2 | 129 | O p 38%, Cr p 28%, La p 15% |
| La2Cr3O12 | 2.2 ± <0.1 | 2.2 | 197 | O p 23%, Cr s 22%, Cr p 18%, La p 18% |
| La2Cr3O12 | 3.5 ± <0.1 | 3.5 | 226 | Cr d 42%, O p 21%, La p 21% |
| La2Cr3O12 | 13.4 ± 0.1 | 13.5 | 1280 | La p 92% |
| La2Cr3O12 | 17.3 ± 0.5 | 17.8 | 1140 | O s 87% |
| La2Cr3O12 | 30.5 ± 0.1 | 30.6 | 580 | La s 100% |

### CrO2, a competing phase

In r²SCAN, on a 13×9×9 mesh, the Fermi level is at 6.3145 eV. The settings and the last cycles are below, and then, as a sample of VASP's projections, those of the highest filled band of spin up at the first k-point. The atoms are 4 O, 2 Cr, in that order.

```
ENCUT = 500
ISMEAR = 0
SIGMA = 0.1
ISPIN = 2
METAGGA = R2SCAN
LORBIT = 1
RWIGS = 0.85 1.39

       N       E                     dE             d eps       ncg     rms          rms(c)
DAV:  16    -0.708509147957E+02   -0.16392E-04   -0.54021E-05 23184   0.131E-01    0.218E-02
DAV:  17    -0.708509168765E+02   -0.20809E-05   -0.89327E-06 10112   0.129E-01
   1 F= -.70850917E+02 E0= -.70848728E+02  d E =-.437737E-02  mag=     3.9998

band    29 # energy    5.91081708 # occ.  0.99999999
ion      s     py     pz     px    dxy    dyz    dz2    dxz  x2-y2  fy3x2   fxyz   fyz2    fz3   fxz2   fzx2    fx3    tot
    1  0.000  0.093  0.000  0.093  0.000  0.000  0.000  0.000  0.000  0.000  0.000  0.000  0.000  0.000  0.000  0.000  0.186
    2  0.000  0.093  0.000  0.093  0.000  0.000  0.000  0.000  0.000  0.000  0.000  0.000  0.000  0.000  0.000  0.000  0.186
    3  0.000  0.093  0.000  0.093  0.000  0.000  0.000  0.000  0.000  0.000  0.000  0.000  0.000  0.000  0.000  0.000  0.186
    4  0.000  0.093  0.000  0.093  0.000  0.000  0.000  0.000  0.000  0.000  0.000  0.000  0.000  0.000  0.000  0.000  0.186
    5  0.000  0.000  0.000  0.000  0.000  0.000  0.000  0.000  0.021  0.000  0.000  0.000  0.000  0.000  0.000  0.000  0.021
    6  0.000  0.000  0.000  0.000  0.000  0.000  0.000  0.000  0.021  0.000  0.000  0.000  0.000  0.000  0.000  0.000  0.021
tot    0.000  0.373  0.000  0.373  0.000  0.000  0.000  0.000  0.042  0.000  0.000  0.000  0.000  0.000  0.000  0.000  0.788
```

In LAK, on a 13×9×9 mesh, the Fermi level is at 6.4731 eV. The settings and the last cycles are below, and then, as a sample of VASP's projections, those of the highest filled band of spin up at the first k-point. The atoms are 4 O, 2 Cr, in that order.

```
ENCUT = 500
ISMEAR = 0
SIGMA = 0.1
ISPIN = 2
METAGGA = LAK
LORBIT = 1
RWIGS = 0.85 1.39

       N       E                     dE             d eps       ncg     rms          rms(c)
DAV:  19    -0.371371835555E+02   -0.82573E-05   -0.21280E-06 10068   0.502E-02    0.838E-03
DAV:  20    -0.371371857079E+02   -0.21524E-05   -0.20126E-06 10080   0.399E-02
   1 F= -.37137186E+02 E0= -.37135040E+02  d E =-.429191E-02  mag=     4.0000

band    29 # energy    6.14344742 # occ.  0.99999843
ion      s     py     pz     px    dxy    dyz    dz2    dxz  x2-y2  fy3x2   fxyz   fyz2    fz3   fxz2   fzx2    fx3    tot
    1  0.000  0.093  0.000  0.093  0.000  0.000  0.000  0.000  0.000  0.000  0.000  0.000  0.000  0.000  0.000  0.000  0.187
    2  0.000  0.093  0.000  0.093  0.000  0.000  0.000  0.000  0.000  0.000  0.000  0.000  0.000  0.000  0.000  0.000  0.187
    3  0.000  0.093  0.000  0.093  0.000  0.000  0.000  0.000  0.000  0.000  0.000  0.000  0.000  0.000  0.000  0.000  0.187
    4  0.000  0.093  0.000  0.093  0.000  0.000  0.000  0.000  0.000  0.000  0.000  0.000  0.000  0.000  0.000  0.000  0.187
    5  0.000  0.000  0.000  0.000  0.000  0.000  0.000  0.000  0.018  0.000  0.000  0.000  0.000  0.000  0.000  0.000  0.018
    6  0.000  0.000  0.000  0.000  0.000  0.000  0.000  0.000  0.018  0.000  0.000  0.000  0.000  0.000  0.000  0.000  0.018
tot    0.000  0.374  0.000  0.374  0.000  0.000  0.000  0.000  0.036  0.000  0.000  0.000  0.000  0.000  0.000  0.000  0.784
```

The filled states of r²SCAN, per eV and atom, summed from VASP's projections with a Gaussian of standard deviation 0.15 eV, and the two spectra in barns per eV and atom, are below. Rows with next to no filled states are left out.

| Binding energy (eV) | O s | O p | Cr s | Cr p | Cr d | Cr f | At 1.5 keV | At 6 keV |
| --- | --- | --- | --- | --- | --- | --- | --- | --- |
| -0.4 | 0.000 | 0.000 | 0.000 | 0.000 | 0.001 | 0.000 | 1.51 | 0.00721 |
| -0.2 | 0.000 | 0.005 | 0.000 | 0.000 | 0.010 | 0.000 | 6.09 | 0.0303 |
| 0.0 | 0.000 | 0.025 | 0.000 | 0.001 | 0.049 | 0.001 | 16.9 | 0.0881 |
| 0.2 | 0.000 | 0.063 | 0.000 | 0.004 | 0.133 | 0.004 | 34.3 | 0.187 |
| 0.4 | 0.001 | 0.103 | 0.001 | 0.009 | 0.219 | 0.006 | 54.7 | 0.315 |
| 0.6 | 0.001 | 0.140 | 0.002 | 0.011 | 0.281 | 0.008 | 75.9 | 0.467 |
| 0.8 | 0.001 | 0.178 | 0.005 | 0.012 | 0.389 | 0.010 | 95.8 | 0.623 |
| 1.0 | 0.002 | 0.171 | 0.008 | 0.012 | 0.502 | 0.009 | 103 | 0.684 |
| 1.2 | 0.001 | 0.131 | 0.005 | 0.008 | 0.398 | 0.006 | 89.3 | 0.582 |
| 1.4 | 0.001 | 0.132 | 0.002 | 0.005 | 0.202 | 0.006 | 66.8 | 0.43 |
| 1.6 | 0.001 | 0.213 | 0.002 | 0.007 | 0.123 | 0.010 | 55.1 | 0.373 |
| 1.8 | 0.001 | 0.330 | 0.002 | 0.010 | 0.100 | 0.017 | 55.9 | 0.413 |
| 2.0 | 0.002 | 0.399 | 0.003 | 0.013 | 0.096 | 0.023 | 60.6 | 0.481 |
| 2.2 | 0.002 | 0.379 | 0.004 | 0.014 | 0.100 | 0.022 | 63.8 | 0.534 |
| 2.4 | 0.002 | 0.351 | 0.004 | 0.016 | 0.111 | 0.021 | 67.1 | 0.583 |
| 2.6 | 0.002 | 0.374 | 0.004 | 0.022 | 0.117 | 0.019 | 73.2 | 0.653 |
| 2.8 | 0.002 | 0.413 | 0.005 | 0.030 | 0.138 | 0.019 | 81 | 0.742 |
| 3.0 | 0.002 | 0.403 | 0.005 | 0.035 | 0.146 | 0.020 | 88 | 0.837 |
| 3.2 | 0.002 | 0.406 | 0.006 | 0.042 | 0.145 | 0.021 | 95.3 | 0.95 |
| 3.4 | 0.003 | 0.436 | 0.007 | 0.050 | 0.156 | 0.024 | 104 | 1.1 |
| 3.6 | 0.003 | 0.464 | 0.009 | 0.059 | 0.153 | 0.025 | 115 | 1.29 |
| 3.8 | 0.004 | 0.512 | 0.013 | 0.070 | 0.154 | 0.027 | 122 | 1.47 |
| 4.0 | 0.005 | 0.506 | 0.017 | 0.069 | 0.150 | 0.026 | 122 | 1.56 |
| 4.2 | 0.005 | 0.426 | 0.018 | 0.052 | 0.133 | 0.022 | 111 | 1.5 |
| 4.4 | 0.004 | 0.355 | 0.019 | 0.035 | 0.128 | 0.017 | 97.8 | 1.37 |
| 4.6 | 0.004 | 0.315 | 0.019 | 0.026 | 0.132 | 0.014 | 90 | 1.28 |
| 4.8 | 0.004 | 0.317 | 0.020 | 0.023 | 0.147 | 0.012 | 89 | 1.23 |
| 5.0 | 0.004 | 0.335 | 0.019 | 0.021 | 0.180 | 0.010 | 91.8 | 1.2 |
| 5.2 | 0.003 | 0.344 | 0.018 | 0.019 | 0.210 | 0.008 | 94.4 | 1.15 |
| 5.4 | 0.003 | 0.338 | 0.015 | 0.018 | 0.221 | 0.006 | 96.6 | 1.13 |
| 5.6 | 0.002 | 0.338 | 0.015 | 0.023 | 0.210 | 0.005 | 103 | 1.23 |
| 5.8 | 0.002 | 0.404 | 0.020 | 0.039 | 0.218 | 0.005 | 115 | 1.5 |
| 6.0 | 0.002 | 0.441 | 0.028 | 0.050 | 0.215 | 0.005 | 127 | 1.85 |
| 6.2 | 0.002 | 0.442 | 0.040 | 0.052 | 0.213 | 0.005 | 132 | 2.13 |
| 6.4 | 0.002 | 0.381 | 0.045 | 0.044 | 0.188 | 0.004 | 123 | 2.18 |
| 6.6 | 0.002 | 0.285 | 0.042 | 0.030 | 0.152 | 0.003 | 103 | 1.97 |
| 6.8 | 0.002 | 0.208 | 0.036 | 0.018 | 0.121 | 0.002 | 78.5 | 1.59 |
| 7.0 | 0.001 | 0.125 | 0.025 | 0.009 | 0.077 | 0.001 | 53.8 | 1.15 |
| 7.2 | 0.001 | 0.069 | 0.016 | 0.004 | 0.045 | 0.001 | 33.7 | 0.753 |
| 7.4 | 0.001 | 0.041 | 0.011 | 0.002 | 0.028 | 0.000 | 19.6 | 0.46 |
| 7.6 | 0.000 | 0.017 | 0.005 | 0.000 | 0.011 | 0.000 | 10 | 0.247 |
| 7.8 | 0.000 | 0.004 | 0.002 | 0.000 | 0.002 | 0.000 | 4.01 | 0.105 |
| 8.0 | 0.000 | 0.001 | 0.000 | 0.000 | 0.000 | 0.000 | 1.18 | 0.0326 |
| 18.2 | 0.002 | 0.000 | 0.000 | 0.000 | 0.000 | 0.000 | 44.2 | 0.85 |
| 18.4 | 0.045 | 0.000 | 0.000 | 0.004 | 0.003 | 0.002 | 194 | 3.73 |
| 18.6 | 0.358 | 0.000 | 0.000 | 0.028 | 0.025 | 0.012 | 523 | 10.1 |
| 18.8 | 0.957 | 0.001 | 0.001 | 0.072 | 0.074 | 0.028 | 899 | 17.3 |
| 19.0 | 1.101 | 0.001 | 0.007 | 0.078 | 0.092 | 0.028 | 1040 | 20.1 |
| 19.2 | 0.744 | 0.001 | 0.016 | 0.045 | 0.066 | 0.014 | 881 | 17.2 |
| 19.4 | 0.488 | 0.001 | 0.023 | 0.027 | 0.038 | 0.007 | 640 | 12.8 |
| 19.6 | 0.356 | 0.001 | 0.026 | 0.019 | 0.019 | 0.005 | 460 | 9.39 |
| 19.8 | 0.276 | 0.001 | 0.027 | 0.013 | 0.011 | 0.004 | 344 | 7.18 |
| 20.0 | 0.205 | 0.001 | 0.024 | 0.009 | 0.006 | 0.002 | 257 | 5.46 |
| 20.2 | 0.142 | 0.000 | 0.020 | 0.005 | 0.003 | 0.001 | 185 | 3.99 |
| 20.4 | 0.097 | 0.000 | 0.015 | 0.003 | 0.001 | 0.001 | 126 | 2.77 |
| 20.6 | 0.061 | 0.000 | 0.011 | 0.001 | 0.000 | 0.000 | 78.7 | 1.75 |
| 20.8 | 0.027 | 0.000 | 0.005 | 0.000 | 0.000 | 0.000 | 41.1 | 0.922 |
| 21.0 | 0.006 | 0.000 | 0.001 | 0.000 | 0.000 | 0.000 | 16.1 | 0.364 |

The peaks at 1.5 keV are below. A peak's place in LAK is the energy that has the same share of the electrons above it.

| Phase | Binding energy (eV) | In LAK (eV) | Height (b/eV per atom) | Made of |
| --- | --- | --- | --- | --- |
| CrO2 | 1.0 ± 0.1 | 1.1 | 103 | Cr d 75%, O p 13% |
| CrO2 | 3.9 ± 0.1 | 3.8 | 123 | Cr p 33%, O p 32%, Cr d 23% |
| CrO2 | 6.2 ± 0.1 | 6.1 | 132 | Cr d 29%, O p 26%, Cr p 22%, Cr s 21% |
| CrO2 | 19.0 ± 0.5 | 19.5 | 1040 | O s 94% |

### O2, a competing phase

In r²SCAN, on a 11×10×8 mesh, the highest filled level is at -2.1348 eV. The settings and the last cycles are below, and then, as a sample of VASP's projections, those of the highest filled band of spin up at the first k-point. The atoms are 2 O, in that order.

```
ENCUT = 500
ISMEAR = 0
SIGMA = 0.03
ISPIN = 2
METAGGA = R2SCAN
LORBIT = 1
RWIGS = 0.85

       N       E                     dE             d eps       ncg     rms          rms(c)
DAV:  17    -0.120728857934E+02    0.25912E-05   -0.23105E-07 14824   0.708E-03    0.201E-03
DAV:  18    -0.120728847841E+02    0.10093E-05   -0.36141E-07 13600   0.650E-03
   1 F= -.12072885E+02 E0= -.12072885E+02  d E =-.538065E-31  mag=     2.0000

band     7 # energy   -2.27468659 # occ.  1.00000000
ion      s     py     pz     px    dxy    dyz    dz2    dxz  x2-y2    tot
    1  0.000  0.393  0.000  0.000  0.001  0.004  0.000  0.000  0.000  0.398
    2  0.000  0.393  0.000  0.000  0.001  0.004  0.000  0.000  0.000  0.398
tot    0.000  0.786  0.000  0.000  0.001  0.009  0.000  0.000  0.000  0.796
```

In LAK, on a 11×10×8 mesh, the highest filled level is at -2.2106 eV. The settings and the last cycles are below, and then, as a sample of VASP's projections, those of the highest filled band of spin up at the first k-point. The atoms are 2 O, in that order.

```
ENCUT = 500
ISMEAR = 0
SIGMA = 0.03
ISPIN = 2
METAGGA = LAK
LORBIT = 1
RWIGS = 0.85

       N       E                     dE             d eps       ncg     rms          rms(c)
DAV:  18    -0.964647868715E+01    0.26800E-05   -0.20949E-07 20308   0.693E-03    0.411E-04
DAV:  19    -0.964648026646E+01   -0.15793E-05   -0.49359E-08 13714   0.263E-03
   1 F= -.96464803E+01 E0= -.96464803E+01  d E =-.602443E-42  mag=     2.0000

band     7 # energy   -2.35339208 # occ.  1.00000000
ion      s     py     pz     px    dxy    dyz    dz2    dxz  x2-y2    tot
    1  0.000  0.393  0.000  0.000  0.001  0.004  0.000  0.000  0.000  0.398
    2  0.000  0.393  0.000  0.000  0.001  0.004  0.000  0.000  0.000  0.398
tot    0.000  0.785  0.000  0.000  0.001  0.009  0.000  0.000  0.000  0.795
```

The filled states of r²SCAN, per eV and atom, summed from VASP's projections with a Gaussian of standard deviation 0.15 eV, and the two spectra in barns per eV and atom, are below. Rows with next to no filled states are left out.

| Binding energy (eV) | O s | O p | O d | At 1.5 keV | At 6 keV |
| --- | --- | --- | --- | --- | --- |
| -0.4 | 0.000 | 0.002 | 0.000 | 3.55 | 0.0175 |
| -0.2 | 0.000 | 0.048 | 0.001 | 15.8 | 0.0779 |
| 0.0 | 0.000 | 0.418 | 0.005 | 42.4 | 0.21 |
| 0.2 | 0.000 | 1.125 | 0.015 | 70.6 | 0.35 |
| 0.4 | 0.001 | 1.144 | 0.015 | 76.7 | 0.382 |
| 0.6 | 0.001 | 0.728 | 0.010 | 57.6 | 0.289 |
| 0.8 | 0.000 | 0.288 | 0.004 | 30.8 | 0.155 |
| 1.0 | 0.000 | 0.048 | 0.001 | 11.4 | 0.0577 |
| 1.2 | 0.000 | 0.002 | 0.000 | 2.79 | 0.0141 |
| 3.8 | 0.000 | 0.008 | 0.000 | 5.53 | 0.0281 |
| 4.0 | 0.000 | 0.123 | 0.003 | 18.1 | 0.0931 |
| 4.2 | 0.001 | 0.502 | 0.012 | 37 | 0.193 |
| 4.4 | 0.001 | 0.751 | 0.018 | 49.8 | 0.268 |
| 4.6 | 0.002 | 0.592 | 0.014 | 49.5 | 0.282 |
| 4.8 | 0.004 | 0.426 | 0.010 | 43.9 | 0.273 |
| 5.0 | 0.005 | 0.446 | 0.010 | 40.7 | 0.277 |
| 5.2 | 0.005 | 0.423 | 0.010 | 39.7 | 0.318 |
| 5.4 | 0.009 | 0.251 | 0.005 | 45.5 | 0.49 |
| 5.6 | 0.035 | 0.323 | 0.005 | 62.8 | 0.814 |
| 5.8 | 0.052 | 0.440 | 0.007 | 78.2 | 1.07 |
| 6.0 | 0.047 | 0.404 | 0.006 | 77.4 | 1.06 |
| 6.2 | 0.034 | 0.311 | 0.005 | 66.3 | 0.893 |
| 6.4 | 0.022 | 0.226 | 0.004 | 66.6 | 0.836 |
| 6.6 | 0.033 | 0.483 | 0.009 | 96.1 | 1.09 |
| 6.8 | 0.063 | 1.280 | 0.023 | 135 | 1.42 |
| 7.0 | 0.052 | 1.385 | 0.025 | 137 | 1.36 |
| 7.2 | 0.020 | 0.784 | 0.014 | 103 | 0.939 |
| 7.4 | 0.009 | 0.582 | 0.011 | 72.3 | 0.588 |
| 7.6 | 0.010 | 0.674 | 0.012 | 55.1 | 0.412 |
| 7.8 | 0.006 | 0.393 | 0.007 | 36.2 | 0.263 |
| 8.0 | 0.001 | 0.068 | 0.001 | 16 | 0.116 |
| 8.2 | 0.000 | 0.003 | 0.000 | 4.3 | 0.0308 |
| 11.8 | 0.001 | 0.000 | 0.000 | 30 | 0.581 |
| 12.0 | 0.029 | 0.004 | 0.000 | 131 | 2.54 |
| 12.2 | 0.269 | 0.040 | 0.002 | 336 | 6.51 |
| 12.4 | 0.655 | 0.098 | 0.005 | 512 | 9.92 |
| 12.6 | 0.536 | 0.081 | 0.004 | 473 | 9.16 |
| 12.8 | 0.173 | 0.026 | 0.001 | 269 | 5.22 |
| 13.0 | 0.022 | 0.003 | 0.000 | 95.6 | 1.85 |
| 13.2 | 0.001 | 0.000 | 0.000 | 21.2 | 0.411 |
| 14.4 | 0.017 | 0.002 | 0.000 | 120 | 2.34 |
| 14.6 | 0.231 | 0.028 | 0.003 | 338 | 6.57 |
| 14.8 | 0.721 | 0.089 | 0.008 | 547 | 10.6 |
| 15.0 | 0.610 | 0.076 | 0.007 | 515 | 9.99 |
| 15.2 | 0.161 | 0.020 | 0.002 | 285 | 5.53 |
| 15.4 | 0.014 | 0.002 | 0.000 | 93.3 | 1.81 |
| 25.4 | 0.001 | 0.000 | 0.000 | 48.8 | 0.939 |
| 25.6 | 0.042 | 0.012 | 0.002 | 212 | 4.07 |
| 25.8 | 0.470 | 0.133 | 0.018 | 501 | 9.64 |
| 26.0 | 0.959 | 0.271 | 0.037 | 649 | 12.5 |
| 26.2 | 0.369 | 0.104 | 0.014 | 460 | 8.85 |
| 26.4 | 0.028 | 0.008 | 0.001 | 179 | 3.44 |
| 26.6 | 0.000 | 0.000 | 0.000 | 44 | 0.847 |
| 26.8 | 0.001 | 0.000 | 0.000 | 52.8 | 1.02 |
| 27.0 | 0.040 | 0.009 | 0.001 | 214 | 4.12 |
| 27.2 | 0.471 | 0.111 | 0.014 | 513 | 9.89 |
| 27.4 | 1.002 | 0.237 | 0.030 | 672 | 13 |
| 27.6 | 0.395 | 0.093 | 0.012 | 482 | 9.29 |
| 27.8 | 0.029 | 0.007 | 0.001 | 189 | 3.64 |
| 28.0 | 0.000 | 0.000 | 0.000 | 40.4 | 0.78 |

The peaks at 1.5 keV are below. A peak's place in LAK is the energy that has the same share of the electrons above it.

| Phase | Binding energy (eV) | In LAK (eV) | Height (b/eV per atom) | Made of |
| --- | --- | --- | --- | --- |
| O2 | 0.3 ± <0.1 | 0.3 | 77.3 | O p 99% |
| O2 | 4.5 ± <0.1 | 4.5 | 51.1 | O p 96% |
| O2 | 5.9 ± 0.1 | 5.8 | 79.9 | O s 61%, O p 39% |
| O2 | 6.9 ± 0.1 | 7.0 | 142 | O p 63%, O s 37% |
| O2 | 12.5 ± 0.3 | 12.8 | 523 | O s 99% |
| O2 | 14.9 ± 0.5 | 15.4 | 568 | O s 99% |
| O2 | 26.0 ± 0.3 | 26.3 | 649 | O s 98% |
| O2 | 27.4 ± 0.5 | 27.9 | 672 | O s 98% |

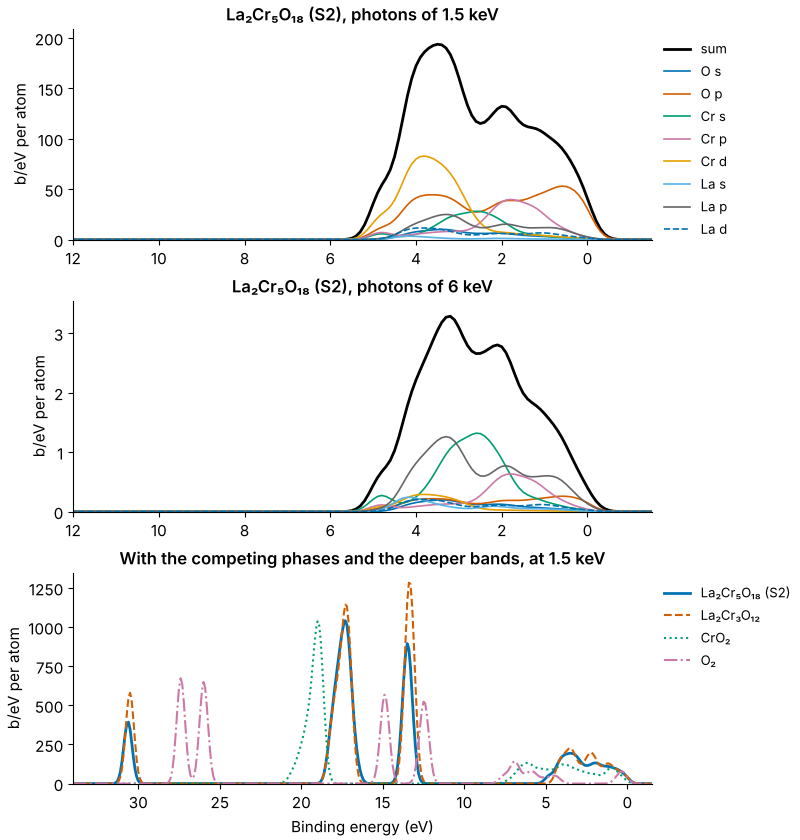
The valence photoemission of La2Cr5O18 (S2) in r²SCAN without spin–orbit coupling, by orbital at two photon energies, and beside its competing phases. Each crystal's energies are counted from its own valence top, or Fermi level if it has no gap, and lines are drawn 0.6 eV wide. The first two panels are scaled to the upper band, so a deeper peak may run off them.

Each is the whole time from the start to the converged result. Like runs can differ several times over from one machine to another.

```
```

## Surface energies, cleavage and equilibrium shape of La₂Cr₅O₁₈, polymorph S2

### Set-up

The slabs are cut from polymorph S2, as DFT relaxed it. Miller indices refer to the conventional Cm cell with a = 12.793, b = 12.456 and c = 5.123 Å, α = 90.0°, β = 112.4° and γ = 90.0°.

A face's energy γ is what it costs to make a unit of its area, found from a slab with two faces: γ = (E_slab − N e_crystal)/2A, where the slab has N atoms and A is the area of one side. It sets which faces a crystal shows, where it cleaves, and how much small particles or thin films pay for their surface.

The many faces and cuts are ranked first in PET-MAD, an open machine-learned potential trained on r²SCAN, with the D3 dispersion correction added. D3 alone treats Cr as Cu. The faces tried are the lattice's densest planes and those whose planes of atoms lie furthest apart. Each is cut between every two planes of atoms, through a plane whose atoms can be shared between the two sides, and along the path that breaks the weakest bonds, which needn't be flat. Every slab has the crystal's own composition. The lowest cuts are relaxed with their middle held, first in their own symmetry and then after a random shake of 0.1 Å.

### The ranking in PET-MAD

| Face | Spacing of lattice planes (Å) | Widest empty space between planes of atoms (Å) | Faces of its kind, with their opposites |
| --- | --- | --- | --- |
| (110) | 8.58 | 0.78 | 4 |
| (010) | 6.23 | 1.40 | 2 |
| (100) | 5.92 | 1.24 | 2 |
| (001) | 4.74 | 0.81 | 2 |
| (1 1 −1) | 4.74 | 0.94 | 4 |
| (2 0 −1) | 4.66 | 0.83 | 2 |
| (130) | 3.92 | 0.66 | 4 |
| (021) | 3.77 | 0.62 | 4 |
| (310) | 3.76 | 0.46 | 4 |
| (111) | 3.73 | 0.49 | 4 |
| (3 1 −1) | 3.66 | 1.02 | 4 |

For the cuts that were relaxed the program returned the following, with energies in J/m². Each relaxation has at most 90 steps, and a shake is kept only if it gains over 0.02 J/m² and 4%. A result is rejected if an atom moves over 3 Å, atoms come too close, the slab swells by 2.4 Å or its surface energy falls below −0.03 J/m², which may also drop a real reconstruction. Broken bonds are counted for one surface cell, whose area is given. A bond's cutoff is put in the widest gap among that pair's distances in the crystal, between 1.15 and 1.4 times the shortest, which gives 3.23 Å for La–O and 2.01 Å for Cr–O.

| Face | Atoms | Area (Å²) | Like sides | Broken bonds | Largest move (Å) | As cut | Relaxed | Shaken |
| --- | --- | --- | --- | --- | --- | --- | --- | --- |
| (100) | 75 | 63.8 | no | 4 La–O | 0.41 | 0.540 | 0.413 | 0.413 |
| (3 1 −1) | 75 | 103.1 | no | 7 La–O, 2 Cr–O | 2.82 | 1.728 | 0.505 | 0.505 |
| (3 1 −1) | 75 | 103.1 | no | 9 La–O | 1.02 | 0.739 | 0.512 | 0.512 |
| (2 0 −1) | 75 | 80.9 | no | 6 La–O | 1.19 | 0.722 | 0.529 | 0.529 |
| (1 1 −1) | 75 | 79.7 | no | 6 La–O | 0.86 | 0.793 | 0.536 | 0.536 |
| (1 1 −1) | 150 | 159.4 | no | 10 La–O, 4 Cr–O | 2.50 | 1.914 | 0.543 | 0.535 |
| (021) | 75 | 100.1 | no | 9 La–O | 1.03 | 0.737 | 0.544 | 0.544 |
| (111) | 75 | 101.1 | no | 9 La–O | 0.68 | 0.815 | 0.551 | 0.551 |
| (001) | 75 | 79.7 | no | 6 La–O | 0.50 | 0.757 | 0.557 | 0.557 |
| (001) | 150 | 159.4 | no | 18 La–O | 1.49 | 1.226 | 0.612 | 0.589 |
| (001) | 75 | 79.7 | no | 9 La–O | 1.48 | 1.226 | 0.612 | 0.589 |
| (2 0 −1) | 150 | 161.9 | no | 18 La–O | 1.58 | 1.169 | 0.626 | 0.626 |
| (2 0 −1) | 75 | 80.9 | no | 9 La–O | 1.58 | 1.169 | 0.626 | 0.626 |
| (001) | 150 | 159.4 | no | 18 La–O | 2.17 | 1.418 | 0.714 | 0.660 |
| (2 0 −1) | 150 | 161.9 | no | 18 La–O | 1.91 | 1.348 | 0.664 | 0.664 |
| (3 1 −1) | 150 | 206.1 | no | 15 La–O, 3 Cr–O | 2.81 | 1.514 | 0.767 | 0.675 |
| (310) | 75 | 100.4 | no | 8 La–O | 0.90 | 1.010 | 0.692 | 0.692 |
| (310) | 75 | 100.4 | no | 9 La–O | 0.38 | 0.890 | 0.714 | 0.714 |
| (110) | 50 | 44.0 | no | 3 La–O, 1 Cr–O | 2.82 | 1.395 | 0.736 | 0.736 |
| (3 1 −1) | 75 | 103.1 | no | 1 Cr–O, 8 La–O | 1.56 | 1.303 | 0.850 | 0.850 |
| (110) | 50 | 44.0 | no | 5 La–O | 1.03 | 1.321 | 0.907 | 0.907 |
| (010) | 75 | 60.6 | yes | 8 La–O | 1.24 | 1.577 | 0.994 | 0.994 |
| (310) | 75 | 100.4 | no | 1 Cr–O, 7 La–O | 0.97 | 1.544 | 1.039 | 1.039 |
| (1 1 −1) | 75 | 79.7 | no | 1 Cr–O, 6 La–O | 0.98 | 1.346 | 1.046 (cut to 40 steps, as more were rejected) | rejected |
| (001) | 75 | 79.7 | no | 8 La–O | 1.09 | 1.844 | 1.134 | 1.134 |
| (1 1 −1) | 150 | 159.4 | no | 3 Cr–O, 12 La–O | 1.38 | 1.764 | 1.187 (cut to 40 steps, as more were rejected) | rejected |
| (310) | 150 | 200.8 | no | 3 Cr–O, 13 La–O | 1.84 | 1.719 | 1.195 | 1.188 |
| (100) | 75 | 63.8 | no | 6 La–O | 0.83 | 1.661 | 1.202 (cut to 40 steps, as more were rejected) | 1.166 |
| (2 0 −1) | 75 | 80.9 | no | 8 La–O | 2.06 | 1.889 | 1.226 | 1.226 |
| (111) | 75 | 101.1 | no | 7 La–O, 2 Cr–O | 1.53 | 1.835 | 1.228 | 1.227 |
| (130) | 150 | 192.7 | no | 10 La–O, 6 Cr–O | 1.28 | 1.778 | 1.242 (cut to 40 steps, as more were rejected) | rejected |
| (130) | 75 | 96.3 | no | 5 La–O, 3 Cr–O | 1.27 | 1.778 | 1.242 (cut to 40 steps, as more were rejected) | rejected |
| (021) | 75 | 100.1 | no | 2 Cr–O, 7 La–O | 2.50 | 1.652 | 1.257 (cut to 40 steps, as more were rejected) | rejected |
| (010) | 75 | 60.6 | yes | 10 La–O | 1.31 | 2.241 | 1.291 (cut to 40 steps, as more were rejected) | rejected |
| (130) | 75 | 96.3 | no | 15 La–O | 1.35 | 2.002 | 1.343 (cut to 40 steps, as more were rejected) | rejected |
| (130) | 75 | 96.3 | no | 13 La–O | 1.11 | 1.884 | 1.355 (cut to 40 steps, as more were rejected) | rejected |
| (010) | 75 | 60.6 | no | 2 Cr–O, 3 La–O | 1.04 | 2.010 | 1.358 | 1.358 |
| (110) | 50 | 44.0 | no | 3 La–O, 1 Cr–O | 0.72 | 1.566 | 1.396 | 1.396 |
| (010) | 75 | 60.6 | no | 7 La–O, 1 Cr–O | 1.91 | 2.217 | 1.478 | 1.446 |
| (110) | 50 | 44.0 | no | 3 La–O, 1 Cr–O | 0.48 | 1.941 | 1.561 | 1.561 |
| (010) | 75 | 60.6 | no | 3 Cr–O, 1 La–O | 1.12 | 2.126 | 1.584 (cut to 40 steps, as more were rejected) | rejected |

A face's best cut is its lowest, though a tie within 5% goes to one with like sides, and then to the one with fewest atoms.

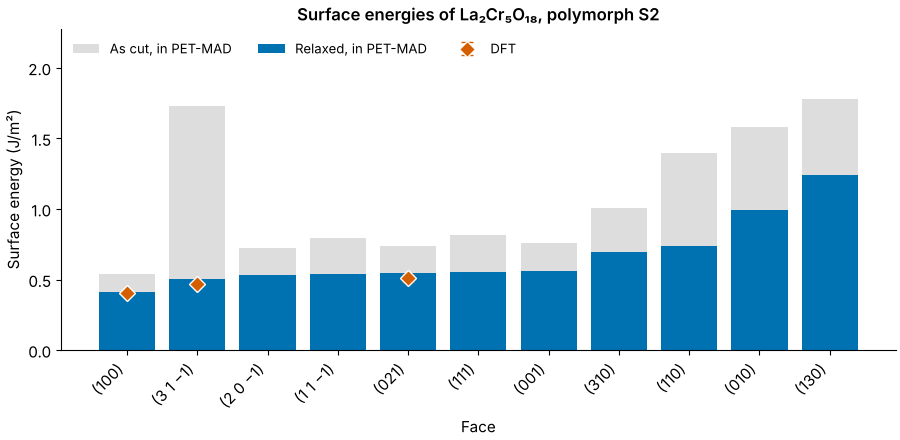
The energy of each face's best cut, before and after relaxing in PET-MAD, and in DFT for the faces that were run there, with their numerical errors where those are larger than the markers.

### The equilibrium shape

By Wulff's construction, the shape of least surface energy for its volume has each face at a distance from the centre in proportion to its γ. A face whose plane lies outside the others' doesn't appear. Where a slab's sides differ, both get their mean energy.

| Face | γ (J/m²) | Share of the area |
| --- | --- | --- |
| (100) | 0.413 | 24% |
| (3 1 −1) | 0.505 | 21% |
| (2 0 −1) | 0.529 | 2% |
| (1 1 −1) | 0.536 | 9% |
| (021) | 0.544 | 34% |
| (111) | 0.551 | 5% |
| (001) | 0.557 | 2% |
| (310) | 0.692 | none |
| (110) | 0.736 | 3% |
| (010) | 0.994 | none |
| (130) | 1.242 | none |

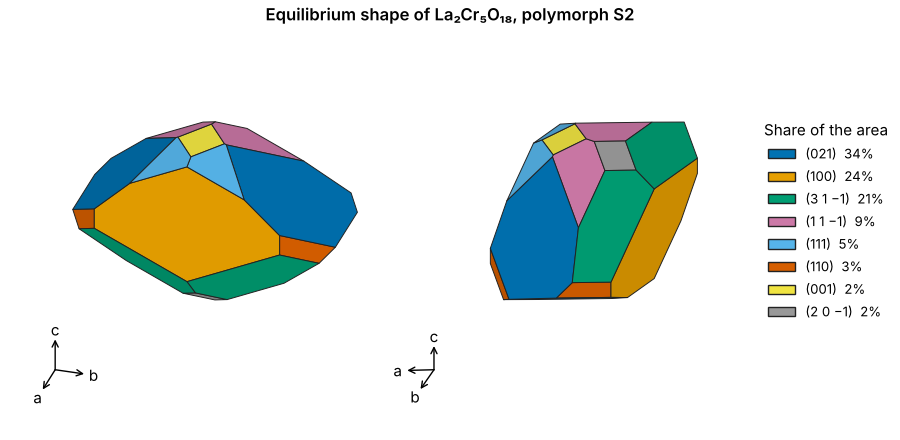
The equilibrium shape by Wulff's construction from PET-MAD's surface energies, seen from two directions. Faces that symmetry makes equal share a colour with their opposites, and the arrows are the cell's edges.

The mean over the area is Σ share × γ = 0.510 J/m², and the faces' spread about it is 13% of that. With the distances in units of γ, the shape has an area of 4.885 and a volume of 0.8304, so its shape factor A/V^(2/3) is 5.53, against (36π)^(1/3) = 4.84 for a sphere. The crystal has 15.10 Å³ an atom, so a particle whose volume is that of a cube of side L has a surface energy per atom of 31.83 meV/Å² × 5.53 × 15.10 Å³/L, which is 53 meV for 5 nm, 13 meV for 20 nm and 3 meV for 100 nm.

### Slabs in DFT

The faces (100), (3 1 −1) and (021) are calculated in r²SCAN+rVV10, in VASP with a 600 eV cutoff. Each run starts from PET-MAD's slab. After each DFT point, the next geometry is the least of PET-MAD's energy with its slope corrected to DFT's forces, within 0.2 Å.

#### The (100) face

The slab has 75 atoms in 3 repeats of the crystal, and as cut is 19.0 Å thick between its outermost atoms, with 15.6 Å of vacuum. Its surface cell is 5.123 by 12.456 Å at 90.0°, with an area of 63.81 Å², and its k-mesh is 4×2×1. The cut breaks 4 La–O bonds in each surface cell. For speed the projectors are applied in real space, here and in the crystal's run. Its two sides differ, so a dipole correction is applied, and the energy is the mean of the two. The 30 atoms nearest the middle are held.

The crystal itself is calculated first, in a cell with the same surface vectors and a 4×2×3 mesh, so that errors of the mesh cancel. VASP printed:

```
  FREE ENERGIE OF THE ION-ELECTRON SYSTEM (eV)
  ---------------------------------------------------
  free  energy   TOTEN  =      -301.30998431 eV

  energy  without entropy=     -301.30998431  energy(sigma->0) =     -301.30998431

 POSITION                                       TOTAL-FORCE (eV/Angst)
 -----------------------------------------------------------------------------------
      0.64443      1.60941      0.62095        -0.008262     -0.004790      0.015547
      1.73318     10.73347      5.29439         0.004997      0.001015     -0.012971
      3.50358     11.05476      2.96495        -0.001166     -0.022713     -0.009415
      2.37827      8.11425      4.08247         0.000417     -0.009744     -0.003201
      2.37827      4.34193      4.08247         0.000417      0.009744     -0.003201
      1.73318     14.17888      5.29439         0.004997     -0.001015     -0.012971
     -0.04398      4.24145      1.84262         0.018055      0.002837      0.015350
     -1.15367     12.45618      5.16611        -0.014191     -0.000000      0.013950
     -0.29859      8.89815      4.62339         0.015449      0.008307      0.001085
      2.59976      8.84969      1.27557        -0.014421      0.021335     -0.005340
     -0.29859     16.01420      4.62339         0.015449     -0.008307      0.001085
      2.59976      3.60649      1.27557        -0.014421     -0.021335     -0.005340
      3.50358     13.85760      2.96495        -0.001166      0.022713     -0.009415
     -0.80584      6.22809      4.55977         0.024716      0.000000     -0.014103
      0.64443     10.84677      0.62095        -0.008262      0.004790      0.015547
     -0.04398      8.21473      1.84262         0.018055     -0.002837      0.015350
      3.29246      6.22809      1.36056        -0.034006     -0.000000     -0.003344
      0.64399     12.45618      3.22487         0.023774     -0.000000      0.012432
     -1.42736     17.09826      4.96213        -0.022429      0.002695     -0.002999
      3.79843      7.83994      0.93855         0.006599     -0.007478      0.003221
     -1.42736      7.81410      4.96213        -0.022429     -0.002695     -0.002999
      3.79843      4.61624      0.93855         0.006599      0.007478      0.003221
     -1.00344     12.45618      3.59709         0.011386     -0.000000     -0.008481
      1.21814     10.02877      2.93948        -0.005078      0.004143     -0.001505
      1.21814     14.88359      2.93948        -0.005078     -0.004143     -0.001505
 -----------------------------------------------------------------------------------
    total drift:                                0.005329     -0.000255      0.011958
```

Its 25 atoms have −301.3100 eV, or −12.05240 eV each, and its largest force is 0.034 eV/Å. Those leftover forces are taken off the slab's, and the work that they do is added back to its energy, so that only the face moves the atoms.

The slab's point 1:

```
       N       E                     dE             d eps       ncg     rms          rms(c)
DAV:   1    -0.900649691613E+03   -0.90065E+03   -0.61751E-05  4935   0.920E-02    0.492E-01
DAV:   2    -0.900647888901E+03    0.18027E-02   -0.16940E-03  8460   0.442E-01    0.349E-01
DAV:   3    -0.900647009773E+03    0.87913E-03   -0.28399E-03  9090   0.492E-01    0.217E-01
DAV:   4    -0.900646913769E+03    0.96004E-04   -0.40632E-03  8505   0.422E-01    0.106E-01
DAV:   5    -0.900646968770E+03   -0.55001E-04   -0.18854E-03  8265   0.273E-01    0.807E-02
DAV:   6    -0.900646881334E+03    0.87437E-04   -0.37181E-04  6705   0.227E-01    0.384E-02
DAV:   7    -0.900646865243E+03    0.16090E-04   -0.55851E-04  7470   0.169E-01    0.228E-02
DAV:   8    -0.900646865593E+03   -0.34951E-06   -0.25579E-04  7140   0.120E-01    0.260E-02
DAV:   9    -0.900646862238E+03    0.33546E-05   -0.57261E-05  4800   0.824E-02
   1 F= -.90064686E+03 E0= -.90064686E+03  d E =-.958779E-48

  FREE ENERGIE OF THE ION-ELECTRON SYSTEM (eV)
  ---------------------------------------------------
  free  energy   TOTEN  =      -900.64686224 eV

  energy  without entropy=     -900.64686224  energy(sigma->0) =     -900.64686224

 dipolmoment           0.000000      0.000000      0.518281 electrons x Angstroem

 POSITION                                       TOTAL-FORCE (eV/Angst)
 -----------------------------------------------------------------------------------
      1.46622     10.74860      7.89081        -0.059651      0.004368      0.006960
      1.46622      1.70758      7.89081        -0.059651     -0.004368      0.006960
      4.81041      2.67195      9.55834        -0.036794     -0.018673      0.039072
      4.81041      9.78423      9.55834        -0.036794      0.018673      0.039072
      0.50508      0.00000      9.77466         0.010753     -0.000000      0.004380
      2.15447     10.30097     10.36315         0.020409      0.014333      0.027842
      2.15447      2.15521     10.36315         0.020409     -0.014333      0.027842
      0.79182      4.83060     11.40452        -0.031379     -0.030886     -0.038641
      0.79182      7.62557     11.40452        -0.031379      0.030886     -0.038641
      3.05959      6.22809     11.58040         0.015243     -0.000000      0.027592
      4.86039      1.89484     12.50545        -0.008033     -0.016874     -0.018821
      4.86039     10.56133     12.50545        -0.008033      0.016874     -0.018821
      1.66736      0.00000     13.02779         0.006319     -0.000000     -0.027738
      2.18531      2.66008     13.12176         0.003467      0.029092      0.026211
      2.18531      9.79609     13.12176         0.003467     -0.029092      0.026211
      1.28037      6.22809     13.60706         0.194705      0.000000     -0.393331
      4.16721      4.50539     13.73534         0.045798     -0.033159     -0.293160
      4.16721      7.95079     13.73534         0.045798      0.033159     -0.293160
      0.64443      1.60941     14.97724        -0.035029     -0.062266     -0.199777
      0.64443     10.84677     14.97724        -0.035029      0.062266     -0.199777
      2.59976      8.84969     15.63186         0.074087     -0.057983     -0.077396
      2.59976      3.60649     15.63186         0.074087      0.057983     -0.077396
      3.29246      6.22809     15.71685        -0.023610     -0.000000     -0.054001
      5.07876      4.24145     16.19891        -0.103020      0.062608     -0.129419
      5.07876      8.21473     16.19891        -0.103020     -0.062608     -0.129419
      3.50358     11.05476     17.32124        -0.033091     -0.105664     -0.100288
      3.50358      1.40142     17.32124        -0.033091      0.105664     -0.100288
      0.64399      0.00000     17.58116         0.071733      0.000000     -0.089709
      2.37827      8.11425     18.43876        -0.098740      0.033544     -0.134148
      2.37827      4.34193     18.43876        -0.098740     -0.033544     -0.134148
      4.31690      6.22809     18.91605         0.023175      0.000000     -0.042127
      4.82415      8.89815     18.97967         0.052188      0.023000     -0.098041
      4.82415      3.55803     18.97967         0.052188     -0.023000     -0.098041
      3.96907      0.00000     19.52240         0.004536      0.000000     -0.173596
      1.73318     10.73347     19.65068        -0.037107     -0.051533     -0.223969
      1.73318      1.72270     19.65068        -0.037107      0.051533     -0.223969
      3.33313      7.83749     20.89258         0.016984     -0.078858     -0.154312
      3.33313      4.61868     20.89258         0.016984      0.078858     -0.154312
      0.08266      2.59777     21.49332         0.057817     -0.019958     -0.113068
      0.08266      9.85840     21.49332         0.057817      0.019958     -0.113068
      0.85828      0.00000     21.62828        -0.013974     -0.000000     -0.062234
      2.56899     10.40288     22.13054        -0.074448      0.058587     -0.088620
      2.56899      2.05329     22.13054        -0.074448     -0.058587     -0.088620
      1.03231      4.83965     23.25536        -0.013998     -0.086298     -0.131885
      1.03231      7.61653     23.25536        -0.013998      0.086298     -0.131885
      3.26729      6.22809     23.84761         0.098679     -0.000000     -0.068505
      0.16243      2.11854     24.26323        -0.156535      0.077526     -0.216544
      0.16243     10.33764     24.26323        -0.156535     -0.077526     -0.216544
      1.87335      0.00000     24.84175        -0.046017     -0.000000     -0.064555
      2.63600      2.70654     25.01354         0.104421      0.079710     -0.117408
      2.63600      9.74964     25.01354         0.104421     -0.079710     -0.117408
      1.12362      6.22809     25.48254         0.006098     -0.000000      0.111922
      0.91404      1.71004     26.71511         0.077000     -0.003087     -0.086654
      0.91404     10.74614     26.71511         0.077000      0.003087     -0.086654
      0.95846      1.65333      9.36693         0.009932      0.022388      0.056926
      0.95846     10.80285      9.36693         0.009932     -0.022388      0.056926
      1.42180      6.22809     12.03050         0.072276      0.000000      0.096347
      1.03911     10.87223     13.41488        -0.030701      0.024873      0.140490
      1.03911      1.58395     13.41488        -0.030701     -0.024873      0.140490
      3.79843      7.83994     15.29484        -0.000447      0.003588      0.374589
      3.79843      4.61624     15.29484        -0.000447     -0.003588      0.374589
      4.11930      0.00000     17.95338        -0.010308     -0.000000      0.265715
      3.69538      4.64208     19.31842        -0.025590      0.011742      0.265507
      3.69538      7.81410     19.31842        -0.025590     -0.011742      0.265507
      1.32016      1.62399     21.20408        -0.033413     -0.028770      0.252703
      1.32016     10.83218     21.20408        -0.033413      0.028770      0.252703
      1.57599      6.22809     23.98245        -0.051688      0.000000      0.009638
      1.39416     10.79964     25.23042         0.037190      0.168381      0.191008
      1.39416      1.65654     25.23042         0.037190     -0.168381      0.191008
      3.66152      8.73196     11.41957        -0.013639     -0.016601     -0.022981
      3.66152      3.72422     11.41957        -0.013639      0.016601     -0.022981
      1.21814      2.42741     17.29577         0.060067     -0.062143      0.632168
      1.21814     10.02877     17.29577         0.060067      0.062143      0.632168
      3.86934      8.67293     23.22873         0.053295      0.050552      0.461760
      3.86934      3.78325     23.22873         0.053295     -0.050552      0.461760
 -----------------------------------------------------------------------------------
    total drift:                                0.018329      0.000000      0.197922
```

The slab's point 2:

```
       N       E                     dE             d eps       ncg     rms          rms(c)
DAV:   1    -0.875240897621E+03   -0.87524E+03   -0.81338E+02  7425   0.211E+02    0.105E+01
DAV:   2    -0.897233839794E+03   -0.21993E+02   -0.22430E+02  9015   0.719E+01    0.366E+00
DAV:   3    -0.899853610871E+03   -0.26198E+01   -0.26275E+01  9255   0.310E+01    0.221E+00
DAV:   4    -0.900464016860E+03   -0.61041E+00   -0.64410E+00  9345   0.158E+01    0.221E+00
DAV:   5    -0.900605476463E+03   -0.14146E+00   -0.18034E+00  9345   0.832E+00    0.184E+00
DAV:   6    -0.900637361826E+03   -0.31885E-01   -0.65878E-01  9345   0.533E+00    0.125E+00
DAV:   7    -0.900660740223E+03   -0.23378E-01   -0.32326E-01  9345   0.323E+00    0.635E-01
DAV:   8    -0.900675579365E+03   -0.14839E-01   -0.14009E-01  9360   0.237E+00    0.423E-01
DAV:   9    -0.900681609221E+03   -0.60299E-02   -0.64444E-02  9345   0.161E+00    0.300E-01
DAV:  10    -0.900683585796E+03   -0.19766E-02   -0.32801E-02  9360   0.117E+00    0.182E-01
DAV:  11    -0.900684713776E+03   -0.11280E-02   -0.15770E-02  9330   0.832E-01    0.106E-01
DAV:  12    -0.900685302476E+03   -0.58870E-03   -0.81327E-03  9315   0.586E-01    0.907E-02
DAV:  13    -0.900685613641E+03   -0.31117E-03   -0.38650E-03  9315   0.377E-01    0.835E-02
DAV:  14    -0.900685776170E+03   -0.16253E-03   -0.20205E-03  8625   0.286E-01    0.106E-01
DAV:  15    -0.900685954612E+03   -0.17844E-03   -0.12015E-03  8520   0.220E-01    0.691E-02
DAV:  16    -0.900686320971E+03   -0.36636E-03   -0.10083E-03  8610   0.208E-01    0.586E-02
DAV:  17    -0.900686446011E+03   -0.12504E-03   -0.44709E-04  7815   0.146E-01    0.539E-02
DAV:  18    -0.900686531123E+03   -0.85112E-04   -0.21740E-04  6705   0.113E-01    0.526E-02
DAV:  19    -0.900686563908E+03   -0.32785E-04   -0.93794E-05  5700   0.714E-02    0.489E-02
DAV:  20    -0.900686706722E+03   -0.14281E-03   -0.55098E-05  5160   0.591E-02    0.442E-02
DAV:  21    -0.900687050321E+03   -0.34360E-03   -0.12949E-04  5835   0.967E-02    0.404E-02
DAV:  22    -0.900687102514E+03   -0.52193E-04   -0.13670E-04  6615   0.647E-02    0.335E-02
DAV:  23    -0.900687104380E+03   -0.18656E-05   -0.16998E-05  4005   0.535E-02
   1 F= -.90068710E+03 E0= -.90068710E+03  d E =-.122044E-13

  FREE ENERGIE OF THE ION-ELECTRON SYSTEM (eV)
  ---------------------------------------------------
  free  energy   TOTEN  =      -900.68710438 eV

  energy  without entropy=     -900.68710438  energy(sigma->0) =     -900.68710438

 dipolmoment           0.000000      0.000000      0.403292 electrons x Angstroem
```

The slab's point 3, which is its lowest:

```
       N       E                     dE             d eps       ncg     rms          rms(c)
DAV:   1    -0.898781629813E+03   -0.89878E+03   -0.68322E+01  7050   0.587E+01    0.267E+00
DAV:   2    -0.900452936790E+03   -0.16713E+01   -0.17062E+01  8610   0.203E+01    0.611E-01
DAV:   3    -0.900637268983E+03   -0.18433E+00   -0.17374E+00  9255   0.776E+00    0.598E-01
DAV:   4    -0.900675660426E+03   -0.38391E-01   -0.40217E-01  9360   0.364E+00    0.628E-01
DAV:   5    -0.900684851070E+03   -0.91906E-02   -0.11636E-01  9360   0.194E+00    0.559E-01
DAV:   6    -0.900685630827E+03   -0.77976E-03   -0.43831E-02  9360   0.130E+00    0.321E-01
DAV:   7    -0.900688958371E+03   -0.33275E-02   -0.32190E-02  9360   0.888E-01    0.215E-01
DAV:   8    -0.900689307288E+03   -0.34892E-03   -0.12673E-02  9345   0.724E-01    0.136E-01
DAV:   9    -0.900689685455E+03   -0.37817E-03   -0.51904E-03  9345   0.433E-01    0.121E-01
DAV:  10    -0.900689898757E+03   -0.21330E-03   -0.21139E-03  8775   0.276E-01    0.120E-01
DAV:  11    -0.900689980269E+03   -0.81512E-04   -0.92848E-04  8430   0.195E-01    0.119E-01
DAV:  12    -0.900689982481E+03   -0.22120E-05   -0.67874E-04  8010   0.137E-01    0.734E-02
DAV:  13    -0.900689956258E+03    0.26222E-04   -0.75497E-04  8865   0.139E-01    0.624E-02
DAV:  14    -0.900689993463E+03   -0.37205E-04   -0.27504E-04  8505   0.116E-01    0.442E-02
DAV:  15    -0.900689977880E+03    0.15584E-04   -0.96231E-05  5865   0.667E-02
   1 F= -.90068998E+03 E0= -.90068998E+03  d E =-.180614E-13

  FREE ENERGIE OF THE ION-ELECTRON SYSTEM (eV)
  ---------------------------------------------------
  free  energy   TOTEN  =      -900.68997788 eV

  energy  without entropy=     -900.68997788  energy(sigma->0) =     -900.68997788

 dipolmoment           0.000000      0.000000      0.430410 electrons x Angstroem

 POSITION                                       TOTAL-FORCE (eV/Angst)
 -----------------------------------------------------------------------------------
      1.38095     10.79030      7.92866         0.011554     -0.006121     -0.008587
      1.38095      1.66587      7.92866         0.011554      0.006121     -0.008587
      4.75194      2.65465      9.59875         0.001960      0.017245     -0.003843
      4.75194      9.80153      9.59875         0.001960     -0.017245     -0.003843
      0.47440      0.00000      9.86815        -0.023926      0.000000     -0.015357
      2.11633     10.28565     10.38090         0.015273      0.004775      0.011242
      2.11633      2.17053     10.38090         0.015273     -0.004775      0.011242
      0.77503      4.83303     11.40412         0.000429     -0.024049     -0.010702
      0.77503      7.62315     11.40412         0.000429      0.024049     -0.010702
      3.04629      6.22809     11.57897         0.025000      0.000000      0.012532
      4.85104      1.89563     12.51234        -0.000703     -0.010246     -0.003770
      4.85104     10.56055     12.51234        -0.000703      0.010246     -0.003770
      1.65923      0.00000     13.02450         0.026362      0.000000     -0.016244
      2.17355      2.66875     13.13284         0.013414      0.007409     -0.000383
      2.17355      9.78742     13.13284         0.013414     -0.007409     -0.000383
      1.28037      6.22809     13.60706         0.151047      0.000000     -0.316103
      4.16721      4.50539     13.73534         0.048727     -0.019991     -0.270992
      4.16721      7.95079     13.73534         0.048727      0.019991     -0.270992
      0.64443      1.60941     14.97724        -0.096957     -0.089208     -0.045857
      0.64443     10.84677     14.97724        -0.096957      0.089208     -0.045857
      2.59976      8.84969     15.63186         0.081343     -0.063960     -0.076301
      2.59976      3.60649     15.63186         0.081343      0.063960     -0.076301
      3.29246      6.22809     15.71685        -0.023111     -0.000000     -0.057043
      5.07876      4.24145     16.19891        -0.106990      0.064089     -0.137716
      5.07876      8.21473     16.19891        -0.106990     -0.064089     -0.137716
      3.50358     11.05476     17.32124        -0.031458     -0.100828     -0.098609
      3.50358      1.40142     17.32124        -0.031458      0.100828     -0.098609
      0.64399      0.00000     17.58116         0.071377     -0.000000     -0.086282
      2.37827      8.11425     18.43876        -0.113886      0.042001     -0.145903
      2.37827      4.34193     18.43876        -0.113886     -0.042001     -0.145903
      4.31690      6.22809     18.91605         0.026404     -0.000000     -0.043946
      4.82415      8.89815     18.97967         0.067987      0.033259     -0.112016
      4.82415      3.55803     18.97967         0.067987     -0.033259     -0.112016
      3.96907      0.00000     19.52240         0.005268     -0.000000     -0.157692
      1.73318     10.73347     19.65068        -0.032728     -0.025911     -0.135016
      1.73318      1.72270     19.65068        -0.032728      0.025911     -0.135016
      3.33313      7.83749     20.89258         0.047844     -0.065366     -0.116085
      3.33313      4.61868     20.89258         0.047844      0.065366     -0.116085
      0.06976      2.59055     21.47401        -0.005461      0.019257     -0.007684
      0.06976      9.86563     21.47401        -0.005461     -0.019257     -0.007684
      0.86429      0.00000     21.62977        -0.031929      0.000000     -0.008253
      2.55695     10.38640     22.13252         0.010939      0.008572      0.011757
      2.55695      2.06978     22.13252         0.010939     -0.008572      0.011757
      1.06332      4.83941     23.20319        -0.006443     -0.020298     -0.017081
      1.06332      7.61676     23.20319        -0.006443      0.020298     -0.017081
      3.29164      6.22809     23.81855         0.015797      0.000000      0.002742
      0.20409      2.12274     24.24080        -0.008920     -0.011388     -0.016101
      0.20409     10.33344     24.24080        -0.008920      0.011388     -0.016101
      1.91933      0.00000     24.74737         0.020380     -0.000000     -0.005172
      2.68581      2.69988     24.99516         0.005196      0.010533     -0.005545
      2.68581      9.75629     24.99516         0.005196     -0.010533     -0.005545
      1.13376      6.22809     25.43792        -0.008420     -0.000000      0.008495
      0.98860      1.64827     26.67968        -0.012540      0.003788      0.005513
      0.98860     10.80791     26.67968        -0.012540     -0.003788      0.005513
      0.90739      1.64461      9.41614         0.038919      0.004851     -0.016701
      0.90739     10.81156      9.41614         0.038919     -0.004851     -0.016701
      1.40903      6.22809     12.03096         0.018186      0.000000     -0.002116
      1.03235     10.87229     13.41710        -0.022459      0.002957      0.015077
      1.03235      1.58389     13.41710        -0.022459     -0.002957      0.015077
      3.79843      7.83994     15.29484        -0.004396      0.003624      0.405609
      3.79843      4.61624     15.29484        -0.004396     -0.003624      0.405609
      4.11930      0.00000     17.95338        -0.010330      0.000000      0.259911
      3.69538      4.64208     19.31842        -0.031735      0.020731      0.298191
      3.69538      7.81410     19.31842        -0.031735     -0.020731      0.298191
      1.31680      1.62486     21.20450         0.005246      0.000747      0.026519
      1.31680     10.83132     21.20450         0.005246     -0.000747      0.026519
      1.59700      6.22809     23.93733        -0.011511     -0.000000     -0.046578
      1.44684     10.81583     25.18963        -0.066952      0.015168      0.011955
      1.44684      1.64034     25.18963        -0.066952     -0.015168      0.011955
      3.63454      8.72355     11.43224        -0.001917     -0.002253      0.005639
      3.63454      3.73262     11.43224        -0.001917      0.002253      0.005639
      1.21814      2.42741     17.29577         0.058170     -0.047386      0.625614
      1.21814     10.02877     17.29577         0.058170      0.047386      0.625614
      3.90201      8.67417     23.24226         0.011245     -0.000079      0.047327
      3.90201      3.78200     23.24226         0.011245      0.000079      0.047327
 -----------------------------------------------------------------------------------
    total drift:                               -0.030895     -0.000000     -0.006842
```

For each point the relaxation's driver returned the following. Its force is the largest on a free atom, after the crystal's are taken off.

| Point | Energy (eV) | Work added back (eV) | Largest force (eV/Å) | Surface energy (J/m²) | Expected further fall (J/m²) | Electronic cycles |
| --- | --- | --- | --- | --- | --- | --- |
| 1 | −900.6469 | −0.0036 | 0.470 | 0.4117 | 0.0056 | 9 |
| 2 | −900.6871 | −0.0039 | 0.117 | 0.4066 | 0.0004 | 23 |
| 3 | −900.6900 | −0.0047 | 0.053 | 0.4062 | 0.0011 | 15 |

At the lowest point, γ = (E_slab + W − N e_crystal)/2A = (−900.6900 + (−0.0047) − 75 × (−12.05240))/(2 × 63.81) = 0.02535 eV/Å², or 0.406 J/m². PET-MAD gave 0.413. The largest force on a held atom is 0.63 eV/Å. The relaxation ends here, since a further step is expected to gain under 0.004 J/m².

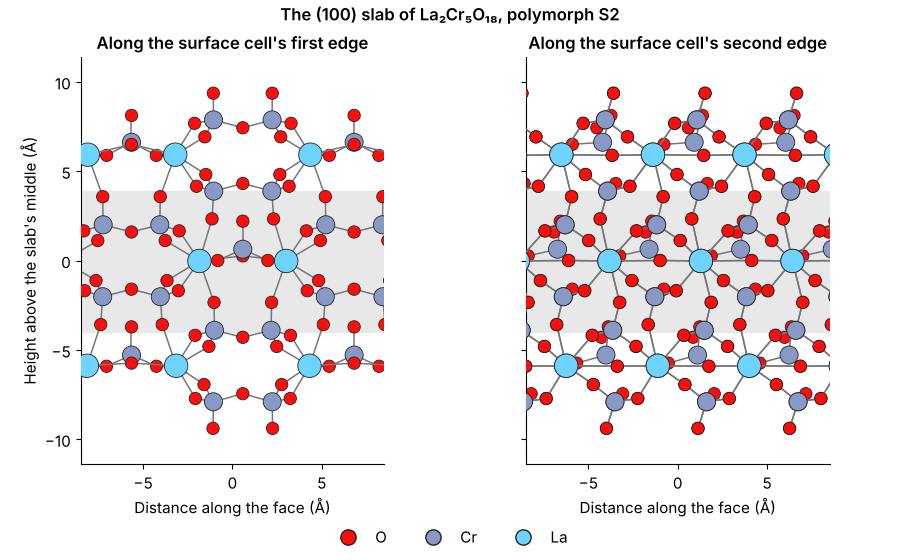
The (100) slab at its lowest point in DFT, seen edge on from two directions, with vacuum above and below. The grey band spans the atoms that were held where the crystal has them.

To test the thickness, the same cut is relaxed in PET-MAD with more repeats and a deeper skin of free atoms, in the cut's own symmetry. It returned:

| Atoms | Thickness (Å) | Energy (eV) | Crystal's energy per atom (eV) | γ (J/m²) |
| --- | --- | --- | --- | --- |
| 75 | 18.99 | −659.6859 | −8.839638 | 0.4127 |
| 100 | 24.90 | −880.7267 | −8.839638 | 0.4064 |

To test the mesh, the first point is run again on 5×3×1, with the crystal on 5×3×4. The crystal's energy and then the slab's:

```
  FREE ENERGIE OF THE ION-ELECTRON SYSTEM (eV)
  ---------------------------------------------------
  free  energy   TOTEN  =      -301.31006340 eV

  energy  without entropy=     -301.31006340  energy(sigma->0) =     -301.31006340

  FREE ENERGIE OF THE ION-ELECTRON SYSTEM (eV)
  ---------------------------------------------------
  free  energy   TOTEN  =      -900.64669290 eV

  energy  without entropy=     -900.64669290  energy(sigma->0) =     -900.64669290
```

With −0.0011 eV of work added back, they give 0.4121 J/m² against 0.4117, a change of +0.0004.

Once relaxed it has O outermost. The atom that moved most is O 52, by 0.40 Å. The atoms are numbered in the order of VASP's output. In the table x and y lie in the face and z is the height above the slab's middle, all in Å. The move is from the atom's place in the crystal, and a positive outward move is away from the middle. Neighbours are counted out to the bonds' cutoffs.

| Atom | x | y | z | Move | Outward | Neighbours in the crystal, as cut and relaxed |
| --- | --- | --- | --- | --- | --- | --- |
| O 1 | 1.381 | 10.790 | −9.385 | 0.157 | −0.109 | 2, 1, 1 |
| O 2 | 1.381 | 1.666 | −9.385 | 0.157 | −0.109 | 2, 1, 1 |
| O 3 | 4.752 | 2.655 | −7.715 | 0.307 | +0.118 | 2, 2, 2 |
| O 4 | 4.752 | 9.802 | −7.715 | 0.307 | +0.118 | 2, 2, 2 |
| O 5 | 0.474 | 0.000 | −7.446 | 0.146 | −0.067 | 2, 2, 2 |
| O 6 | 2.116 | 10.286 | −6.933 | 0.344 | −0.097 | 2, 2, 2 |
| O 7 | 2.116 | 2.171 | −6.933 | 0.344 | −0.097 | 2, 2, 2 |
| O 8 | 0.775 | 4.833 | −5.910 | 0.040 | +0.002 | 3, 3, 3 |
| O 9 | 0.775 | 7.623 | −5.910 | 0.040 | +0.002 | 3, 3, 3 |
| O 10 | 3.046 | 6.228 | −5.735 | 0.092 | +0.087 | 3, 3, 3 |
| O 11 | 4.851 | 1.896 | −4.802 | 0.041 | +0.011 | 2, 2, 2 |
| O 12 | 4.851 | 10.561 | −4.802 | 0.041 | +0.011 | 2, 2, 2 |
| O 13 | 1.659 | 0.000 | −4.289 | 0.039 | −0.024 | 2, 2, 2 |
| O 14 | 2.174 | 2.669 | −4.181 | 0.078 | −0.069 | 2, 2, 2 |
| O 15 | 2.174 | 9.787 | −4.181 | 0.078 | −0.069 | 2, 2, 2 |
| O 16 | 1.280 | 6.228 | −3.707 | held |  | 1, 1, 1 |
| O 17 | 4.167 | 4.505 | −3.579 | held |  | 2, 2, 2 |
| O 18 | 4.167 | 7.951 | −3.579 | held |  | 2, 2, 2 |
| O 19 | 0.644 | 1.609 | −2.337 | held |  | 2, 2, 2 |
| O 20 | 0.644 | 10.847 | −2.337 | held |  | 2, 2, 2 |
| O 21 | 2.600 | 8.850 | −1.682 | held |  | 2, 2, 2 |
| O 22 | 2.600 | 3.606 | −1.682 | held |  | 2, 2, 2 |
| O 23 | 3.292 | 6.228 | −1.597 | held |  | 2, 2, 2 |
| O 24 | 5.079 | 4.241 | −1.115 | held |  | 2, 2, 2 |
| O 25 | 5.079 | 8.215 | −1.115 | held |  | 2, 2, 2 |
| O 26 | 3.504 | 11.055 | 0.007 | held |  | 3, 3, 3 |
| O 27 | 3.504 | 1.401 | 0.007 | held |  | 3, 3, 3 |
| O 28 | 0.644 | 0.000 | 0.267 | held |  | 3, 3, 3 |
| O 29 | 2.378 | 8.114 | 1.125 | held |  | 2, 2, 2 |
| O 30 | 2.378 | 4.342 | 1.125 | held |  | 2, 2, 2 |
| O 31 | 4.317 | 6.228 | 1.602 | held |  | 2, 2, 2 |
| O 32 | 4.824 | 8.898 | 1.666 | held |  | 2, 2, 2 |
| O 33 | 4.824 | 3.558 | 1.666 | held |  | 2, 2, 2 |
| O 34 | 3.969 | 0.000 | 2.208 | held |  | 1, 1, 1 |
| O 35 | 1.733 | 10.733 | 2.337 | held |  | 2, 2, 2 |
| O 36 | 1.733 | 1.723 | 2.337 | held |  | 2, 2, 2 |
| O 37 | 3.333 | 7.837 | 3.579 | held |  | 2, 2, 2 |
| O 38 | 3.333 | 4.619 | 3.579 | held |  | 2, 2, 2 |
| O 39 | 0.070 | 2.591 | 4.160 | 0.125 | −0.073 | 2, 2, 2 |
| O 40 | 0.070 | 9.866 | 4.160 | 0.125 | −0.073 | 2, 2, 2 |
| O 41 | 0.864 | 0.000 | 4.316 | 0.006 | −0.002 | 2, 2, 2 |
| O 42 | 2.557 | 10.386 | 4.819 | 0.122 | +0.018 | 2, 2, 2 |
| O 43 | 2.557 | 2.070 | 4.819 | 0.122 | +0.018 | 2, 2, 2 |
| O 44 | 1.063 | 4.839 | 5.889 | 0.036 | −0.033 | 3, 3, 3 |
| O 45 | 1.063 | 7.617 | 5.889 | 0.036 | −0.033 | 3, 3, 3 |
| O 46 | 3.292 | 6.228 | 6.505 | 0.325 | +0.322 | 3, 3, 3 |
| O 47 | 5.327 | 2.123 | 6.927 | 0.369 | −0.113 | 2, 2, 2 |
| O 48 | 5.327 | 10.333 | 6.927 | 0.369 | −0.113 | 2, 2, 2 |
| O 49 | 1.919 | 0.000 | 7.433 | 0.092 | −0.084 | 2, 2, 2 |
| O 50 | 2.686 | 2.700 | 7.681 | 0.314 | +0.100 | 2, 2, 2 |
| O 51 | 2.686 | 9.756 | 7.681 | 0.314 | +0.100 | 2, 2, 2 |
| O 52 | 1.134 | 6.228 | 8.124 | 0.401 | 0.000 | 1, 1, 1 |
| O 53 | 0.989 | 1.648 | 9.366 | 0.161 | −0.128 | 2, 1, 1 |
| O 54 | 0.989 | 10.808 | 9.366 | 0.161 | −0.128 | 2, 1, 1 |
| Cr 55 | 0.907 | 1.645 | −7.898 | 0.208 | −0.037 | 4, 4, 4 |
| Cr 56 | 0.907 | 10.812 | −7.898 | 0.208 | −0.037 | 4, 4, 4 |
| Cr 57 | 1.409 | 6.228 | −5.283 | 0.023 | +0.007 | 4, 4, 4 |
| Cr 58 | 1.032 | 10.872 | −3.897 | 0.029 | −0.014 | 4, 4, 4 |
| Cr 59 | 1.032 | 1.584 | −3.897 | 0.029 | −0.014 | 4, 4, 4 |
| Cr 60 | 3.798 | 7.840 | −2.019 | held |  | 4, 4, 4 |
| Cr 61 | 3.798 | 4.616 | −2.019 | held |  | 4, 4, 4 |
| Cr 62 | 4.119 | 0.000 | 0.639 | held |  | 4, 4, 4 |
| Cr 63 | 3.695 | 4.642 | 2.004 | held |  | 4, 4, 4 |
| Cr 64 | 3.695 | 7.814 | 2.004 | held |  | 4, 4, 4 |
| Cr 65 | 1.317 | 1.625 | 3.891 | 0.050 | −0.006 | 4, 4, 4 |
| Cr 66 | 1.317 | 10.831 | 3.891 | 0.050 | −0.006 | 4, 4, 4 |
| Cr 67 | 1.597 | 6.228 | 6.623 | 0.112 | +0.069 | 4, 4, 4 |
| Cr 68 | 1.447 | 10.816 | 7.876 | 0.198 | −0.044 | 4, 4, 4 |
| Cr 69 | 1.447 | 1.640 | 7.876 | 0.198 | −0.044 | 4, 4, 4 |
| La 70 | 3.635 | 8.724 | −5.882 | 0.087 | −0.052 | 9, 8, 8 |
| La 71 | 3.635 | 3.733 | −5.882 | 0.087 | −0.052 | 9, 8, 8 |
| La 72 | 1.218 | 2.427 | −0.018 | held |  | 9, 9, 9 |
| La 73 | 1.218 | 10.029 | −0.018 | held |  | 9, 9, 9 |
| La 74 | 3.902 | 8.674 | 5.928 | 0.037 | +0.031 | 9, 8, 8 |
| La 75 | 3.902 | 3.782 | 5.928 | 0.037 | +0.031 | 9, 8, 8 |

These are the cut slab's bonds that have an atom within 2 Å of the outermost ones, with the same pairs of atoms after relaxing.

| Bond | Count | Mean and range as cut (Å) | Relaxed (Å) |
| --- | --- | --- | --- |
| La–O | 4 | 2.498 (2.46 to 2.53) | 2.397 (2.39 to 2.40) |
| Cr–O | 17 | 1.639 (1.58 to 1.75) | 1.645 (1.56 to 1.76) |

No surface stress is taken from this slab, since a held atom is under more than 0.5 eV/Å or has lost a neighbour.

By Tersoff and Hamann's rule, an STM's current follows the density of the states between the Fermi level and the bias, at the tip. The tip is set to follow the density that those states have on average 2.5 Å above the outermost atom, or 8 times their largest near 5 Å if that is more. From VASP's partial densities the program returned:

| States | Window on the slab's zero (eV) | Levels in it | Density followed (e/Å³) | Lowest and highest tip (Å) | Corrugation (Å) |
| --- | --- | --- | --- | --- | --- |
| filled | −3.67 to −3.16 | 28 | 1.01e−04 | −1.81 and 2.13 | at least 3.94 |

The tip is kept between −2.0 and 5 Å. An image that rests on few levels depends on the k-mesh. A crystal with a gap would have to be doped, or be a thin film on a conductor, to be imaged.

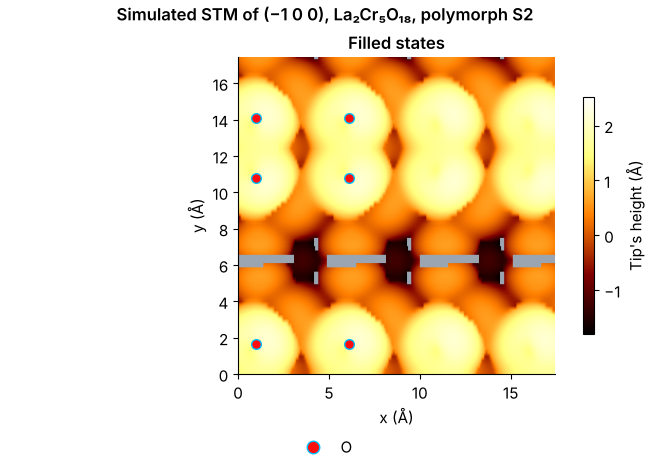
The (100) slab's upper side, which is (−1 0 0), in a simulated constant-current STM, from its filled states within 0.5 eV of the gap. Heights are from the outermost atom, and the atoms within 1.2 Å of that are marked in the left half. In the grey areas the tip came within 1.5 Å of an atom, or within 0.15 Å of its lowest allowed height, before it reached that current, and gaps of under about 1 Å between such areas are grey too.

#### The (3 1 −1) face

The slab has 75 atoms in 3 repeats of the crystal, and as cut is 10.0 Å thick between its outermost atoms, with 15.6 Å of vacuum. Its surface cell is 9.001 by 11.610 Å at 80.5°, with an area of 103.07 Å², and its k-mesh is 2×2×1. The cut breaks 7 La–O bonds and 2 Cr–O bonds in each surface cell. For speed the projectors are applied in real space, here and in the crystal's run. Its two sides differ, so a dipole correction is applied, and the energy is the mean of the two. The 25 atoms nearest the middle are held.

The crystal itself is calculated first, in a cell with the same surface vectors and a 2×2×5 mesh, so that errors of the mesh cancel. VASP printed:

```
  FREE ENERGIE OF THE ION-ELECTRON SYSTEM (eV)
  ---------------------------------------------------
  free  energy   TOTEN  =      -301.31051115 eV

  energy  without entropy=     -301.31051115  energy(sigma->0) =     -301.31051115

 POSITION                                       TOTAL-FORCE (eV/Angst)
 -----------------------------------------------------------------------------------
      7.64424      7.85279      1.58156         0.004093      0.002445     -0.014884
      8.35402      4.42650      2.07716        -0.008420     -0.000882      0.015363
      6.04394      1.14745      1.25311        -0.035167      0.015620     -0.009704
      5.93780      6.06830      2.53719        -0.006868      0.005390      0.000263
      3.32748      8.55559      1.42815         0.004521     -0.005462      0.005101
      3.64914     13.60662      3.09009        -0.007412     -0.001842      0.015791
     10.06280      6.17913      1.08815         0.019299      0.020371      0.002876
      8.59939      1.41324      0.60132         0.015141      0.001732     -0.031754
      6.03609      4.07906      0.51089         0.013022      0.004259      0.012677
      3.13781      1.34263      1.03058         0.009816     -0.029063     -0.004260
      3.87119     10.83892      2.60296        -0.000720      0.017353      0.006838
     10.04050      8.03859      3.15115        -0.024371      0.003513     -0.018785
      9.89496     10.75125      2.07712         0.016712     -0.033813      0.012337
      5.52545      8.73182      3.06569        -0.002277      0.007471      0.022116
      5.41692      9.97512      0.63525         0.008460     -0.001716     -0.013029
      3.81166      3.55933      2.25627         0.018236      0.021384      0.002424
      1.58653      3.54372      0.70110        -0.010669     -0.020347     -0.020521
      9.77211     13.21190      3.11804         0.019719      0.029132      0.018923
      4.50676      9.54830      1.89984        -0.020753      0.008161     -0.023670
      2.57567      2.62916      1.80442         0.005101     -0.009923      0.009917
      6.70169      7.45683      2.83239         0.016198     -0.027049     -0.007970
      9.34550      4.75471      0.85668        -0.012874      0.007204      0.002280
      9.52461     12.32174      1.70420        -0.021684     -0.008836      0.031222
      6.16483      3.60746      2.99591         0.002756     -0.004750     -0.005793
      9.90545      8.61943      0.76115        -0.001860     -0.000351     -0.007755
 -----------------------------------------------------------------------------------
    total drift:                               -0.009046     -0.008812      0.012919
```

Its 25 atoms have −301.3105 eV, or −12.05242 eV each, and its largest force is 0.040 eV/Å. Those leftover forces are taken off the slab's, and the work that they do is added back to its energy, so that only the face moves the atoms.

The slab's point 1:

```
       N       E                     dE             d eps       ncg     rms          rms(c)
DAV:   1    -0.897783618000E+03   -0.89778E+03   -0.27164E-04  4080   0.113E-01    0.519E-02
DAV:   2    -0.897783664449E+03   -0.46449E-04   -0.87193E-05  3144   0.102E-01    0.385E-02
DAV:   3    -0.897783740743E+03   -0.76294E-04   -0.33424E-05  2424   0.935E-02    0.221E-02
DAV:   4    -0.897783825971E+03   -0.85229E-04   -0.48145E-05  2552   0.710E-02    0.703E-03
DAV:   5    -0.897783858050E+03   -0.32079E-04   -0.31239E-05  2320   0.808E-02    0.401E-03
DAV:   6    -0.897783877536E+03   -0.19486E-04   -0.23389E-05  2184   0.628E-02
   1 F= -.89778388E+03 E0= -.89778388E+03  d E =-.559774E-57

  FREE ENERGIE OF THE ION-ELECTRON SYSTEM (eV)
  ---------------------------------------------------
  free  energy   TOTEN  =      -897.78387754 eV

  energy  without entropy=     -897.78387754  energy(sigma->0) =     -897.78387754

 dipolmoment           0.000000      0.000000     -0.127252 electrons x Angstroem

 POSITION                                       TOTAL-FORCE (eV/Angst)
 -----------------------------------------------------------------------------------
      8.53046      4.23528      6.52210        -0.054528     -0.084080     -0.167348
      8.82987      1.30817      7.81327         0.106433      0.026590     -0.022938
      5.32381      9.94463      7.97316        -0.019829     -0.007609      0.043135
      1.63025      3.73764      8.10977         0.061392     -0.058050      0.009914
      3.01903      1.40199      8.17814        -0.042761     -0.022669     -0.048105
      9.66554      6.28540      7.68886        -0.012986     -0.040959      0.060853
      6.32536      1.90358      8.31595        -0.133980      0.136024     -0.029684
      3.17699      8.51011      8.42935         0.112507      0.009114      0.074875
      7.55429      7.86745      8.90089        -0.039379      0.036806     -0.019881
      9.20101     10.75638      8.61227         0.049990     -0.004016      0.075127
      8.18297      4.47233      9.08469        -0.016660     -0.027820      0.051536
      3.95769      3.44286      9.49704         0.097190      0.010486      0.038505
      5.97078      5.98318      9.85453        -0.010091     -0.000709      0.009160
      3.63512     10.71124      9.82245        -0.000212      0.019413      0.029580
      5.34569      8.58309     10.29878        -0.027254     -0.039534     -0.006405
      1.80195      2.09211     10.37461        -0.060432     -0.039202      0.032990
      7.87200      1.47330     10.31048         0.091539     -0.002544      0.077321
     10.01450      8.04681     10.45263         0.000171     -0.057000      0.222805
      7.56639      7.31790     11.48204        -0.521287      0.123875     -0.273636
      1.12917      4.65208     11.57248        -0.048337      0.015003     -0.098700
      5.03569      1.76211     11.60640         0.045137     -0.155277      0.128237
      3.11683      6.78257     11.67226        -0.717460      0.638997     -0.267340
      4.66811      4.58147     12.00173        -0.075768      0.210730      0.028996
      2.59258      9.41797     12.05930        -0.186289     -0.460904      0.048855
      7.57425      4.38629     12.22426         0.091024     -0.101494     -0.080707
      2.94624      0.34258     12.39931         0.081045     -0.054105      0.029810
      9.17455     11.09163     12.55272        -0.245560     -0.186716      0.106623
      0.51320      2.53823     13.04827         0.008827     -0.035355     -0.000662
      9.88432      7.66534     13.04831         0.436042      0.152530     -0.231305
      5.34197      6.79818     13.22742         0.040114      0.156517     -0.024796
      7.46811      9.30715     13.50834         0.162588      0.266857      0.119084
      3.48995      2.62591     13.57411         0.059858     -0.106198      0.063314
      5.14421      0.51880     14.03685         0.280360     -0.372542      0.097696
      3.26791      5.39361     14.06124        -0.095557      0.057689     -0.085289
      9.39088      4.99888     14.08919        -0.058988     -0.000255      0.057995
      2.57028     11.27743     14.12230         0.317791     -0.131961      0.302544
      9.12898     10.57771     15.13078         0.053046      0.014194      0.000526
      2.73306      7.67239     15.63838         0.010136     -0.001072     -0.045184
      6.45158      5.05060     15.25064         0.032422      0.017648      0.042137
      4.77564     10.09168     15.30918        -0.002509     -0.044028      0.070179
      6.22134      7.83214     15.74735         0.009668     -0.019487      0.001835
      2.18998      1.20180     15.76513        -0.019981      0.018169     -0.014402
      9.09691      7.77943     15.84198        -0.044381      0.059992      0.013235
      4.25797      3.80809     16.25270        -0.055699     -0.017939     -0.028843
      7.49585      1.96857     15.41836        -0.045781     -0.029340     -0.050736
      1.53908      5.58465     16.75933        -0.011401     -0.192545     -0.024677
      2.52451     10.75004     16.70497         0.054510      0.003766     -0.045938
      6.92414      9.98041     17.15421        -0.029948     -0.048212     -0.058576
      7.53857      0.87899     17.82888        -0.019638      0.034143     -0.088106
      5.38794      5.80687     17.52213         0.009046      0.053715      0.047543
      6.71502      3.48522     17.50027        -0.096433      0.121774      0.142680
      4.68950      8.71782     17.67560         0.021738     -0.015124     -0.062198
      1.55127      8.09304     17.96220        -0.099311      0.091027     -0.089320
      9.31674      2.79113     17.06320         0.035314      0.106261     -0.014832
      9.21925      4.68513      7.84746        -0.007240      0.074640      0.119294
      7.58416      0.96142      8.70980        -0.063535     -0.010790      0.106710
      2.60867      2.62172      9.06512        -0.041943      0.130147     -0.012815
      4.35758      9.45647      9.10113        -0.040520     -0.045212      0.028896
      6.63852      7.41307     10.16069         0.022761      0.021276      0.032044
      1.87528      7.99355     11.82783         0.430335     -0.290006      0.530705
      9.14337      4.10873     12.67535        -0.056848     -0.042190     -0.102119
      4.10598      5.86800     12.77557         0.428950     -0.751598      0.292433
      4.12552      1.33529     12.87099        -0.255649      0.239735     -0.194900
      8.23200     10.69567     13.80354        -0.359587      0.404580     -0.740664
      3.45834     11.20297     15.46684        -0.010529      0.033644     -0.048154
      1.52536      7.21395     16.54584         0.176110      0.093544      0.016040
      5.65413      9.12650     16.51607         0.046422      0.025354     -0.051094
      5.66603      4.57989     16.59679         0.041277     -0.060273     -0.175391
      7.78947      2.24924     16.93861         0.138601     -0.206653     -0.058387
      9.79540      8.53474      8.24929        -0.031129      0.037598     -0.399700
      6.21892      3.49475     10.27890         0.007471     -0.016624     -0.129973
      0.52369      0.40642     11.73231         0.529460      0.628362     -0.180420
      7.69514      6.84630     13.96706        -0.377941     -0.168709      0.520608
      2.02756      3.66256     15.42072        -0.001884     -0.030825      0.079617
      9.28329      9.97411     17.36617        -0.050029     -0.090574      0.219791
 -----------------------------------------------------------------------------------
    total drift:                               -0.002985     -0.003627      0.312725
```

The slab's point 2:

```
       N       E                     dE             d eps       ncg     rms          rms(c)
DAV:   1    -0.856341197088E+03   -0.85634E+03   -0.12527E+03  4456   0.282E+02    0.128E+01
DAV:   2    -0.890905956812E+03   -0.34565E+02   -0.35311E+02  5960   0.983E+01    0.574E+00
DAV:   3    -0.895819935712E+03   -0.49140E+01   -0.50913E+01  6040   0.570E+01    0.300E+00
DAV:   4    -0.897181473862E+03   -0.13615E+01   -0.14207E+01  6040   0.269E+01    0.286E+00
DAV:   5    -0.897575468231E+03   -0.39399E+00   -0.45096E+00  5968   0.170E+01    0.265E+00
DAV:   6    -0.897688913592E+03   -0.11345E+00   -0.21031E+00  6072   0.983E+00    0.204E+00
DAV:   7    -0.897734438712E+03   -0.45525E-01   -0.93512E-01  5920   0.697E+00    0.127E+00
DAV:   8    -0.897776476551E+03   -0.42038E-01   -0.48339E-01  6040   0.446E+00    0.842E-01
DAV:   9    -0.897806019570E+03   -0.29543E-01   -0.26010E-01  6000   0.348E+00    0.514E-01
DAV:  10    -0.897817410369E+03   -0.11391E-01   -0.11947E-01  6032   0.241E+00    0.353E-01
DAV:  11    -0.897824282323E+03   -0.68720E-02   -0.65522E-02  6000   0.179E+00    0.253E-01
DAV:  12    -0.897827819494E+03   -0.35372E-02   -0.35178E-02  6032   0.132E+00    0.223E-01
DAV:  13    -0.897828242805E+03   -0.42331E-03   -0.17709E-02  6016   0.938E-01    0.143E-01
DAV:  14    -0.897829264409E+03   -0.10216E-02   -0.10500E-02  6008   0.632E-01    0.164E-01
DAV:  15    -0.897829557939E+03   -0.29353E-03   -0.57847E-03  5576   0.508E-01    0.158E-01
DAV:  16    -0.897829956492E+03   -0.39855E-03   -0.32293E-03  5408   0.370E-01    0.170E-01
DAV:  17    -0.897830588744E+03   -0.63225E-03   -0.24370E-03  5752   0.304E-01    0.166E-01
DAV:  18    -0.897830999377E+03   -0.41063E-03   -0.13926E-03  5536   0.241E-01    0.152E-01
DAV:  19    -0.897831406858E+03   -0.40748E-03   -0.74541E-04  4520   0.199E-01    0.128E-01
DAV:  20    -0.897831594802E+03   -0.18794E-03   -0.53762E-04  4416   0.144E-01    0.114E-01
DAV:  21    -0.897831902290E+03   -0.30749E-03   -0.27556E-04  3784   0.136E-01    0.863E-02
DAV:  22    -0.897832437495E+03   -0.53521E-03   -0.48204E-04  4936   0.133E-01    0.386E-02
DAV:  23    -0.897832582921E+03   -0.14543E-03   -0.21847E-04  4352   0.140E-01    0.426E-02
DAV:  24    -0.897832615227E+03   -0.32306E-04   -0.58359E-05  2760   0.777E-02    0.435E-02
DAV:  25    -0.897832786203E+03   -0.17098E-03   -0.43861E-05  2776   0.654E-02    0.314E-02
DAV:  26    -0.897832927176E+03   -0.14097E-03   -0.16551E-04  3720   0.880E-02    0.205E-02
DAV:  27    -0.897832975697E+03   -0.48521E-04   -0.54826E-05  2968   0.928E-02    0.168E-02
DAV:  28    -0.897833023937E+03   -0.48240E-04   -0.27900E-05  2616   0.608E-02    0.117E-02
DAV:  29    -0.897833049551E+03   -0.25614E-04   -0.20767E-05  2520   0.617E-02    0.553E-03
DAV:  30    -0.897833061571E+03   -0.12020E-04   -0.18486E-05  2432   0.493E-02
   1 F= -.89783306E+03 E0= -.89783306E+03  d E =-.230349E-60

  FREE ENERGIE OF THE ION-ELECTRON SYSTEM (eV)
  ---------------------------------------------------
  free  energy   TOTEN  =      -897.83306157 eV

  energy  without entropy=     -897.83306157  energy(sigma->0) =     -897.83306157

 dipolmoment           0.000000      0.000000     -0.112517 electrons x Angstroem
```

The slab's point 3, which is its lowest:

```
       N       E                     dE             d eps       ncg     rms          rms(c)
DAV:   1    -0.897833785503E+03   -0.89783E+03   -0.56861E-05  2512   0.965E-02    0.879E-02
DAV:   2    -0.897833761421E+03    0.24082E-04   -0.17408E-04  3336   0.970E-02    0.596E-02
DAV:   3    -0.897833774106E+03   -0.12686E-04   -0.18434E-04  3864   0.115E-01    0.339E-02
DAV:   4    -0.897833796701E+03   -0.22595E-04   -0.82109E-05  2864   0.883E-02    0.179E-02
DAV:   5    -0.897833826205E+03   -0.29504E-04   -0.44411E-05  2280   0.734E-02    0.636E-03
DAV:   6    -0.897833828005E+03   -0.17995E-05   -0.19792E-05  2040   0.630E-02
   1 F= -.89783383E+03 E0= -.89783383E+03  d E =-.280105E-58

  FREE ENERGIE OF THE ION-ELECTRON SYSTEM (eV)
  ---------------------------------------------------
  free  energy   TOTEN  =      -897.83382800 eV

  energy  without entropy=     -897.83382800  energy(sigma->0) =     -897.83382800

 dipolmoment           0.000000      0.000000     -0.101704 electrons x Angstroem

 POSITION                                       TOTAL-FORCE (eV/Angst)
 -----------------------------------------------------------------------------------
      8.54733      4.20899      6.51581        -0.000268     -0.005929     -0.007586
      8.86317      1.36290      7.87953         0.007521      0.006760     -0.025702
      5.32844      9.92753      8.01771         0.004152     -0.002885     -0.007767
      1.64818      3.81406      8.13841        -0.009730     -0.001303     -0.012158
      2.94158      1.43405      8.13393         0.001237     -0.023434     -0.003622
      9.59448      6.30778      7.70251         0.000545      0.007163     -0.009733
      6.33165      1.90812      8.33646        -0.004935      0.000877     -0.001734
      3.16382      8.51951      8.47568         0.005573     -0.000457     -0.001901
      7.53655      7.94732      8.91712         0.003180      0.008060     -0.016908
      9.28046     10.77859      8.69158        -0.001218     -0.009743     -0.010889
      8.16624      4.44883      9.08129        -0.006716     -0.002643      0.012299
      3.95895      3.40729      9.50626         0.022267      0.014788      0.003732
      5.98809      6.00248      9.82862        -0.007172      0.005937     -0.006515
      3.65221     10.72996      9.85168         0.001683      0.014919     -0.001426
      5.32365      8.57531     10.34285        -0.007453     -0.000481      0.026034
      1.76724      2.09852     10.36081        -0.005174      0.001228      0.007915
      7.87297      1.52122     10.35289         0.016930      0.024494      0.016178
     10.01365      8.03609     10.45546        -0.023400      0.001443     -0.019654
      7.56639      7.31790     11.48204        -0.477773      0.130116     -0.232674
      1.12917      4.65208     11.57248        -0.036582      0.018824     -0.107582
      5.03569      1.76211     11.60640         0.022676     -0.168043      0.164973
      3.11683      6.78257     11.67226        -0.655949      0.578444     -0.240168
      4.66811      4.58147     12.00173        -0.064695      0.189945      0.001845
      2.59258      9.41797     12.05930        -0.182030     -0.421888      0.031798
      7.57425      4.38629     12.22426         0.099462     -0.080798     -0.067801
      2.94624      0.34258     12.39931         0.068034     -0.046667      0.024490
      9.17455     11.09163     12.55272        -0.243311     -0.185570      0.102854
      0.51320      2.53823     13.04827         0.036117     -0.028592      0.029593
      9.88432      7.66534     13.04831         0.412094      0.141605     -0.200584
      5.34197      6.79818     13.22742         0.046124      0.133973     -0.032947
      7.46811      9.30715     13.50834         0.153834      0.253575      0.119840
      3.48995      2.62591     13.57411         0.059017     -0.100989      0.034640
      5.14421      0.51880     14.03685         0.242125     -0.364175      0.080447
      3.26791      5.39361     14.06124        -0.061759      0.072311     -0.149730
      9.39088      4.99888     14.08919        -0.053666     -0.014160      0.007668
      2.57028     11.27743     14.12230         0.288602     -0.127331      0.227968
      9.12861     10.58008     15.13278         0.013913      0.005769      0.014353
      2.75959      7.69088     15.56384         0.027779     -0.002258     -0.021746
      6.49676      5.04696     15.26725         0.015165      0.001522     -0.012615
      4.79392     10.09320     15.29167        -0.011426     -0.021459     -0.016078
      6.22157      7.80849     15.71485         0.009655     -0.032738     -0.010523
      2.18447      1.19551     15.77230         0.016232      0.017882      0.004299
      9.12442      7.79055     15.84066        -0.032688      0.016176     -0.005578
      4.27121      3.80100     16.20634        -0.007142     -0.004066      0.010388
      7.42589      1.99004     15.35777        -0.005583      0.001885     -0.007852
      1.59399      5.59377     16.71697         0.007654     -0.006417      0.012724
      2.54080     10.71804     16.69194        -0.009864     -0.004691      0.018501
      6.92860      9.93772     17.13763         0.016088      0.019921      0.003015
      7.54663      0.85409     17.73738         0.001077     -0.000066      0.008531
      5.38435      5.78431     17.51995         0.003684     -0.001665      0.010132
      6.68696      3.45278     17.51088        -0.006642      0.005906      0.025080
      4.67883      8.68922     17.62442        -0.011753     -0.002160      0.016214
      1.61303      8.10558     17.91346         0.009243      0.018335      0.020476
      9.28012      2.81789     16.97834         0.008421      0.004753      0.001439
      9.20080      4.69319      7.85169        -0.015740      0.007950      0.005495
      7.60785      0.99510      8.75742        -0.011517      0.015993      0.031615
      2.58235      2.63998      9.06210         0.002735     -0.010693      0.002829
      4.35170      9.45706      9.14376        -0.011632      0.003136     -0.007269
      6.63639      7.43467     10.16772         0.007230     -0.022792      0.003303
      1.87528      7.99355     11.82783         0.362781     -0.317668      0.494535
      9.14337      4.10873     12.67535        -0.107571     -0.024746     -0.099263
      4.10598      5.86800     12.77557         0.352929     -0.674789      0.317218
      4.12552      1.33529     12.87099        -0.183357      0.218898     -0.228119
      8.23200     10.69567     13.80354        -0.280921      0.424542     -0.648774
      3.46512     11.19448     15.45972        -0.010787      0.010865      0.006515
      1.57719      7.22505     16.49937        -0.009730     -0.016434      0.022101
      5.65638      9.10539     16.48041         0.004851     -0.017753      0.004757
      5.67418      4.56444     16.58585        -0.013963      0.005389     -0.020878
      7.76153      2.24304     16.87386        -0.007913     -0.012264     -0.013102
      9.78535      8.55387      8.22671        -0.001783      0.015009     -0.028535
      6.20787      3.51002     10.27950        -0.001864     -0.007157     -0.007266
      0.52369      0.40642     11.73231         0.494635      0.606415     -0.073701
      7.69514      6.84630     13.96706        -0.273205     -0.210326      0.444137
      2.03079      3.65103     15.40226        -0.001268     -0.007824     -0.016992
      9.28011      9.93529     17.37117         0.012933     -0.021751      0.005440
 -----------------------------------------------------------------------------------
    total drift:                               -0.012665     -0.019308      0.025795
```

For each point the relaxation's driver returned the following. Its force is the largest on a free atom, after the crystal's are taken off.

| Point | Energy (eV) | Work added back (eV) | Largest force (eV/Å) | Surface energy (J/m²) | Expected further fall (J/m²) | Electronic cycles |
| --- | --- | --- | --- | --- | --- | --- |
| 1 | −897.7839 | −0.0360 | 0.396 | 0.4750 | 0.0041 | 6 |
| 2 | −897.8331 | −0.0441 | 0.057 | 0.4705 | 0.0001 | 30 |
| 3 | −897.8338 | −0.0444 | 0.027 | 0.4705 | 0.0001 | 6 |

At the lowest point, γ = (E_slab + W − N e_crystal)/2A = (−897.8338 + (−0.0444) − 75 × (−12.05242))/(2 × 103.07) = 0.02936 eV/Å², or 0.470 J/m². PET-MAD gave 0.505. The largest force on a held atom is 0.91 eV/Å. The relaxation ends here, since the forces on free atoms are under 0.04 eV/Å.

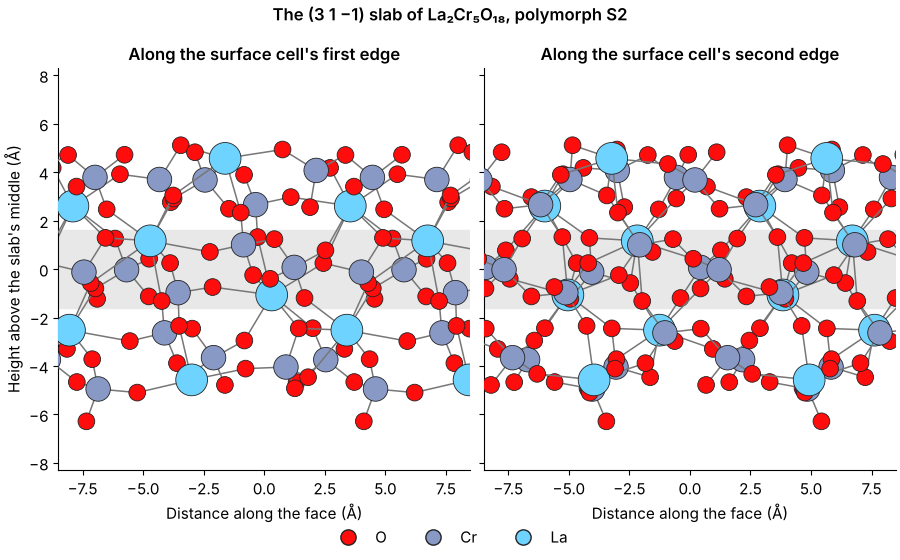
The (3 1 −1) slab at its lowest point in DFT, seen edge on from two directions, with vacuum above and below. The grey band spans the atoms that were held where the crystal has them.

To test the thickness, the same cut is relaxed in PET-MAD with more repeats and a deeper skin of free atoms, in the cut's own symmetry. It returned:

| Atoms | Thickness (Å) | Energy (eV) | Crystal's energy per atom (eV) | γ (J/m²) |
| --- | --- | --- | --- | --- |
| 75 | 9.96 | −656.4539 | −8.839359 | 0.5050 |
| 100 | 13.63 | −877.6279 | −8.839359 | 0.4903 |

Once relaxed it has O and La outermost on top and O below. The atom that moved most is O 1, by 2.83 Å. The atoms are numbered in the order of VASP's output. In the table x and y lie in the face and z is the height above the slab's middle, all in Å. The move is from the atom's place in the crystal, and a positive outward move is away from the middle. Neighbours are counted out to the bonds' cutoffs.

| Atom | x | y | z | Move | Outward | Neighbours in the crystal, as cut and relaxed |
| --- | --- | --- | --- | --- | --- | --- |
| O 1 | 8.547 | 4.209 | −6.286 | 2.833 | +1.304 | 2, 1, 1 |
| O 2 | 8.863 | 1.363 | −4.923 | 0.270 | +0.031 | 1, 1, 1 |
| O 3 | 5.328 | 9.928 | −4.784 | 0.124 | −0.073 | 2, 1, 1 |
| O 4 | 1.648 | 3.814 | −4.664 | 0.305 | −0.128 | 2, 2, 2 |
| O 5 | 2.942 | 1.434 | −4.668 | 0.299 | +0.206 | 2, 1, 1 |
| O 6 | 0.594 | 6.308 | −5.100 | 0.848 | +0.695 | 2, 2, 2 |
| O 7 | 6.332 | 1.908 | −4.466 | 0.844 | +0.226 | 3, 2, 2 |
| O 8 | 3.164 | 8.520 | −4.326 | 0.311 | +0.262 | 2, 2, 2 |
| O 9 | 7.537 | 7.947 | −3.885 | 0.146 | −0.026 | 2, 2, 2 |
| O 10 | 9.280 | 10.779 | −4.111 | 0.928 | +0.695 | 3, 3, 2 |
| O 11 | 8.166 | 4.449 | −3.721 | 0.359 | +0.305 | 2, 2, 2 |
| O 12 | 3.959 | 3.407 | −3.296 | 0.220 | +0.059 | 2, 2, 2 |
| O 13 | 5.988 | 6.002 | −2.974 | 0.085 | +0.018 | 2, 2, 2 |
| O 14 | 3.652 | 10.730 | −2.950 | 0.252 | +0.060 | 2, 2, 2 |
| O 15 | 5.324 | 8.575 | −2.459 | 0.257 | +0.032 | 2, 2, 2 |
| O 16 | 1.767 | 2.099 | −2.441 | 0.074 | +0.038 | 2, 2, 2 |
| O 17 | 7.873 | 1.521 | −2.449 | 0.250 | +0.074 | 3, 3, 3 |
| O 18 | 10.014 | 8.036 | −2.347 | 0.027 | +0.005 | 2, 2, 2 |
| O 19 | 7.566 | 7.318 | −1.320 | held |  | 2, 2, 2 |
| O 20 | 1.129 | 4.652 | −1.230 | held |  | 1, 1, 1 |
| O 21 | 5.036 | 1.762 | −1.196 | held |  | 2, 2, 2 |
| O 22 | 3.117 | 6.783 | −1.130 | held |  | 2, 2, 2 |
| O 23 | 4.668 | 4.581 | −0.800 | held |  | 2, 2, 2 |
| O 24 | 2.593 | 9.418 | −0.743 | held |  | 2, 2, 2 |
| O 25 | 7.574 | 4.386 | −0.578 | held |  | 3, 3, 3 |
| O 26 | 2.946 | 0.343 | −0.403 | held |  | 2, 2, 2 |
| O 27 | 9.175 | 11.092 | −0.249 | held |  | 2, 2, 2 |
| O 28 | 0.513 | 2.538 | 0.246 | held |  | 3, 3, 3 |
| O 29 | 9.884 | 7.665 | 0.246 | held |  | 2, 2, 2 |
| O 30 | 5.342 | 6.798 | 0.425 | held |  | 2, 2, 2 |
| O 31 | 7.468 | 9.307 | 0.706 | held |  | 2, 2, 2 |
| O 32 | 3.490 | 2.626 | 0.772 | held |  | 2, 2, 2 |
| O 33 | 5.144 | 0.519 | 1.235 | held |  | 2, 2, 2 |
| O 34 | 3.268 | 5.394 | 1.259 | held |  | 2, 2, 2 |
| O 35 | 9.391 | 4.999 | 1.287 | held |  | 3, 3, 3 |
| O 36 | 2.570 | 11.277 | 1.320 | held |  | 2, 2, 2 |
| O 37 | 9.129 | 10.580 | 2.331 | 0.041 | −0.011 | 2, 2, 2 |
| O 38 | 2.760 | 7.691 | 2.762 | 0.398 | +0.329 | 1, 1, 1 |
| O 39 | 6.497 | 5.047 | 2.465 | 0.083 | −0.001 | 2, 2, 2 |
| O 40 | 4.794 | 10.093 | 2.489 | 0.169 | −0.043 | 2, 2, 2 |
| O 41 | 6.222 | 7.808 | 2.913 | 0.057 | +0.051 | 2, 2, 2 |
| O 42 | 2.184 | 1.196 | 2.970 | 0.058 | +0.051 | 2, 2, 2 |
| O 43 | 9.124 | 7.791 | 3.038 | 0.173 | −0.046 | 3, 3, 3 |
| O 44 | 4.271 | 3.801 | 3.404 | 0.334 | +0.145 | 2, 2, 2 |
| O 45 | 7.426 | 1.990 | 2.556 | 1.842 | −0.857 | 2, 2, 1 |
| O 46 | 1.594 | 5.594 | 3.915 | 0.485 | +0.007 | 3, 2, 2 |
| O 47 | 2.541 | 10.718 | 3.890 | 0.226 | −0.018 | 2, 2, 2 |
| O 48 | 6.929 | 9.938 | 4.335 | 0.273 | +0.248 | 2, 2, 2 |
| O 49 | 7.547 | 0.854 | 4.935 | 0.768 | +0.567 | 2, 2, 2 |
| O 50 | 5.384 | 5.784 | 4.718 | 0.469 | +0.284 | 2, 1, 1 |
| O 51 | 6.687 | 3.453 | 4.709 | 0.358 | −0.188 | 2, 2, 2 |
| O 52 | 4.679 | 8.689 | 4.822 | 0.165 | −0.099 | 2, 1, 1 |
| O 53 | 1.613 | 8.106 | 5.111 | 0.372 | +0.162 | 3, 2, 2 |
| O 54 | 0.280 | 2.818 | 4.176 | 2.087 | −0.806 | 2, 1, 2 |
| Cr 55 | 9.201 | 4.693 | −4.950 | 0.351 | +0.314 | 4, 3, 4 |
| Cr 56 | 7.608 | 0.995 | −4.045 | 0.285 | +0.256 | 4, 4, 4 |
| Cr 57 | 2.582 | 2.640 | −3.740 | 0.053 | +0.051 | 4, 4, 4 |
| Cr 58 | 4.352 | 9.457 | −3.658 | 0.191 | +0.065 | 4, 4, 4 |
| Cr 59 | 6.636 | 7.435 | −2.634 | 0.074 | −0.026 | 4, 4, 4 |
| Cr 60 | 1.875 | 7.994 | −0.974 | held |  | 4, 4, 4 |
| Cr 61 | 9.143 | 4.109 | −0.127 | held |  | 4, 4, 4 |
| Cr 62 | 4.106 | 5.868 | −0.027 | held |  | 4, 4, 4 |
| Cr 63 | 4.126 | 1.335 | 0.069 | held |  | 4, 4, 4 |
| Cr 64 | 8.232 | 10.696 | 1.001 | held |  | 4, 4, 4 |
| Cr 65 | 3.465 | 11.194 | 2.658 | 0.077 | −0.030 | 4, 4, 4 |
| Cr 66 | 1.577 | 7.225 | 3.697 | 0.225 | +0.162 | 4, 4, 4 |
| Cr 67 | 5.656 | 9.105 | 3.678 | 0.047 | +0.043 | 4, 4, 4 |
| Cr 68 | 5.674 | 4.564 | 3.784 | 0.057 | +0.053 | 4, 4, 4 |
| Cr 69 | 7.762 | 2.243 | 4.072 | 0.645 | −0.592 | 4, 3, 4 |
| La 70 | 9.785 | 8.554 | −4.575 | 0.208 | −0.156 | 9, 5, 5 |
| La 71 | 6.208 | 3.510 | −2.523 | 0.110 | +0.026 | 9, 9, 8 |
| La 72 | 0.524 | 0.406 | −1.070 | held |  | 9, 9, 8 |
| La 73 | 7.695 | 6.846 | 1.165 | held |  | 9, 9, 9 |
| La 74 | 2.031 | 3.651 | 2.600 | 0.025 | +0.008 | 9, 9, 8 |
| La 75 | 9.280 | 9.935 | 4.569 | 0.303 | −0.258 | 9, 6, 6 |

These are the cut slab's bonds that have an atom within 2 Å of the outermost ones, with the same pairs of atoms after relaxing.

| Bond | Count | Mean and range as cut (Å) | Relaxed (Å) |
| --- | --- | --- | --- |
| La–O | 16 | 2.566 (2.46 to 3.02) | 2.537 (2.30 to 4.49) |
| Cr–O | 25 | 1.643 (1.58 to 1.75) | 1.644 (1.56 to 1.77) |

No surface stress is taken from this slab, since a held atom is under more than 0.5 eV/Å or has lost a neighbour.

By Tersoff and Hamann's rule, an STM's current follows the density of the states between the Fermi level and the bias, at the tip. The tip is set to follow the density that those states have on average 2.5 Å above the outermost atom, or 8 times their largest near 5 Å if that is more. From VASP's partial densities the program returned:

| States | Window on the slab's zero (eV) | Levels in it | Density followed (e/Å³) | Lowest and highest tip (Å) | Corrugation (Å) |
| --- | --- | --- | --- | --- | --- |
| filled | −4.31 to −3.80 | 52 | 6.56e−05 | −1.84 and 2.38 | at least 4.22 |
| empty | −1.73 to −1.22 | 35 | 1.69e−05 | −0.97 and 2.37 | at least 3.34 |

The tip is kept between −2.0 and 5 Å. An image that rests on few levels depends on the k-mesh. Narrow numerical spikes, at 4 grid points, were replaced by the median around them. A crystal with a gap would have to be doped, or be a thin film on a conductor, to be imaged.

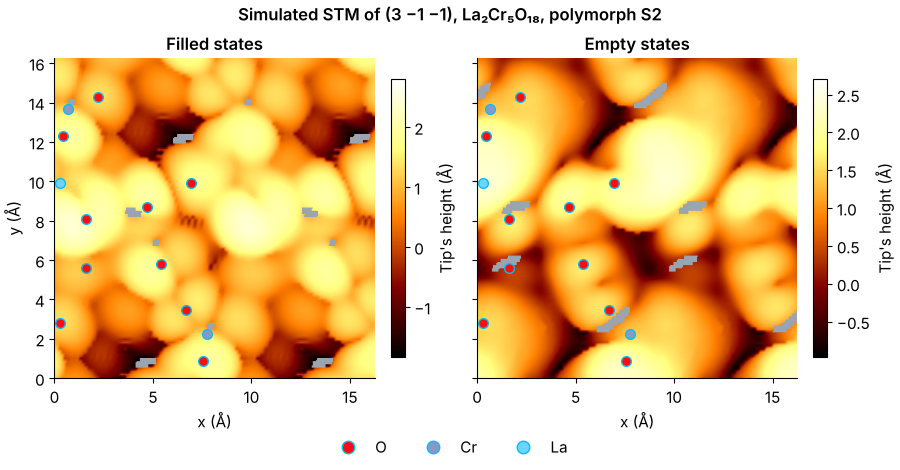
The (3 1 −1) slab's upper side, which is (3 −1 −1), in a simulated constant-current STM, from its filled and empty states within 0.5 eV of the gap. Heights are from the outermost atom, and the atoms within 1.2 Å of that are marked in the left half. In the grey areas the tip came within 1.5 Å of an atom, or within 0.15 Å of its lowest allowed height, before it reached that current, and gaps of under about 1 Å between such areas are grey too.

#### The (021) face

The slab has 75 atoms in 3 repeats of the crystal, and as cut is 13.4 Å thick between its outermost atoms, with 15.6 Å of vacuum. Its surface cell is 9.001 by 11.441 Å at 76.5°, with an area of 100.11 Å², and its k-mesh is 2×2×1. The cut breaks 9 La–O bonds in each surface cell. For speed the projectors are applied in real space, here and in the crystal's run. Its two sides differ, so a dipole correction is applied, and the energy is the mean of the two. The 32 atoms nearest the middle are held.

The crystal itself is calculated first, in a cell with the same surface vectors and a 2×2×5 mesh, so that errors of the mesh cancel. VASP printed:

```
  FREE ENERGIE OF THE ION-ELECTRON SYSTEM (eV)
  ---------------------------------------------------
  free  energy   TOTEN  =      -301.30964683 eV

  energy  without entropy=     -301.30964683  energy(sigma->0) =     -301.30964683

 POSITION                                       TOTAL-FORCE (eV/Angst)
 -----------------------------------------------------------------------------------
      5.03569      7.43909      0.53658         0.009073     -0.011006     -0.002258
      1.73761      6.18541      0.73608        -0.008936      0.011727      0.001357
      9.51373      8.74221      1.52817         0.012921      0.016741     -0.023312
      4.47655     11.55562      3.02868         0.004736      0.007966     -0.002889
      4.40750      1.91682      0.74489        -0.006555      0.001548      0.006990
      8.35402      4.83044      2.82196        -0.005623      0.013609     -0.001541
      3.81166      5.14266      1.99335         0.014743     -0.001140      0.019003
     10.12969      6.95468      3.38587         0.012919     -0.029057     -0.004109
      3.48995      9.24793      1.69681        -0.002225      0.003452      0.016509
     11.18957     13.33818      2.78684        -0.023458     -0.014900      0.000795
      6.03609      3.33756      2.23439         0.011859      0.011456      0.004187
      4.66811      7.38970      3.38310         0.007781      0.002855     -0.026537
      7.57425      7.63995      3.22503        -0.028096     -0.006570      0.012574
      6.67452     13.14561      3.45824        -0.001583      0.022779      0.012987
      8.79331     11.81680      2.35842         0.004483     -0.013615      0.001758
     11.21187     11.59056      0.62828         0.017167      0.000237      0.016883
      1.58653      3.60897      1.73529        -0.012537     -0.016175     -0.024836
      7.86057      6.27460      0.35055         0.017488      0.008280      0.025367
      5.17139      1.99177      2.16247        -0.007803     -0.013958     -0.016966
      9.34550      3.57370      2.95572         0.001477      0.005575      0.007713
      4.12552      8.75478      0.31229        -0.006949     -0.013473     -0.017713
      2.57567      4.84147      1.00407         0.003491      0.006719      0.005951
      9.14337      8.12882      3.02124        -0.011026      0.020543      0.000742
     11.05452     10.88683      2.98768        -0.006240     -0.009391     -0.002332
      6.16483      5.86573      2.15629         0.002893     -0.004201     -0.010323
 -----------------------------------------------------------------------------------
    total drift:                                0.002026     -0.003585     -0.002838
```

Its 25 atoms have −301.3096 eV, or −12.05239 eV each, and its largest force is 0.032 eV/Å. Those leftover forces are taken off the slab's, and the work that they do is added back to its energy, so that only the face moves the atoms.

The slab's point 1:

```
       N       E                     dE             d eps       ncg     rms          rms(c)
DAV:   1    -0.897474226701E+03   -0.89747E+03   -0.41404E-05  2656   0.793E-02    0.551E-01
DAV:   2    -0.897473565489E+03    0.66121E-03   -0.12349E-03  5136   0.245E-01    0.420E-01
DAV:   3    -0.897474154631E+03   -0.58914E-03   -0.43906E-03  5448   0.450E-01    0.230E-01
DAV:   4    -0.897475446740E+03   -0.12921E-02   -0.27891E-03  5336   0.305E-01    0.155E-01
DAV:   5    -0.897476622241E+03   -0.11755E-02   -0.10179E-03  5040   0.228E-01    0.987E-02
DAV:   6    -0.897477387959E+03   -0.76572E-03   -0.44334E-04  4440   0.208E-01    0.551E-02
DAV:   7    -0.897478249643E+03   -0.86168E-03   -0.26074E-04  4096   0.124E-01    0.254E-02
DAV:   8    -0.897478396144E+03   -0.14650E-03   -0.48721E-05  2600   0.100E-01    0.193E-02
DAV:   9    -0.897478900982E+03   -0.50484E-03   -0.28014E-05  2368   0.776E-02    0.100E-02
DAV:  10    -0.897479273023E+03   -0.37204E-03   -0.35663E-05  2376   0.684E-02    0.675E-03
DAV:  11    -0.897479509749E+03   -0.23673E-03   -0.24229E-05  2256   0.677E-02    0.511E-03
DAV:  12    -0.897479981477E+03   -0.47173E-03   -0.53591E-05  2456   0.639E-02    0.541E-03
DAV:  13    -0.897480358165E+03   -0.37669E-03   -0.10104E-04  2768   0.678E-02    0.645E-03
DAV:  14    -0.897480549665E+03   -0.19150E-03   -0.11503E-04  2704   0.660E-02    0.508E-03
DAV:  15    -0.897480590609E+03   -0.40943E-04   -0.23322E-05  2240   0.633E-02    0.298E-03
DAV:  16    -0.897480649773E+03   -0.59164E-04   -0.47984E-05  2360   0.571E-02    0.315E-03
DAV:  17    -0.897480653576E+03   -0.38029E-05   -0.19132E-05  2240   0.572E-02
   1 F= -.89748065E+03 E0= -.89748065E+03  d E =-.396545E-38

  FREE ENERGIE OF THE ION-ELECTRON SYSTEM (eV)
  ---------------------------------------------------
  free  energy   TOTEN  =      -897.48065358 eV

  energy  without entropy=     -897.48065358  energy(sigma->0) =     -897.48065358

 dipolmoment           0.000000      0.000000      0.408327 electrons x Angstroem

 POSITION                                       TOTAL-FORCE (eV/Angst)
 -----------------------------------------------------------------------------------
      1.32373      1.30274      7.52584        -0.111346     -0.004339     -0.003286
      9.17852      3.23368      8.77673        -0.010474     -0.011472     -0.082422
      5.57332      9.91382      8.97596        -0.008018     -0.082123     -0.002840
      8.76669      5.94571      9.97273         0.066051      0.086441     -0.023575
      0.39542      0.84383     10.07121        -0.006443      0.025067     -0.053209
      2.66835      2.49786      9.46427         0.048113      0.016107     -0.029731
      4.44137      0.36385     10.36714        -0.010168      0.032745      0.016438
      7.39450      8.83815     10.53369        -0.024707     -0.048400      0.016796
     10.02020     10.26561     10.64866        -0.026050     -0.039786     -0.001683
      6.93702      1.73051     10.87337        -0.075438      0.039691      0.009958
      2.94710      8.37574     11.24235        -0.046160      0.004209      0.019996
      6.34361      4.64514     10.66995        -0.134947     -0.139765      0.054190
      3.17896      4.31319     11.57993         0.053273     -0.076410     -0.085350
      8.70071      3.85954     11.61301        -0.022563     -0.017107      0.001737
      5.15031     10.00778     11.65707         0.105286      0.087419     -0.107056
      7.86057      6.27460     12.32853        -0.347497     -0.109782      0.124934
      5.03569      7.43909     12.51456         0.136071     -0.082005      0.134737
      8.53249      0.46824     12.60625        -0.214225     -0.019515     -0.509091
      1.73761      6.18541     12.71406         0.032024     -0.040833     -0.099445
      4.40750      1.91682     12.72287        -0.234927     -0.026747     -0.349530
      9.51373      8.74221     13.50614         0.008423      0.238331     -0.203226
      3.48995      9.24793     13.67479        -0.015413     -0.011213     -0.072252
      1.58653      3.60897     13.71327         0.295956      0.093630     -0.220159
      3.81166      5.14266     13.97133        -0.146550     -0.060803     -0.000746
      6.03609      3.33756     14.21237         0.021773      0.030648     -0.212451
      6.11394      0.69448     14.33640        -0.247501      0.220920     -0.078169
      8.51020      2.21586     14.76482        -0.000173      0.088086     -0.022407
      8.35402      4.83044     14.79993         0.052377     -0.005923     -0.035222
      1.79717      0.43330     15.00666         0.060875      0.107878      0.033286
      7.57425      7.63995     15.20301         0.059466      0.033100      0.179648
      4.66811      7.38970     15.36108         0.271759     -0.260108     -0.348958
     10.12969      6.95468     15.36385        -0.126372      0.119090     -0.097603
      3.99514      2.02329     15.43622         0.301643      0.214609     -0.304496
      9.39088      9.38646     16.09906        -0.083813     -0.335846     -0.334195
      6.56599     10.55095     16.28510         0.030865      0.041949     -0.081277
      1.06227      3.58010     16.37679         0.001849     -0.048032     -0.256517
      3.26791      9.29727     16.48459        -0.138597     -0.033551     -0.373926
      5.93780      5.02868     16.49341         0.040741      0.209216     -0.209598
      8.38611      0.68662     17.26358         0.029323      0.079425     -0.131005
      2.36125      1.19549     17.46926        -0.007090      0.058437     -0.037348
      3.10066      6.78329     17.52753        -0.013803      0.014726     -0.022414
      5.33361      8.36209     17.73483         0.069177     -0.003723     -0.068802
      7.14130      6.45231     18.37895         0.030688     -0.030304     -0.043380
      7.53504      3.83352     18.22256         0.075103     -0.096530     -0.001863
     10.08813      5.16785     18.57790         0.005450     -0.048295     -0.016138
      9.65488      7.76484     18.55905         0.000790      0.063353     -0.073874
      2.77089      3.15548     19.55389        -0.194542     -0.051369     -0.083336
      8.97190     10.65930     18.74680        -0.003234     -0.026432     -0.141875
      2.48306      9.87703     19.04351         0.011241     -0.091834     -0.039167
      5.12038      4.74244     19.06322         0.087368      0.081099     -0.090636
      8.30577      1.19096     19.81234         0.030085      0.101554     -0.078186
      5.19824      2.12452     19.83449         0.053262     -0.040369     -0.008906
      2.43745      6.71189     20.16432         0.015564     -0.004352      0.004039
      4.35401      3.85006     21.54983         0.107178     -0.006906      0.003113
      1.16173      2.01169      8.91645         0.098329     -0.106406      0.176359
      6.33234     10.06579     10.33447        -0.058194     -0.027108      0.179291
      8.03392      0.55040     11.06141         0.198468      0.025421      0.169039
      7.89142      5.10689     11.08264         0.131520      0.173857      0.173602
      4.12552      8.75478     12.29027         0.042655     -0.280879     -0.210580
      2.57567      4.84147     12.98205         0.005260      0.153845     -0.060301
      5.17139      1.99177     14.14044         0.163512     -0.225166      0.831686
      9.34550      3.57370     14.93370        -0.227646      0.015185      0.083522
      9.14337      8.12882     14.99922         0.178383     -0.189691      0.315924
      2.97645      0.74432     16.06081        -0.044820     -0.510624      0.367380
      4.10598      7.95333     16.75258        -0.436250      0.457986      0.921412
      6.45533      5.02544     18.03191        -0.171075      0.021486      0.098848
      1.79909      6.60904     18.74245         0.102599      0.051184     -0.077056
      7.90000      0.00369     18.73773        -0.036398     -0.017848      0.140641
      4.33951      3.42732     20.03868         0.034568      0.065640      0.055474
      4.72783      2.76458     10.49956        -0.032098      0.012394      0.019554
      9.48495      7.88283     11.27009        -0.006917     -0.051788     -0.033696
      6.16483      5.86573     14.13427         0.123002      0.259143      0.581465
     11.05452     10.88683     14.96566         0.223894      0.025823      0.402434
      7.72524      8.89915     17.82589        -0.056483     -0.093679      0.203080
      0.69385      2.72219     18.62018        -0.084034      0.007369      0.098398
 -----------------------------------------------------------------------------------
    total drift:                               -0.002266      0.000439     -0.050215
```

The slab's point 2, which is its lowest:

```
       N       E                     dE             d eps       ncg     rms          rms(c)
DAV:   1    -0.870672074543E+03   -0.87067E+03   -0.89863E+02  4312   0.187E+02    0.938E+00
DAV:   2    -0.893128377069E+03   -0.22456E+02   -0.22718E+02  5992   0.841E+01    0.417E+00
DAV:   3    -0.896319681896E+03   -0.31913E+01   -0.33392E+01  5896   0.445E+01    0.232E+00
DAV:   4    -0.897201812928E+03   -0.88213E+00   -0.92129E+00  6056   0.203E+01    0.243E+00
DAV:   5    -0.897431521454E+03   -0.22971E+00   -0.28031E+00  6000   0.124E+01    0.229E+00
DAV:   6    -0.897452346774E+03   -0.20825E-01   -0.10842E+00  6056   0.751E+00    0.173E+00
DAV:   7    -0.897463298988E+03   -0.10952E-01   -0.62048E-01  6008   0.493E+00    0.979E-01
DAV:   8    -0.897499577466E+03   -0.36278E-01   -0.28682E-01  6040   0.322E+00    0.868E-01
DAV:   9    -0.897510723797E+03   -0.11146E-01   -0.14100E-01  6000   0.288E+00    0.616E-01
DAV:  10    -0.897514672437E+03   -0.39486E-02   -0.84868E-02  5992   0.168E+00    0.479E-01
DAV:  11    -0.897518770270E+03   -0.40978E-02   -0.44846E-02  5952   0.147E+00    0.329E-01
DAV:  12    -0.897521192578E+03   -0.24223E-02   -0.21858E-02  5920   0.103E+00    0.119E-01
DAV:  13    -0.897521831664E+03   -0.63909E-03   -0.12577E-02  5928   0.733E-01    0.929E-02
DAV:  14    -0.897522566699E+03   -0.73504E-03   -0.68031E-03  5928   0.504E-01    0.971E-02
DAV:  15    -0.897522860911E+03   -0.29421E-03   -0.40351E-03  5536   0.380E-01    0.111E-01
DAV:  16    -0.897523140569E+03   -0.27966E-03   -0.22782E-03  5032   0.278E-01    0.123E-01
DAV:  17    -0.897523697357E+03   -0.55679E-03   -0.15543E-03  4984   0.278E-01    0.111E-01
DAV:  18    -0.897523900522E+03   -0.20316E-03   -0.11831E-03  5360   0.208E-01    0.933E-02
DAV:  19    -0.897524002893E+03   -0.10237E-03   -0.59421E-04  4448   0.164E-01    0.901E-02
DAV:  20    -0.897524148937E+03   -0.14604E-03   -0.33869E-04  4016   0.127E-01    0.714E-02
DAV:  21    -0.897524282984E+03   -0.13405E-03   -0.22100E-04  3480   0.101E-01    0.651E-02
DAV:  22    -0.897524419285E+03   -0.13630E-03   -0.14973E-04  3272   0.930E-02    0.519E-02
DAV:  23    -0.897524612415E+03   -0.19313E-03   -0.28560E-04  3928   0.895E-02    0.320E-02
DAV:  24    -0.897524612294E+03    0.12058E-06   -0.71786E-05  2832   0.878E-02
   1 F= -.89752461E+03 E0= -.89752461E+03  d E =-.482713E-59

  FREE ENERGIE OF THE ION-ELECTRON SYSTEM (eV)
  ---------------------------------------------------
  free  energy   TOTEN  =      -897.52461229 eV

  energy  without entropy=     -897.52461229  energy(sigma->0) =     -897.52461229

 dipolmoment           0.000000      0.000000      0.344044 electrons x Angstroem

 POSITION                                       TOTAL-FORCE (eV/Angst)
 -----------------------------------------------------------------------------------
      1.27372      1.21990      7.53830         0.008497     -0.017869     -0.017168
      9.21054      3.20417      8.75311        -0.001025      0.009219     -0.003683
      5.61754      9.78910      9.01819        -0.021476      0.013737     -0.009967
      8.74773      5.95105      9.97166        -0.003572     -0.010207     -0.003936
      0.42127      0.84701     10.09753         0.006779     -0.002099     -0.009734
      2.71108      2.46368      9.39518        -0.007312      0.003072      0.004116
      4.43299      0.33848     10.36795         0.008454      0.015933     -0.014303
      7.39588      8.81561     10.66848         0.024482     -0.019078     -0.014447
     10.04020     10.26113     10.64759        -0.008952     -0.022864     -0.014120
      6.93826      1.72141     10.87380         0.003806      0.006106     -0.006295
      2.94884      8.37390     11.24238         0.009886      0.010119     -0.007147
      6.33321      4.61214     10.73305         0.029078      0.016079     -0.017348
      3.17238      4.29430     11.58163        -0.002300      0.010650     -0.008207
      8.71906      3.86976     11.61916         0.020951     -0.030129     -0.001443
      5.13587     10.02994     11.67253        -0.015375      0.006224      0.024593
      7.86057      6.27460     12.32853        -0.304068     -0.032398      0.338730
      5.03569      7.43909     12.51456         0.151724     -0.033176      0.118890
      8.53249      0.46824     12.60625        -0.140947     -0.034832     -0.245078
      1.73761      6.18541     12.71406         0.050573     -0.042234     -0.109021
      4.40750      1.91682     12.72287        -0.246552     -0.056261     -0.319649
      9.51373      8.74221     13.50614         0.020028      0.215598     -0.177354
      3.48995      9.24793     13.67479        -0.021557     -0.060078     -0.094590
      1.58653      3.60897     13.71327         0.318399      0.125230     -0.205688
      3.81166      5.14266     13.97133        -0.151068     -0.057374     -0.026359
      6.03609      3.33756     14.21237         0.018954      0.030446     -0.197498
      6.11394      0.69448     14.33640        -0.251096      0.231209     -0.080973
      8.51020      2.21586     14.76482         0.011335      0.116810     -0.037324
      8.35402      4.83044     14.79993         0.042147     -0.000636     -0.034052
      1.79717      0.43330     15.00666         0.057613      0.094610      0.033112
      7.57425      7.63995     15.20301         0.010135      0.004709      0.187877
      4.66811      7.38970     15.36108         0.226088     -0.221749     -0.319897
     10.12969      6.95468     15.36385        -0.095335      0.087826     -0.086450
      3.99514      2.02329     15.43622         0.316239      0.206164     -0.332528
      9.39088      9.38646     16.09906        -0.107077     -0.367454     -0.364371
      6.56599     10.55095     16.28510         0.004109      0.039973     -0.014843
      1.06227      3.58010     16.37679        -0.013805     -0.045886     -0.248169
      3.26791      9.29727     16.48459        -0.127902     -0.089993     -0.325018
      5.93780      5.02868     16.49341         0.037323      0.199484     -0.208045
      8.40566      0.70534     17.23753         0.013134      0.009018      0.003951
      2.36284      1.21835     17.46248        -0.006231     -0.004265      0.026187
      3.11891      6.76812     17.51620        -0.019067     -0.028942     -0.006812
      5.34398      8.35894     17.72311         0.012015     -0.006697      0.029214
      7.16289      6.43907     18.37017         0.010873      0.010219      0.009570
      7.52257      3.81679     18.22283        -0.012773     -0.000245      0.004950
     10.09916      5.17682     18.56089        -0.022764     -0.014116      0.006824
      9.68154      7.78069     18.50795        -0.002644     -0.003139      0.009937
      2.75373      3.17740     19.59469         0.033873      0.012816      0.027933
      8.97061     10.67910     18.67214        -0.019978     -0.009911      0.019642
      2.47063      9.88876     19.02450         0.017781     -0.021813     -0.001172
      5.11119      4.76619     19.05316        -0.018232     -0.003761      0.016955
      8.28256      1.21580     19.77780         0.018376      0.007740      0.033551
      5.18923      2.12732     19.74478         0.005205     -0.003668     -0.020210
      2.44124      6.73144     20.14415         0.023221      0.000489      0.027166
      4.45391      3.81320     21.53873         0.006909     -0.008903     -0.007032
      1.18094      1.97431      8.91065         0.002238      0.039242     -0.021777
      6.34088     10.03127     10.38381         0.010328      0.013739     -0.035252
      8.04598      0.54924     11.06524        -0.032616      0.018253     -0.023817
      7.89043      5.10710     11.09714        -0.027888     -0.005319     -0.046235
      4.12552      8.75478     12.29027        -0.007063     -0.247216     -0.078703
      2.57567      4.84147     12.98205         0.024917     -0.016881     -0.114410
      5.17139      1.99177     14.14044         0.178252     -0.237818      0.843726
      9.34550      3.57370     14.93370        -0.238213     -0.007395      0.092856
      9.14337      8.12882     14.99922         0.182061     -0.090327      0.312233
      2.97645      0.74432     16.06081        -0.007979     -0.452804      0.330989
      4.10598      7.95333     16.75258        -0.243863      0.517390      0.640248
      6.45342      5.02136     18.03119         0.023841     -0.016600     -0.042182
      1.81370      6.61696     18.71817        -0.033107     -0.006830      0.009592
      7.89659      0.01949     18.70481        -0.003639      0.030401     -0.011756
      4.34910      3.42954     20.02069        -0.034400     -0.013432      0.017652
      4.72553      2.74693     10.50003         0.010242     -0.007627     -0.036741
      9.50232      7.87069     11.26857        -0.010868      0.001153     -0.016323
      6.16483      5.86573     14.13427         0.149432      0.241393      0.536606
     11.05452     10.88683     14.96566         0.188772      0.014933      0.343783
      7.72122      8.88185     17.83792        -0.014493      0.007528     -0.028899
      0.69136      2.73794     18.62752        -0.012831     -0.015485     -0.004859
 -----------------------------------------------------------------------------------
    total drift:                               -0.029875      0.050631     -0.042269
```

For each point the relaxation's driver returned the following. Its force is the largest on a free atom, after the crystal's are taken off.

| Point | Energy (eV) | Work added back (eV) | Largest force (eV/Å) | Surface energy (J/m²) | Expected further fall (J/m²) | Electronic cycles |
| --- | --- | --- | --- | --- | --- | --- |
| 1 | −897.4807 | −0.0179 | 0.272 | 0.5146 | 0.0039 | 17 |
| 2 | −897.5246 | −0.0212 | 0.055 | 0.5108 | 0.0003 | 24 |

At the lowest point, γ = (E_slab + W − N e_crystal)/2A = (−897.5246 + (−0.0212) − 75 × (−12.05239))/(2 × 100.11) = 0.03188 eV/Å², or 0.511 J/m². PET-MAD gave 0.544. The largest force on a held atom is 0.89 eV/Å. The relaxation ends here, since a further step is expected to gain under 0.004 J/m².

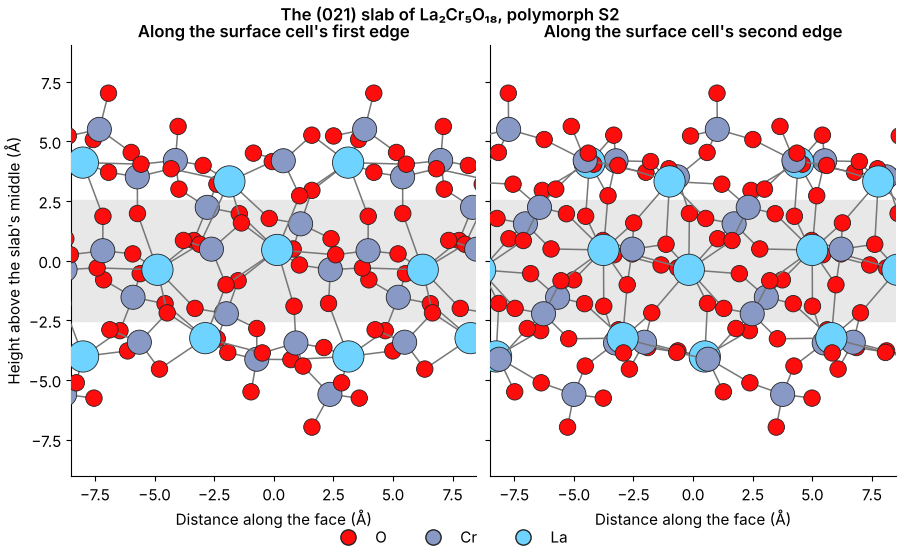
The (021) slab at its lowest point in DFT, seen edge on from two directions, with vacuum above and below. The grey band spans the atoms that were held where the crystal has them.

To test the thickness, the same cut is relaxed in PET-MAD with more repeats and a deeper skin of free atoms, in the cut's own symmetry. It returned:

| Atoms | Thickness (Å) | Energy (eV) | Crystal's energy per atom (eV) | γ (J/m²) |
| --- | --- | --- | --- | --- |
| 75 | 13.40 | −656.1810 | −8.839706 | 0.5439 |
| 100 | 17.17 | −877.3193 | −8.839706 | 0.5323 |

In the search for molecules' sites, one side of this face fell by 0.166 eV in 100.1 Å² of PET-MAD's slab, or 0.027 J/m². That is added to its error bar.

Once relaxed it has O outermost. The atom that moved most is O 47, by 1.06 Å. The atoms are numbered in the order of VASP's output. In the table x and y lie in the face and z is the height above the slab's middle, all in Å. The move is from the atom's place in the crystal, and a positive outward move is away from the middle. Neighbours are counted out to the bonds' cutoffs.

| Atom | x | y | z | Move | Outward | Neighbours in the crystal, as cut and relaxed |
| --- | --- | --- | --- | --- | --- | --- |
| O 1 | 1.274 | 1.220 | −6.980 | 0.440 | +0.282 | 2, 1, 1 |
| O 2 | 9.211 | 3.204 | −5.765 | 0.231 | +0.190 | 2, 1, 1 |
| O 3 | 5.618 | 9.789 | −5.500 | 0.165 | −0.066 | 2, 1, 1 |
| O 4 | 8.748 | 5.951 | −4.546 | 0.862 | −0.236 | 3, 2, 2 |
| O 5 | 9.422 | 0.847 | −4.420 | 0.529 | −0.155 | 2, 2, 2 |
| O 6 | 2.711 | 2.464 | −5.123 | 1.010 | +0.806 | 2, 2, 2 |
| O 7 | 4.433 | 0.338 | −4.150 | 0.153 | +0.074 | 2, 2, 2 |
| O 8 | 7.396 | 8.816 | −3.849 | 0.201 | −0.103 | 2, 2, 2 |
| O 9 | 10.040 | 10.261 | −3.870 | 0.516 | +0.347 | 2, 2, 2 |
| O 10 | 6.938 | 1.721 | −3.644 | 0.193 | +0.156 | 2, 2, 2 |
| O 11 | 2.949 | 8.374 | −3.276 | 0.070 | −0.006 | 2, 2, 2 |
| O 12 | 6.333 | 4.612 | −3.785 | 0.762 | +0.699 | 3, 3, 2 |
| O 13 | 3.172 | 4.294 | −2.936 | 0.039 | +0.009 | 2, 2, 2 |
| O 14 | 8.719 | 3.870 | −2.899 | 0.125 | −0.026 | 1, 1, 1 |
| O 15 | 5.136 | 10.030 | −2.845 | 0.011 | −0.007 | 2, 2, 2 |
| O 16 | 7.861 | 6.275 | −2.189 | held |  | 3, 3, 3 |
| O 17 | 5.036 | 7.439 | −2.003 | held |  | 2, 2, 2 |
| O 18 | 8.532 | 0.468 | −1.912 | held |  | 2, 2, 2 |
| O 19 | 1.738 | 6.185 | −1.804 | held |  | 2, 2, 2 |
| O 20 | 4.407 | 1.917 | −1.795 | held |  | 2, 2, 2 |
| O 21 | 9.514 | 8.742 | −1.012 | held |  | 3, 3, 3 |
| O 22 | 3.490 | 9.248 | −0.843 | held |  | 2, 2, 2 |
| O 23 | 1.587 | 3.609 | −0.805 | held |  | 2, 2, 2 |
| O 24 | 3.812 | 5.143 | −0.547 | held |  | 2, 2, 2 |
| O 25 | 6.036 | 3.338 | −0.306 | held |  | 2, 2, 2 |
| O 26 | 6.114 | 0.694 | −0.182 | held |  | 2, 2, 2 |
| O 27 | 8.510 | 2.216 | 0.247 | held |  | 2, 2, 2 |
| O 28 | 8.354 | 4.830 | 0.282 | held |  | 2, 2, 2 |
| O 29 | 1.797 | 0.433 | 0.489 | held |  | 2, 2, 2 |
| O 30 | 7.574 | 7.640 | 0.685 | held |  | 3, 3, 3 |
| O 31 | 4.668 | 7.390 | 0.843 | held |  | 2, 2, 2 |
| O 32 | 10.130 | 6.955 | 0.846 | held |  | 1, 1, 1 |
| O 33 | 3.995 | 2.023 | 0.918 | held |  | 2, 2, 2 |
| O 34 | 9.391 | 9.386 | 1.581 | held |  | 3, 3, 3 |
| O 35 | 6.566 | 10.551 | 1.767 | held |  | 2, 2, 2 |
| O 36 | 1.062 | 3.580 | 1.859 | held |  | 2, 2, 2 |
| O 37 | 3.268 | 9.297 | 1.967 | held |  | 2, 2, 2 |
| O 38 | 5.938 | 5.029 | 1.975 | held |  | 2, 2, 2 |
| O 39 | 8.406 | 0.705 | 2.720 | 0.063 | −0.039 | 3, 3, 3 |
| O 40 | 2.363 | 1.218 | 2.945 | 0.034 | +0.017 | 2, 2, 2 |
| O 41 | 3.119 | 6.768 | 2.998 | 0.057 | +0.032 | 2, 2, 2 |
| O 42 | 5.344 | 8.359 | 3.205 | 0.106 | −0.019 | 2, 2, 2 |
| O 43 | 7.163 | 6.439 | 3.852 | 0.559 | +0.387 | 2, 2, 2 |
| O 44 | 7.523 | 3.817 | 3.705 | 0.168 | +0.116 | 2, 2, 2 |
| O 45 | 10.099 | 5.177 | 4.043 | 0.164 | +0.026 | 2, 2, 2 |
| O 46 | 9.682 | 7.781 | 3.990 | 0.267 | −0.063 | 2, 2, 2 |
| O 47 | 2.754 | 3.177 | 5.077 | 1.064 | +0.817 | 2, 2, 2 |
| O 48 | 8.971 | 10.679 | 4.154 | 0.338 | −0.301 | 3, 2, 2 |
| O 49 | 2.471 | 9.889 | 4.507 | 0.282 | −0.110 | 1, 1, 1 |
| O 50 | 5.111 | 4.766 | 4.535 | 0.576 | −0.154 | 2, 2, 2 |
| O 51 | 8.283 | 1.216 | 5.260 | 0.189 | −0.092 | 3, 2, 2 |
| O 52 | 5.189 | 2.127 | 5.227 | 0.565 | −0.311 | 2, 1, 1 |
| O 53 | 2.441 | 6.731 | 5.626 | 0.156 | −0.003 | 2, 1, 1 |
| O 54 | 4.454 | 3.813 | 7.021 | 0.855 | +0.323 | 2, 1, 1 |
| Cr 55 | 1.181 | 1.974 | −5.607 | 0.411 | +0.301 | 4, 4, 4 |
| Cr 56 | 6.341 | 10.031 | −4.134 | 0.038 | −0.014 | 4, 4, 4 |
| Cr 57 | 8.046 | 0.549 | −3.453 | 0.265 | +0.098 | 4, 4, 4 |
| Cr 58 | 7.890 | 5.107 | −3.421 | 0.320 | +0.132 | 4, 4, 4 |
| Cr 59 | 4.126 | 8.755 | −2.228 | held |  | 4, 4, 4 |
| Cr 60 | 2.576 | 4.841 | −1.536 | held |  | 4, 4, 4 |
| Cr 61 | 5.171 | 1.992 | −0.377 | held |  | 4, 4, 4 |
| Cr 62 | 9.345 | 3.574 | 0.416 | held |  | 4, 4, 4 |
| Cr 63 | 9.143 | 8.129 | 0.481 | held |  | 4, 4, 4 |
| Cr 64 | 2.976 | 0.744 | 1.543 | held |  | 4, 4, 4 |
| Cr 65 | 4.106 | 7.953 | 2.235 | held |  | 4, 4, 4 |
| Cr 66 | 6.453 | 5.021 | 3.513 | 0.288 | +0.120 | 4, 4, 4 |
| Cr 67 | 1.814 | 6.617 | 4.200 | 0.093 | +0.014 | 4, 4, 4 |
| Cr 68 | 7.897 | 0.019 | 4.187 | 0.153 | −0.065 | 4, 4, 4 |
| Cr 69 | 4.349 | 3.430 | 5.503 | 0.493 | +0.189 | 4, 4, 4 |
| La 70 | 4.726 | 2.747 | −4.018 | 0.164 | −0.136 | 9, 6, 6 |
| La 71 | 9.502 | 7.871 | −3.249 | 0.123 | −0.073 | 9, 7, 7 |
| La 72 | 6.165 | 5.866 | −0.384 | held |  | 9, 9, 8 |
| La 73 | 11.055 | 10.887 | 0.448 | held |  | 9, 9, 9 |
| La 74 | 7.721 | 8.882 | 3.320 | 0.120 | −0.067 | 9, 7, 7 |
| La 75 | 0.691 | 2.738 | 4.110 | 0.277 | −0.109 | 9, 7, 7 |

These are the cut slab's bonds that have an atom within 2 Å of the outermost ones, with the same pairs of atoms after relaxing.

| Bond | Count | Mean and range as cut (Å) | Relaxed (Å) |
| --- | --- | --- | --- |
| La–O | 3 | 2.497 (2.47 to 2.51) | 2.336 (2.31 to 2.37) |
| Cr–O | 11 | 1.641 (1.60 to 1.75) | 1.640 (1.56 to 1.82) |

No surface stress is taken from this slab, since a held atom is under more than 0.5 eV/Å or has lost a neighbour.

By Tersoff and Hamann's rule, an STM's current follows the density of the states between the Fermi level and the bias, at the tip. The tip is set to follow the density that those states have on average 2.5 Å above the outermost atom, or 8 times their largest near 5 Å if that is more. From VASP's partial densities the program returned:

| States | Window on the slab's zero (eV) | Levels in it | Density followed (e/Å³) | Lowest and highest tip (Å) | Corrugation (Å) |
| --- | --- | --- | --- | --- | --- |
| filled | −4.47 to −3.96 | 16 | 6.79e−05 | −1.85 and 2.30 | at least 4.15 |

The tip is kept between −2.0 and 5 Å. An image that rests on few levels depends on the k-mesh. Narrow numerical spikes, at 10 grid points, were replaced by the median around them. A crystal with a gap would have to be doped, or be a thin film on a conductor, to be imaged.

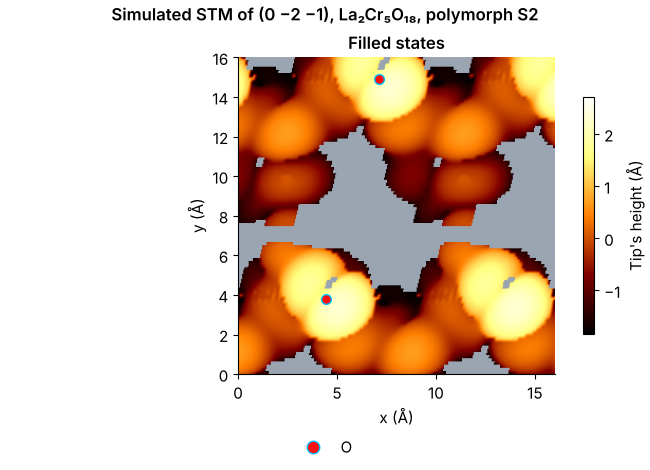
The (021) slab's upper side, which is (0 −2 −1), in a simulated constant-current STM, from its filled states within 0.5 eV of the gap. Heights are from the outermost atom, and the atoms within 1.2 Å of that are marked in the left half. In the grey areas the tip came within 1.5 Å of an atom, or within 0.15 Å of its lowest allowed height, before it reached that current, and gaps of under about 1 Å between such areas are grey too.

### What the slabs give

| Face | DFT (J/m²) | PET-MAD (J/m²) | Ratio | 2γ in DFT (meV/Å²) |
| --- | --- | --- | --- | --- |
| (100) | 0.406 | 0.413 | 0.98 | 50.7 |
| (3 1 −1) | 0.470 | 0.505 | 0.93 | 58.7 |
| (021) | 0.511 | 0.544 | 0.94 | 63.8 |

The errors of (100) in J/m² are 0.001 for further relaxation, 0.006 for the thickness and 0.000 for the mesh, which combine as √(0.001² + 0.006² + 0.000²) = 0.006. The errors of (3 1 −1) in J/m² are 0.000 for further relaxation, 0.015 for the thickness and 0.000 for the mesh, which combine as √(0.000² + 0.015² + 0.000²) = 0.015. The errors of (021) in J/m² are 0.000 for further relaxation, 0.012 for the thickness, 0.027 for a rearrangement that molecules set off and 0.000 for the mesh, which combine as √(0.000² + 0.012² + 0.027² + 0.000²) = 0.030. The mesh's was found on (100), and is taken for every face. The error bars cover further relaxation, the thickness and the mesh, and on (021) alone a rearrangement that molecules set off. They don't cover the functional's own error.

The least work that parts the crystal along (100) is that of making two faces, 2γ = 0.812 J/m². A real crack takes more.

### Result

Of the 3 faces calculated in r²SCAN+rVV10, the lowest is (100) at 0.41 ± 0.01 J/m², with O outermost. Its cut breaks 4 La–O bonds in each surface cell. Making two such faces takes 2γ = 0.81 J/m², or 51 meV/Å². Next come (3 1 −1) at 0.47 ± 0.01 and (021) at 0.51 ± 0.03 J/m². PET-MAD gives 0.41, 0.51 and 0.54 for these. The error bars cover further relaxation, the thickness and the mesh, and on (021) alone a rearrangement that molecules set off. They don't cover the functional's own error. In PET-MAD the 11 faces run from 0.41 to 1.24 J/m².

By PET-MAD's energies the equilibrium crystal has the most area on (021) (34% of its area), (100) (24%) and (3 1 −1) (21%), with a mean of 0.51 J/m².

### Limits

The faces are clean, in vacuum and at 0 K, and have the crystal's own composition. A rearrangement that one shake missed, a reconstruction in a larger cell, another termination or adsorbed molecules could lower them. The two sides of (100) differ, so its energy is their mean. The two sides of (3 1 −1) differ, so its energy is their mean. The two sides of (021) differ, so its energy is their mean. In PET-MAD an atom moves over 2 Å on (110), which may be a reaction. DFT didn't check that, and the ranking depends on it.

Further known sources of error: the slab's atoms that were held still.

## Band edges against the vacuum of La₂Cr₅O₁₈, polymorph S2

### Set-up

The slabs are cut from polymorph S2, as DFT relaxed it. The slabs are those of the surface energies, with the same indices.

A crystal's levels have no zero of their own, so a slab ties them to the vacuum. A thin slab's own levels are moved by its faces and by confinement, so the crystal's edges are carried into it instead, by the potential at the cores of the atoms in its middle. The ionisation energy runs from the valence top to the vacuum, and the electron affinity from the conduction bottom. Both depend on the face, through its dipole.

### The crystal

In r²SCAN+rVV10 on a 5×3×3 mesh, VASP printed the potential at each atom's core, and the levels at the k-points of the two edges:

```
 average (electrostatic) potential at core
       1-121.8516       2-121.8487       3-121.4679       4-121.8731       5-121.8731
       6-121.8487       7-121.8266       8-121.5608       9-121.9522      10-121.8920
      11-121.9522      12-121.8920      13-121.4679      14-122.2475      15-121.8516
      16-121.8266      17-122.1892      18-121.5132      19-103.5878      20-103.5528
      21-103.5878      22-103.5528      23-103.1623      24-134.5997      25-134.5997

 k-point     1 :       0.0000    0.0000    0.0000
  band No.  band energies     occupation 
     98       0.6681      2.00000
     99       0.7328      2.00000
    100       0.8226      2.00000
    101       3.4446      0.00000
    102       3.5926      0.00000
    103       3.6972      0.00000

 k-point    12 :      -0.4000    0.3333    0.3333
  band No.  band energies     occupation 
     98       0.5857      2.00000
     99       0.7561      2.00000
    100       0.7785      2.00000
    101       3.3726      0.00000
    102       3.7699      0.00000
    103       3.8168      0.00000
```

The highest filled level is 0.823 eV and the lowest empty one 3.373, on the crystal's own zero. The band structure of this state, which has more k-points and is given with its DFT results, found its top 0.002 eV above the mesh's, so at 0.825 eV, and a gap of 2.519.

### The (100) face

The slab has 75 atoms in 3 repeats of the crystal, and as cut is 19.0 Å thick. No thicker one was run in DFT.

This is VASP's electrostatic energy of an electron, averaged over planes, on the slab's own zero. Each pair is a height above the slab's middle in Å and the energy in eV.

```
−16.81 4.461; −16.31 4.461; −15.81 4.461; −15.31 4.461; −14.81 4.461; −14.31 4.461; −13.81 4.462; −13.31 4.462; −12.81 4.462; −12.31 4.462; −11.81 4.461; −11.31 4.458; −10.81 4.438; −10.31 4.296; −9.81 3.145; −9.31 0.940; −8.81 2.238; −8.31 −0.577; −7.81 −5.356; −7.31 −3.748; −6.81 −2.973; −6.31 −6.149; −5.81 −12.315; −5.31 −6.777; −4.81 −4.819; −4.31 −6.188; −3.81 −7.024; −3.31 −2.093; −2.81 0.486; −2.31 −4.112; −1.81 −5.813; −1.31 −4.001; −0.81 −2.541; −0.31 −7.593; 0.19 −11.261; 0.69 −5.201; 1.19 −4.470; 1.69 −6.038; 2.19 −5.655; 2.69 −0.264; 3.19 0.472; 3.69 −4.255; 4.19 −5.147; 4.69 −2.498; 5.19 −2.001; 5.69 −8.043; 6.19 −9.354; 6.69 −6.145; 7.19 −4.081; 7.69 −5.552; 8.19 −1.929; 8.69 2.934; 9.19 2.383; 9.69 3.674; 10.19 5.430; 10.69 5.644; 11.19 5.673; 11.69 5.678; 12.19 5.679; 12.69 5.680; 13.19 5.680; 13.69 5.681; 14.19 5.681; 14.69 5.681; 15.19 5.682; 15.69 5.682; 16.19 5.682; 16.69 5.682
```

The vacuum level, read 1.5 Å from the cell's edge, is 4.461 eV below the slab and 5.682 above it. It changes by 0.000 eV over the next 0.7 Å inward.

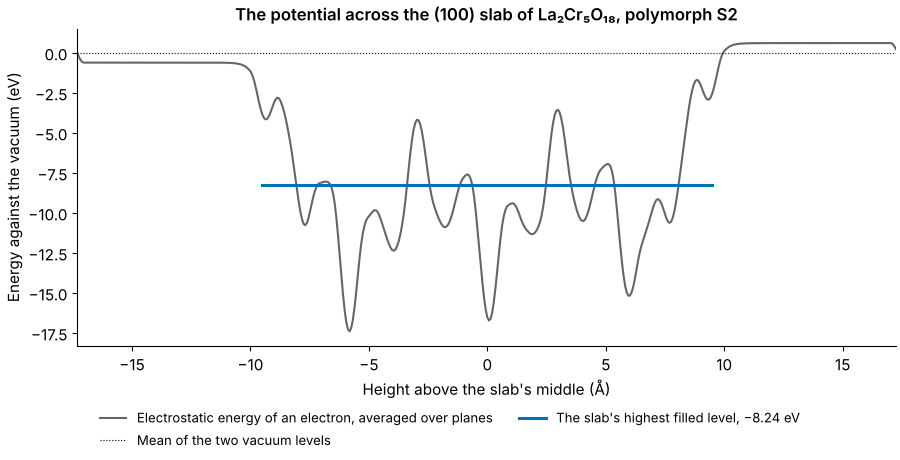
The potential across the (100) slab in r²SCAN+rVV10, with the slab's own highest filled level. The step at the cell's edge is the dipole correction.

VASP printed the potential at each atom's core, and the levels at the k-points of the slab's highest filled one and its lowest empty one:

```
 average (electrostatic) potential at core
       1-126.7102       2-126.7102       3-126.3897       4-126.3897       5-126.8233
       6-126.4227       7-126.4227       8-126.6289       9-126.6289      10-126.6286
      11-127.0336      12-127.0336      13-127.4388      14-127.1507      15-127.1507
      16-126.7070      17-126.8891      18-126.8891      19-127.0679      20-127.0679
      21-126.8980      22-126.8980      23-127.1923      24-126.8193      25-126.8193
      26-126.2010      27-126.2010      28-126.2461      29-126.4780      30-126.4780
      31-126.8582      32-126.5615      33-126.5615      34-126.2784      35-126.2628
      36-126.2628      37-126.4219      38-126.4219      39-126.3072      40-126.3072
      41-126.5924      42-126.2432      43-126.2432      44-125.8264      45-125.8264
      46-125.8488      47-125.5457      48-125.5457      49-125.9317      50-125.5118
      51-125.5118      52-125.9693      53-125.8559      54-125.8559      55-108.1815
      56-108.1815      57-108.3251      58-108.7721      59-108.7721      60-108.5599
      61-108.5599      62-107.8745      63-108.1779      64-108.1779      65-107.9665
      66-107.9665      67-107.5516      68-107.3115      69-107.3115      70-139.8084
      71-139.8084      72-139.3850      73-139.3850      74-139.0118      75-139.0118

 k-point     1 :       0.0000    0.0000    0.0000
  band No.  band energies     occupation 
    298      -3.5054      2.00000
    299      -3.2058      2.00000
    300      -3.1731      2.00000
    301      -1.6303      0.00000
    302      -1.5140      0.00000
    303      -1.4843      0.00000

 k-point     3 :       0.5000    0.0000    0.0000
  band No.  band energies     occupation 
    298      -3.4719      2.00000
    299      -3.3097      2.00000
    300      -3.3047      2.00000
    301      -1.6895      0.00000
    302      -1.4056      0.00000
    303      -1.3319      0.00000
```

The potential at each atom's core, in eV, is compared with that at the same site of the crystal. The atoms marked as inner give the shift between the two zeros, and the others show how far the face's influence reaches.

| Atom | Height (Å) | In the slab | In the crystal | Shift | Inner |
| --- | --- | --- | --- | --- | --- |
| O 1 | −9.39 | −126.710 | −121.849 | −4.862 |  |
| O 2 | −9.39 | −126.710 | −121.849 | −4.862 |  |
| Cr 55 | −7.90 | −108.181 | −103.553 | −4.629 |  |
| Cr 56 | −7.90 | −108.181 | −103.553 | −4.629 |  |
| O 3 | −7.72 | −126.390 | −121.892 | −4.498 |  |
| O 4 | −7.72 | −126.390 | −121.892 | −4.498 |  |
| O 5 | −7.45 | −126.823 | −122.189 | −4.634 |  |
| O 6 | −6.93 | −126.423 | −121.827 | −4.596 |  |
| O 7 | −6.93 | −126.423 | −121.827 | −4.596 |  |
| O 8 | −5.91 | −126.629 | −121.468 | −5.161 |  |
| O 9 | −5.91 | −126.629 | −121.468 | −5.161 |  |
| La 70 | −5.88 | −139.808 | −134.600 | −5.209 |  |
| La 71 | −5.88 | −139.808 | −134.600 | −5.209 |  |
| O 10 | −5.73 | −126.629 | −121.513 | −5.115 |  |
| Cr 57 | −5.28 | −108.325 | −103.162 | −5.163 |  |
| O 11 | −4.80 | −127.034 | −121.873 | −5.161 |  |
| O 12 | −4.80 | −127.034 | −121.873 | −5.161 |  |
| O 13 | −4.29 | −127.439 | −122.248 | −5.191 |  |
| O 14 | −4.18 | −127.151 | −121.952 | −5.198 |  |
| O 15 | −4.18 | −127.151 | −121.952 | −5.198 |  |
| Cr 58 | −3.90 | −108.772 | −103.588 | −5.184 |  |
| Cr 59 | −3.90 | −108.772 | −103.588 | −5.184 |  |
| O 16 | −3.71 | −126.707 | −121.561 | −5.146 | yes |
| O 17 | −3.58 | −126.889 | −121.849 | −5.040 | yes |
| O 18 | −3.58 | −126.889 | −121.849 | −5.040 | yes |
| O 19 | −2.34 | −127.068 | −121.852 | −5.216 | yes |
| O 20 | −2.34 | −127.068 | −121.852 | −5.216 | yes |
| Cr 60 | −2.02 | −108.560 | −103.553 | −5.007 | yes |
| Cr 61 | −2.02 | −108.560 | −103.553 | −5.007 | yes |
| O 21 | −1.68 | −126.898 | −121.892 | −5.006 | yes |
| O 22 | −1.68 | −126.898 | −121.892 | −5.006 | yes |
| O 23 | −1.60 | −127.192 | −122.189 | −5.003 | yes |
| O 24 | −1.12 | −126.819 | −121.827 | −4.993 | yes |
| O 25 | −1.12 | −126.819 | −121.827 | −4.993 | yes |
| La 72 | −0.02 | −139.385 | −134.600 | −4.785 | yes |
| La 73 | −0.02 | −139.385 | −134.600 | −4.785 | yes |
| O 26 | 0.01 | −126.201 | −121.468 | −4.733 | yes |
| O 27 | 0.01 | −126.201 | −121.468 | −4.733 | yes |
| O 28 | 0.27 | −126.246 | −121.513 | −4.733 | yes |
| Cr 62 | 0.64 | −107.874 | −103.162 | −4.712 | yes |
| O 29 | 1.12 | −126.478 | −121.873 | −4.605 | yes |
| O 30 | 1.12 | −126.478 | −121.873 | −4.605 | yes |
| O 31 | 1.60 | −126.858 | −122.248 | −4.611 | yes |
| O 32 | 1.67 | −126.561 | −121.952 | −4.609 | yes |
| O 33 | 1.67 | −126.561 | −121.952 | −4.609 | yes |
| Cr 63 | 2.00 | −108.178 | −103.588 | −4.590 | yes |
| Cr 64 | 2.00 | −108.178 | −103.588 | −4.590 | yes |
| O 34 | 2.21 | −126.278 | −121.561 | −4.718 | yes |
| O 35 | 2.34 | −126.263 | −121.849 | −4.414 | yes |
| O 36 | 2.34 | −126.263 | −121.849 | −4.414 | yes |
| O 37 | 3.58 | −126.422 | −121.852 | −4.570 | yes |
| O 38 | 3.58 | −126.422 | −121.852 | −4.570 | yes |
| Cr 65 | 3.89 | −107.966 | −103.553 | −4.414 |  |
| Cr 66 | 3.89 | −107.966 | −103.553 | −4.414 |  |
| O 39 | 4.16 | −126.307 | −121.892 | −4.415 |  |
| O 40 | 4.16 | −126.307 | −121.892 | −4.415 |  |
| O 41 | 4.32 | −126.592 | −122.189 | −4.403 |  |
| O 42 | 4.82 | −126.243 | −121.827 | −4.417 |  |
| O 43 | 4.82 | −126.243 | −121.827 | −4.417 |  |
| O 44 | 5.89 | −125.826 | −121.468 | −4.359 |  |
| O 45 | 5.89 | −125.826 | −121.468 | −4.359 |  |
| La 74 | 5.93 | −139.012 | −134.600 | −4.412 |  |
| La 75 | 5.93 | −139.012 | −134.600 | −4.412 |  |
| O 46 | 6.50 | −125.849 | −121.513 | −4.336 |  |
| Cr 67 | 6.62 | −107.552 | −103.162 | −4.389 |  |
| O 47 | 6.93 | −125.546 | −121.873 | −3.673 |  |
| O 48 | 6.93 | −125.546 | −121.873 | −3.673 |  |
| O 49 | 7.43 | −125.932 | −122.248 | −3.684 |  |
| O 50 | 7.68 | −125.512 | −121.952 | −3.560 |  |
| O 51 | 7.68 | −125.512 | −121.952 | −3.560 |  |
| Cr 68 | 7.88 | −107.311 | −103.588 | −3.724 |  |
| Cr 69 | 7.88 | −107.311 | −103.588 | −3.724 |  |
| O 52 | 8.12 | −125.969 | −121.561 | −4.409 |  |
| O 53 | 9.37 | −125.856 | −121.852 | −4.004 |  |
| O 54 | 9.37 | −125.856 | −121.852 | −4.004 |  |

The 30 inner atoms' mean shift is −4.802 eV, with a scatter of 0.089 about a slope that, if it went on, would drop 0.96 eV from the middle to a side.

No band edges are taken from this face, since its two sides differ, and its middle holds a field of about 0.1 V/Å, in a slab 19 Å thick. Its own highest filled level lies 7.63 and 8.86 eV under the vacuum below and above.

### The (3 1 −1) face

The slab has 75 atoms in 3 repeats of the crystal, and as cut is 10.0 Å thick. No thicker one was run in DFT.

This is VASP's electrostatic energy of an electron, averaged over planes, on the slab's own zero. Each pair is a height above the slab's middle in Å and the energy in eV.

```
−12.30 3.792; −11.80 3.792; −11.30 3.792; −10.80 3.792; −10.30 3.792; −9.80 3.792; −9.30 3.791; −8.80 3.791; −8.30 3.790; −7.80 3.785; −7.30 3.750; −6.80 3.503; −6.30 2.612; −5.80 2.593; −5.30 −0.424; −4.80 −6.113; −4.30 −6.606; −3.80 −5.413; −3.30 −3.774; −2.80 −5.048; −2.30 −4.657; −1.80 −0.809; −1.30 −5.240; −0.80 −6.708; −0.30 −5.918; 0.20 −5.697; 0.70 −5.206; 1.20 −5.780; 1.70 −1.606; 2.20 −3.455; 2.70 −7.414; 3.20 −5.694; 3.70 −6.484; 4.20 −6.803; 4.70 −5.097; 5.20 −0.495; 5.70 2.958; 6.20 3.514; 6.70 3.598; 7.20 3.611; 7.70 3.613; 8.20 3.614; 8.70 3.614; 9.20 3.614; 9.70 3.614; 10.20 3.614; 10.70 3.614; 11.20 3.614; 11.70 3.614; 12.20 3.614
```

The vacuum level, read 1.5 Å from the cell's edge, is 3.792 eV below the slab and 3.614 above it. It changes by 0.000 eV over the next 0.7 Å inward.

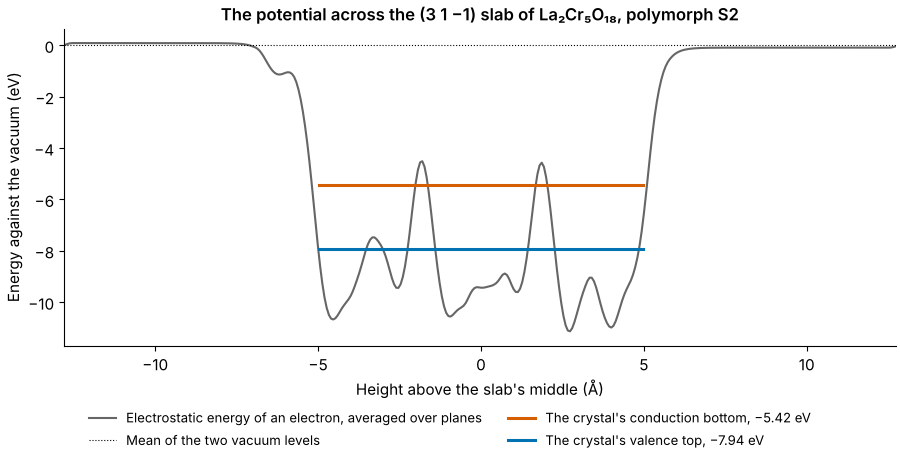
The potential across the (3 1 −1) slab in r²SCAN+rVV10, with the crystal's band edges placed on it.

VASP printed the potential at each atom's core, and the levels at the k-points of the slab's highest filled one and its lowest empty one:

```
 average (electrostatic) potential at core
       1-126.5740       2-126.3652       3-126.9511       4-126.6539       5-126.3494
       6-126.2617       7-126.2843       8-126.6351       9-126.9720      10-126.1324
      11-126.4167      12-126.0921      13-126.9604      14-126.7352      15-127.1641
      16-126.1457      17-126.3143      18-127.2624      19-126.9551      20-126.5307
      21-126.8448      22-127.3687      23-126.8015      24-127.1802      25-126.4171
      26-126.8684      27-127.0952      28-126.4404      29-127.1995      30-126.7577
      31-127.1168      32-126.9462      33-127.3549      34-126.7679      35-126.5036
      36-126.8851      37-127.2528      38-126.2532      39-126.3796      40-127.1038
      41-126.6158      42-126.8442      43-126.1542      44-126.2946      45-126.8610
      46-126.0645      47-126.9104      48-126.4913      49-126.4580      50-126.6446
      51-126.8923      52-126.8054      53-126.1422      54-126.4980      55-108.1427
      56-107.9524      57-107.8768      58-108.4435      59-108.6875      60-108.9284
      61-108.1235      62-108.4600      63-108.5787      64-108.8475      65-108.5922
      66-107.8453      67-108.2723      68-108.1033      69-108.2968      70-139.9002
      71-139.4102      72-139.4801      73-139.6006      74-139.4940      75-139.7368

 k-point     3 :       0.0000    0.5000    0.0000
  band No.  band energies     occupation 
    298      -3.9742      2.00000
    299      -3.9439      2.00000
    300      -3.8107      2.00000
    301      -1.7245      0.00000
    302      -1.6388      0.00000
    303      -1.5538      0.00000
```

The potential at each atom's core, in eV, is compared with that at the same site of the crystal. The atoms marked as inner give the shift between the two zeros, and the others show how far the face's influence reaches.

| Atom | Height (Å) | In the slab | In the crystal | Shift | Inner |
| --- | --- | --- | --- | --- | --- |
| O 1 | −6.29 | −126.574 | −121.952 | −4.622 |  |
| O 6 | −5.10 | −126.262 | −121.827 | −4.435 |  |
| Cr 55 | −4.95 | −108.143 | −103.553 | −4.590 |  |
| O 2 | −4.92 | −126.365 | −121.561 | −4.804 |  |
| O 3 | −4.78 | −126.951 | −121.852 | −5.099 |  |
| O 5 | −4.67 | −126.349 | −121.892 | −4.457 |  |
| O 4 | −4.66 | −126.654 | −122.189 | −4.465 |  |
| La 70 | −4.58 | −139.900 | −134.600 | −5.300 |  |
| O 7 | −4.47 | −126.284 | −121.468 | −4.816 |  |
| O 8 | −4.33 | −126.635 | −121.873 | −4.762 |  |
| O 10 | −4.11 | −126.132 | −121.468 | −4.665 |  |
| Cr 56 | −4.04 | −107.952 | −103.162 | −4.790 |  |
| O 9 | −3.89 | −126.972 | −121.852 | −5.120 |  |
| Cr 57 | −3.74 | −107.877 | −103.553 | −4.324 |  |
| O 11 | −3.72 | −126.417 | −121.849 | −4.568 |  |
| Cr 58 | −3.66 | −108.444 | −103.588 | −4.856 |  |
| O 12 | −3.30 | −126.092 | −121.827 | −4.266 |  |
| O 13 | −2.97 | −126.960 | −121.873 | −5.087 |  |
| O 14 | −2.95 | −126.735 | −121.952 | −4.783 |  |
| Cr 59 | −2.63 | −108.688 | −103.588 | −5.100 |  |
| La 71 | −2.52 | −139.410 | −134.600 | −4.810 |  |
| O 15 | −2.46 | −127.164 | −122.248 | −4.917 |  |
| O 17 | −2.45 | −126.314 | −121.513 | −4.801 |  |
| O 16 | −2.44 | −126.146 | −121.849 | −4.297 |  |
| O 18 | −2.35 | −127.262 | −121.892 | −5.370 |  |
| O 19 | −1.32 | −126.955 | −121.952 | −5.003 | yes |
| O 20 | −1.23 | −126.531 | −121.561 | −4.970 | yes |
| O 21 | −1.20 | −126.845 | −121.852 | −4.993 | yes |
| O 22 | −1.13 | −127.369 | −122.189 | −5.180 | yes |
| La 72 | −1.07 | −139.480 | −134.600 | −4.880 | yes |
| Cr 60 | −0.97 | −108.928 | −103.553 | −5.376 | yes |
| O 23 | −0.80 | −126.802 | −121.892 | −4.910 | yes |
| O 24 | −0.74 | −127.180 | −121.827 | −5.354 | yes |
| O 25 | −0.58 | −126.417 | −121.468 | −4.949 | yes |
| O 26 | −0.40 | −126.868 | −121.873 | −4.995 | yes |
| O 27 | −0.25 | −127.095 | −121.852 | −5.244 | yes |
| Cr 61 | −0.13 | −108.124 | −103.162 | −4.961 | yes |
| Cr 62 | −0.03 | −108.460 | −103.553 | −4.907 | yes |
| Cr 63 | 0.07 | −108.579 | −103.588 | −4.991 | yes |
| O 28 | 0.25 | −126.440 | −121.468 | −4.972 | yes |
| O 29 | 0.25 | −127.200 | −121.849 | −5.351 | yes |
| O 30 | 0.43 | −126.758 | −121.827 | −4.931 | yes |
| O 31 | 0.71 | −127.117 | −121.873 | −5.244 | yes |
| O 32 | 0.77 | −126.946 | −121.952 | −4.994 | yes |
| Cr 64 | 1.00 | −108.847 | −103.588 | −5.260 | yes |
| La 73 | 1.16 | −139.601 | −134.600 | −5.001 | yes |
| O 33 | 1.23 | −127.355 | −122.248 | −5.107 | yes |
| O 34 | 1.26 | −126.768 | −121.849 | −4.919 | yes |
| O 35 | 1.29 | −126.504 | −121.513 | −4.990 | yes |
| O 36 | 1.32 | −126.885 | −121.892 | −4.993 | yes |
| O 37 | 2.33 | −127.253 | −121.952 | −5.301 |  |
| O 39 | 2.47 | −126.380 | −121.852 | −4.528 |  |
| O 40 | 2.49 | −127.104 | −122.189 | −4.915 |  |
| O 45 | 2.56 | −126.861 | −121.852 | −5.009 |  |
| La 74 | 2.60 | −139.494 | −134.600 | −4.894 |  |
| Cr 65 | 2.66 | −108.592 | −103.553 | −5.039 |  |
| O 38 | 2.76 | −126.253 | −121.561 | −4.692 |  |
| O 41 | 2.91 | −126.616 | −121.892 | −4.724 |  |
| O 42 | 2.97 | −126.844 | −121.827 | −5.018 |  |
| O 43 | 3.04 | −126.154 | −121.468 | −4.686 |  |
| O 44 | 3.40 | −126.295 | −121.873 | −4.422 |  |
| Cr 67 | 3.68 | −108.272 | −103.553 | −4.719 |  |
| Cr 66 | 3.70 | −107.845 | −103.162 | −4.683 |  |
| Cr 68 | 3.78 | −108.103 | −103.588 | −4.516 |  |
| O 47 | 3.89 | −126.910 | −121.849 | −5.062 |  |
| O 46 | 3.91 | −126.064 | −121.468 | −4.597 |  |
| Cr 69 | 4.07 | −108.297 | −103.588 | −4.709 |  |
| O 54 | 4.18 | −126.498 | −121.892 | −4.606 |  |
| O 48 | 4.34 | −126.491 | −121.827 | −4.665 |  |
| La 75 | 4.57 | −139.737 | −134.600 | −5.137 |  |
| O 51 | 4.71 | −126.892 | −122.248 | −4.645 |  |
| O 50 | 4.72 | −126.645 | −121.952 | −4.692 |  |
| O 52 | 4.82 | −126.805 | −121.849 | −4.957 |  |
| O 49 | 4.94 | −126.458 | −121.873 | −4.585 |  |
| O 53 | 5.11 | −126.142 | −121.513 | −4.629 |  |

The 25 inner atoms' mean shift is −5.059 eV, with a scatter of 0.152 about a slope that, if it went on, would drop 0.03 eV from the middle to a side.

So the crystal's valence top lies at 0.825 + (−5.059) = −4.234 eV on the slab's zero. The ionisation energy is 3.703 − (−4.234) = 7.937 eV, as the mean of 8.03 below and 7.85 above. The electron affinity is that less the gap, 7.937 − 2.519 = 5.418 eV.

At each point of the relaxation the driver returned the mean vacuum level and the held cores' mean potential, in eV.

| Point | Vacuum | Cores | Difference |
| --- | --- | --- | --- |
| 1 | 3.750 | −124.325 | 128.075 |
| 2 | 3.705 | −124.241 | 127.946 |
| 3 | 3.703 | −124.242 | 127.945 |

For both energies the error in eV is 0.152 for the inner cores' scatter, 0.029 for the field inside, 0.001 for the last step of the relaxation and 0.001 for the mesh, which combine as √(0.152² + 0.029² + 0.001² + 0.001²) = 0.155, with the mesh's taken from (100). The slab's highest filled level lies 0.42 eV above the crystal's valence top. Within the atoms' spheres it is 96% O p, with 34% on the 44% of the atoms that lie within 2.5 Å of the outermost. The slab's lowest empty level lies 0.01 eV below the crystal's conduction bottom. Within the atoms' spheres it is 70% Cr d and 25% O p, with 8% on the 44% of the atoms that lie within 2.5 Å of the outermost.

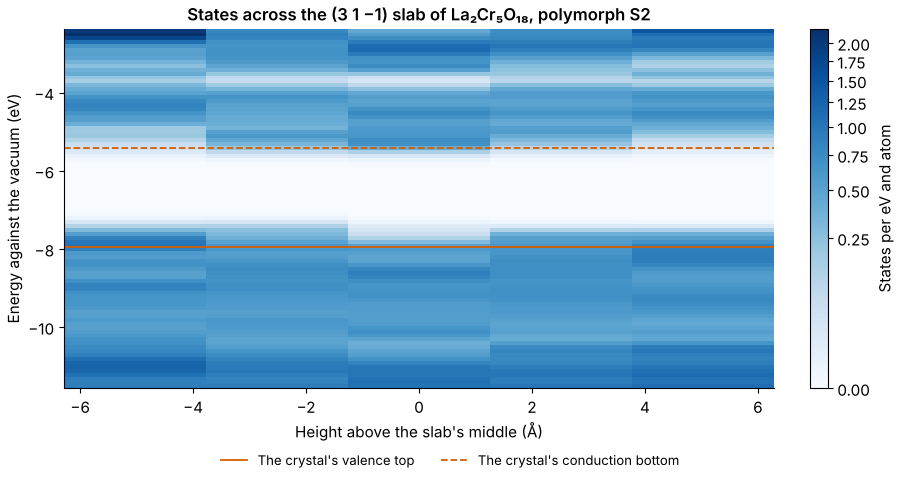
The density of states in slices across the (3 1 −1) slab in r²SCAN+rVV10, counting only what lies within the atoms' spheres, with each atom shared between its two nearest slices. It comes from a 2×2×1 mesh with each level broadened by a Gaussian of 0.1 eV, so edges are blurred and a wide band can show false dips. The colour scale is stretched at its low end, so that faint states show.

These are the states per eV and atom near the edges, by slices of height in Å. Energies are in eV from the crystal's valence top.

| Energy | −6.3 to −3.8 | −3.8 to −1.3 | −1.3 to 1.3 | 1.3 to 3.8 | 3.8 to 6.3 |
| --- | --- | --- | --- | --- | --- |
| −2.38 | 0.668 | 0.496 | 0.487 | 0.420 | 0.466 |
| −2.18 | 0.556 | 0.562 | 0.696 | 0.510 | 0.550 |
| −1.98 | 0.541 | 0.609 | 0.569 | 0.481 | 0.437 |
| −1.78 | 0.532 | 0.546 | 0.561 | 0.572 | 0.551 |
| −1.58 | 0.599 | 0.572 | 0.571 | 0.602 | 0.668 |
| −1.38 | 0.652 | 0.607 | 0.638 | 0.664 | 0.781 |
| −1.18 | 0.704 | 0.643 | 0.680 | 0.690 | 0.695 |
| −0.98 | 0.860 | 0.699 | 0.653 | 0.664 | 0.616 |
| −0.78 | 0.533 | 0.674 | 0.841 | 0.698 | 0.551 |
| −0.58 | 0.600 | 0.748 | 0.826 | 0.703 | 0.665 |
| −0.38 | 0.672 | 0.640 | 0.485 | 0.723 | 0.919 |
| −0.18 | 0.606 | 0.537 | 0.535 | 0.636 | 0.895 |
| 0.02 | 1.031 | 0.625 | 0.521 | 0.621 | 0.861 |
| 0.22 | 0.869 | 0.377 | 0.126 | 0.528 | 0.550 |
| 0.42 | 0.295 | 0.262 | 0.027 | 0.122 | 0.130 |
| 0.62 | 0.024 | 0.029 | 0.002 | 0.001 | 0.001 |
| 0.82 | 0.000 | 0.000 | 0.000 | 0.000 | 0.000 |
| 1.02 | 0.000 | 0.000 | 0.000 | 0.000 | 0.000 |
| 1.22 | 0.000 | 0.000 | 0.000 | 0.000 | 0.000 |
| 1.42 | 0.000 | 0.000 | 0.000 | 0.000 | 0.000 |
| 1.62 | 0.000 | 0.000 | 0.000 | 0.000 | 0.000 |
| 1.82 | 0.000 | 0.000 | 0.000 | 0.000 | 0.000 |
| 2.02 | 0.000 | 0.000 | 0.000 | 0.000 | 0.000 |
| 2.22 | 0.000 | 0.001 | 0.002 | 0.000 | 0.000 |
| 2.42 | 0.016 | 0.085 | 0.140 | 0.030 | 0.006 |
| 2.62 | 0.060 | 0.330 | 0.684 | 0.223 | 0.041 |
| 2.82 | 0.204 | 0.613 | 0.614 | 0.411 | 0.163 |
| 3.02 | 0.201 | 0.352 | 0.595 | 0.540 | 0.370 |
| 3.22 | 0.537 | 0.428 | 0.527 | 0.446 | 0.571 |
| 3.42 | 0.671 | 0.477 | 0.768 | 0.648 | 0.762 |
| 3.62 | 0.846 | 0.512 | 0.527 | 0.489 | 0.544 |
| 3.82 | 0.674 | 0.662 | 0.546 | 0.571 | 0.679 |
| 4.02 | 0.414 | 0.335 | 0.248 | 0.461 | 0.408 |
| 4.22 | 0.151 | 0.071 | 0.024 | 0.103 | 0.105 |
| 4.42 | 0.416 | 0.216 | 0.219 | 0.208 | 0.366 |
| 4.62 | 0.261 | 0.489 | 0.740 | 0.283 | 0.135 |
| 4.82 | 0.497 | 0.670 | 0.684 | 0.518 | 0.318 |

### The (021) face

The slab has 75 atoms in 3 repeats of the crystal, and as cut is 13.4 Å thick. No thicker one was run in DFT.

This is VASP's electrostatic energy of an electron, averaged over planes, on the slab's own zero. Each pair is a height above the slab's middle in Å and the energy in eV.

```
−14.02 3.397; −13.52 3.397; −13.02 3.397; −12.52 3.398; −12.02 3.398; −11.52 3.398; −11.02 3.399; −10.52 3.400; −10.02 3.400; −9.52 3.401; −9.02 3.400; −8.52 3.396; −8.02 3.365; −7.52 3.140; −7.02 2.242; −6.52 2.434; −6.02 0.842; −5.52 −1.101; −5.02 −0.862; −4.52 −4.142; −4.02 −8.988; −3.52 −9.719; −3.02 −7.365; −2.52 −3.483; −2.02 −4.781; −1.52 −2.727; −1.02 −4.027; −0.52 −7.250; −0.02 −8.680; 0.48 −9.686; 0.98 −5.971; 1.48 −3.251; 1.98 −4.139; 2.48 −1.997; 2.98 −5.211; 3.48 −7.093; 3.98 −9.862; 4.48 −6.219; 4.98 −2.529; 5.48 −1.384; 5.98 1.749; 6.48 3.183; 6.98 2.847; 7.48 3.642; 7.98 3.967; 8.48 4.010; 8.98 4.017; 9.48 4.019; 9.98 4.019; 10.48 4.019; 10.98 4.019; 11.48 4.019; 11.98 4.019; 12.48 4.019; 12.98 4.019; 13.48 4.018; 13.98 4.018
```

The vacuum level, read 1.5 Å from the cell's edge, is 3.397 eV below the slab and 4.019 above it. It changes by 0.001 eV over the next 0.7 Å inward.

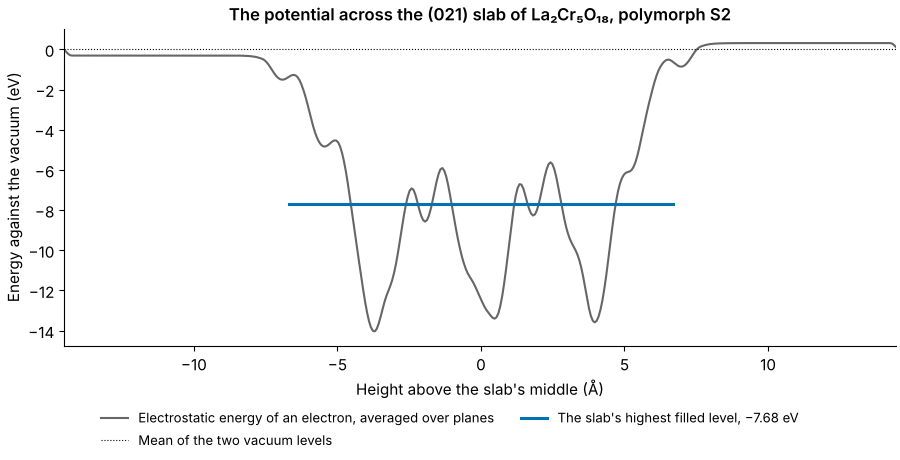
The potential across the (021) slab in r²SCAN+rVV10, with the slab's own highest filled level. The step at the cell's edge is the dipole correction.

VASP printed the potential at each atom's core, and the levels at the k-points of the slab's highest filled one and its lowest empty one:

```
 average (electrostatic) potential at core
       1-127.0097       2-127.0100       3-127.6482       4-127.0604       5-127.6369
       6-126.6867       7-127.4288       8-127.4181       9-127.4460      10-127.5041
      11-127.6417      12-126.9354      13-127.8565      14-127.2074      15-127.9510
      16-127.1525      17-127.6493      18-127.5158      19-127.8819      20-128.0130
      21-127.4934      22-127.7495      23-128.1205      24-127.8457      25-128.0302
      26-127.8782      27-127.7309      28-127.6711      29-127.6736      30-127.4465
      31-127.3978      32-127.5125      33-128.1697      34-127.4212      35-127.6704
      36-127.6504      37-127.3458      38-127.0993      39-126.5431      40-127.7490
      41-127.4632      42-127.2603      43-127.0541      44-127.1008      45-126.9469
      46-126.9059      47-126.2347      48-126.3809      49-126.7104      50-127.1917
      51-126.5216      52-126.5328      53-127.1496      54-126.4948      55-108.5260
      56-109.1672      57-109.2966      58-108.7894      59-109.3923      60-109.5904
      61-109.6594      62-109.3703      63-109.1105      64-109.3900      65-109.0572
      66-108.8805      67-108.6610      68-108.2540      69-108.0159      70-140.6527
      71-140.5149      72-140.4879      73-140.2421      74-140.3982      75-139.9327

 k-point     1 :       0.0000    0.0000    0.0000
  band No.  band energies     occupation 
    298      -4.4288      2.00000
    299      -4.3343      2.00000
    300      -3.9706      2.00000
    301      -2.5046      0.00000
    302      -2.3223      0.00000
    303      -2.2578      0.00000
```

The potential at each atom's core, in eV, is compared with that at the same site of the crystal. The atoms marked as inner give the shift between the two zeros, and the others show how far the face's influence reaches.

| Atom | Height (Å) | In the slab | In the crystal | Shift | Inner |
| --- | --- | --- | --- | --- | --- |
| O 1 | −6.98 | −127.010 | −121.892 | −5.118 |  |
| O 2 | −5.76 | −127.010 | −121.849 | −5.161 |  |
| Cr 55 | −5.61 | −108.526 | −103.553 | −4.973 |  |
| O 3 | −5.50 | −127.648 | −121.873 | −5.775 |  |
| O 6 | −5.12 | −126.687 | −121.827 | −4.860 |  |
| O 4 | −4.55 | −127.060 | −121.468 | −5.593 |  |
| O 5 | −4.42 | −127.637 | −122.189 | −5.448 |  |
| O 7 | −4.15 | −127.429 | −121.952 | −5.477 |  |
| Cr 56 | −4.13 | −109.167 | −103.588 | −5.579 |  |
| La 70 | −4.02 | −140.653 | −134.600 | −6.053 |  |
| O 9 | −3.87 | −127.446 | −121.892 | −5.554 |  |
| O 8 | −3.85 | −127.418 | −121.852 | −5.566 |  |
| O 12 | −3.78 | −126.935 | −121.468 | −5.468 |  |
| O 10 | −3.64 | −127.504 | −121.849 | −5.655 |  |
| Cr 57 | −3.45 | −109.297 | −103.553 | −5.744 |  |
| Cr 58 | −3.42 | −108.789 | −103.162 | −5.627 |  |
| O 11 | −3.28 | −127.642 | −121.873 | −5.769 |  |
| La 71 | −3.25 | −140.515 | −134.600 | −5.915 |  |
| O 13 | −2.94 | −127.856 | −121.892 | −5.965 |  |
| O 14 | −2.90 | −127.207 | −121.561 | −5.647 |  |
| O 15 | −2.85 | −127.951 | −122.248 | −5.703 |  |
| Cr 59 | −2.23 | −109.392 | −103.588 | −5.805 | yes |
| O 16 | −2.19 | −127.153 | −121.513 | −5.639 | yes |
| O 17 | −2.00 | −127.649 | −121.852 | −5.798 | yes |
| O 18 | −1.91 | −127.516 | −121.827 | −5.689 | yes |
| O 19 | −1.80 | −127.882 | −121.849 | −6.033 | yes |
| O 20 | −1.80 | −128.013 | −121.873 | −6.140 | yes |
| Cr 60 | −1.54 | −109.590 | −103.553 | −6.038 | yes |
| O 21 | −1.01 | −127.493 | −121.468 | −6.025 | yes |
| O 22 | −0.84 | −127.749 | −121.952 | −5.797 | yes |
| O 23 | −0.80 | −128.120 | −122.189 | −5.931 | yes |
| O 24 | −0.55 | −127.846 | −121.827 | −6.019 | yes |
| La 72 | −0.38 | −140.488 | −134.600 | −5.888 | yes |
| Cr 61 | −0.38 | −109.659 | −103.588 | −6.072 | yes |
| O 25 | −0.31 | −128.030 | −121.952 | −6.078 | yes |
| O 26 | −0.18 | −127.878 | −121.852 | −6.027 | yes |
| O 27 | 0.25 | −127.731 | −121.892 | −5.839 | yes |
| O 28 | 0.28 | −127.671 | −121.849 | −5.822 | yes |
| Cr 62 | 0.42 | −109.370 | −103.553 | −5.817 | yes |
| La 73 | 0.45 | −140.242 | −134.600 | −5.642 | yes |
| Cr 63 | 0.48 | −109.111 | −103.162 | −5.948 | yes |
| O 29 | 0.49 | −127.674 | −121.873 | −5.800 | yes |
| O 30 | 0.69 | −127.447 | −121.468 | −5.979 | yes |
| O 31 | 0.84 | −127.398 | −121.892 | −5.506 | yes |
| O 32 | 0.85 | −127.513 | −121.561 | −5.952 | yes |
| O 33 | 0.92 | −128.170 | −122.248 | −5.922 | yes |
| Cr 64 | 1.54 | −109.390 | −103.588 | −5.802 | yes |
| O 34 | 1.58 | −127.421 | −121.513 | −5.908 | yes |
| O 35 | 1.77 | −127.670 | −121.852 | −5.819 | yes |
| O 36 | 1.86 | −127.650 | −121.827 | −5.824 | yes |
| O 37 | 1.97 | −127.346 | −121.849 | −5.497 | yes |
| O 38 | 1.98 | −127.099 | −121.873 | −5.226 | yes |
| Cr 65 | 2.23 | −109.057 | −103.553 | −5.504 | yes |
| O 39 | 2.72 | −126.543 | −121.468 | −5.075 |  |
| O 40 | 2.94 | −127.749 | −121.952 | −5.797 |  |
| O 41 | 3.00 | −127.463 | −122.189 | −5.274 |  |
| O 42 | 3.21 | −127.260 | −121.827 | −5.434 |  |
| La 74 | 3.32 | −140.398 | −134.600 | −5.798 |  |
| Cr 66 | 3.51 | −108.880 | −103.588 | −5.293 |  |
| O 44 | 3.70 | −127.101 | −121.852 | −5.249 |  |
| O 43 | 3.85 | −127.054 | −121.952 | −5.102 |  |
| O 46 | 3.99 | −126.906 | −121.849 | −5.057 |  |
| O 45 | 4.04 | −126.947 | −121.892 | −5.055 |  |
| La 75 | 4.11 | −139.933 | −134.600 | −5.333 |  |
| O 48 | 4.15 | −126.381 | −121.468 | −4.913 |  |
| Cr 68 | 4.19 | −108.254 | −103.162 | −5.092 |  |
| Cr 67 | 4.20 | −108.661 | −103.553 | −5.108 |  |
| O 49 | 4.51 | −126.710 | −121.561 | −5.150 |  |
| O 50 | 4.54 | −127.192 | −122.248 | −4.944 |  |
| O 47 | 5.08 | −126.235 | −121.873 | −4.362 |  |
| O 52 | 5.23 | −126.533 | −121.852 | −4.681 |  |
| O 51 | 5.26 | −126.522 | −121.513 | −5.008 |  |
| Cr 69 | 5.50 | −108.016 | −103.588 | −4.428 |  |
| O 53 | 5.63 | −127.150 | −121.827 | −5.323 |  |
| O 54 | 7.02 | −126.495 | −121.952 | −4.543 |  |

The 32 inner atoms' mean shift is −5.837 eV, with a scatter of 0.181 about a slope that, if it went on, would drop 0.42 eV from the middle to a side.

No band edges are taken from this face, since its two sides differ, and its middle holds a field of about 0.06 V/Å, in a slab 13 Å thick. Its own highest filled level lies 7.37 and 7.99 eV under the vacuum below and above.

### The hybrid's correction

A semilocal functional usually puts a crystal's filled levels too high and its gap too narrow. The effect of the hybrid HSE06 is found on a thin slab of 25 atoms cut on (100) and relaxed in PET-MAD, and on the crystal. Each is run in both functionals at one geometry, cutoff (500 eV) and mesh, so that those errors cancel. The slab gives the move of the valence top against the vacuum, and the crystal the change of the gap.

The thin slab in r²SCAN+rVV10, with its cycles, its levels at the two edges and its planar average:

```
       N       E                     dE             d eps       ncg     rms          rms(c)
DAV:   1    -0.299970469026E+03   -0.29997E+03   -0.73174E+00  2970   0.443E+01    0.117E+01
DAV:   2    -0.298176806211E+03    0.17937E+01   -0.43719E+00  3060   0.418E+01    0.471E+00
DAV:   3    -0.298103041432E+03    0.73765E-01   -0.59518E-01  3240   0.118E+01    0.235E+00
DAV:   4    -0.298089342582E+03    0.13699E-01   -0.73034E-02  3195   0.247E+00    0.152E+00
DAV:   5    -0.298084579056E+03    0.47635E-02   -0.26512E-02  3075   0.172E+00    0.451E-01
DAV:   6    -0.298085009880E+03   -0.43082E-03   -0.76744E-03  3150   0.900E-01    0.261E-01
DAV:   7    -0.298085049192E+03   -0.39312E-04   -0.75312E-04  3105   0.291E-01    0.253E-01
DAV:   8    -0.298084865239E+03    0.18395E-03   -0.26285E-04  2925   0.178E-01    0.203E-01
DAV:   9    -0.298085308817E+03   -0.44358E-03   -0.86637E-04  3060   0.233E-01    0.483E-02
DAV:  10    -0.298085507755E+03   -0.19894E-03   -0.20931E-04  2970   0.112E-01    0.298E-02
DAV:  11    -0.298085610616E+03   -0.10286E-03   -0.54789E-05  1980   0.755E-02    0.269E-02
DAV:  12    -0.298085723746E+03   -0.11313E-03   -0.87601E-05  2385   0.911E-02    0.145E-02
DAV:  13    -0.298085953624E+03   -0.22988E-03   -0.14924E-04  2640   0.939E-02    0.152E-02
DAV:  14    -0.298085989130E+03   -0.35507E-04   -0.59176E-05  2070   0.611E-02    0.101E-02
DAV:  15    -0.298086012918E+03   -0.23788E-04   -0.86634E-05  2310   0.559E-02    0.764E-03
DAV:  16    -0.298085965819E+03    0.47099E-04   -0.10353E-05  1545   0.545E-02    0.719E-03
DAV:  17    -0.298086026886E+03   -0.61067E-04   -0.53642E-05  2475   0.413E-02    0.834E-03
DAV:  18    -0.298086080822E+03   -0.53936E-04   -0.38272E-06  1380   0.402E-02    0.463E-03
DAV:  19    -0.298086070510E+03    0.10313E-04   -0.59475E-06  1530   0.315E-02    0.448E-03
DAV:  20    -0.298086149083E+03   -0.78573E-04   -0.37899E-06  1425   0.309E-02    0.175E-03
DAV:  21    -0.298086224186E+03   -0.75104E-04   -0.43003E-06  1395   0.284E-02    0.358E-03
DAV:  22    -0.298086239245E+03   -0.15058E-04   -0.28305E-06  1350   0.333E-02    0.174E-03
DAV:  23    -0.298086237948E+03    0.12964E-05   -0.32115E-06  1350   0.258E-02
   1 F= -.29808624E+03 E0= -.29808624E+03  d E =-.707622E-19

 k-point     4 :       0.0000    0.5000    0.0000
  band No.  band energies     occupation 
     98      -6.1554      2.00000
     99      -6.1359      2.00000
    100      -6.0693      2.00000
    101      -3.2764      0.00000
    102      -3.1908      0.00000
    103      -3.0807      0.00000

 k-point     6 :       0.5000    0.5000    0.0000
  band No.  band energies     occupation 
     98      -6.3438      2.00000
     99      -6.1941      2.00000
    100      -6.1892      2.00000
    101      -3.3063      0.00000
    102      -3.1418      0.00000
    103      -3.0332      0.00000

−10.90 2.415; −10.40 2.415; −9.90 2.415; −9.40 2.415; −8.90 2.416; −8.40 2.416; −7.90 2.416; −7.40 2.416; −6.90 2.417; −6.40 2.417; −5.90 2.417; −5.40 2.413; −4.90 2.389; −4.40 2.215; −3.90 0.776; −3.40 −1.023; −2.90 0.119; −2.40 −3.094; −1.90 −7.606; −1.40 −5.511; −0.90 −4.755; −0.40 −8.576; 0.10 −13.681; 0.60 −9.140; 1.10 −6.426; 1.60 −7.241; 2.10 −7.643; 2.60 −1.602; 3.10 0.390; 3.60 −0.601; 4.10 2.100; 4.60 2.663; 5.10 2.740; 5.60 2.751; 6.10 2.753; 6.60 2.753; 7.10 2.753; 7.60 2.753; 8.10 2.753; 8.60 2.753; 9.10 2.753; 9.60 2.752; 10.10 2.752; 10.60 2.752; 11.10 2.752
```

The crystal in r²SCAN+rVV10:

```
       N       E                     dE             d eps       ncg     rms          rms(c)
DAV:   1    -0.301711190726E+03   -0.30171E+03   -0.57962E+00  4500   0.299E+01    0.660E+00
DAV:   2    -0.302679530213E+03   -0.96834E+00   -0.39943E+00  4230   0.476E+01    0.117E+01
DAV:   3    -0.301205927279E+03    0.14736E+01   -0.16891E+00  4710   0.336E+01    0.272E+00
DAV:   4    -0.301233035433E+03   -0.27108E-01   -0.36869E-01  4725   0.592E+00    0.172E+00
DAV:   5    -0.301224511909E+03    0.85235E-02   -0.93512E-02  4845   0.500E+00    0.705E-01
DAV:   6    -0.301219857978E+03    0.46539E-02   -0.18462E-02  4815   0.205E+00    0.495E-01
DAV:   7    -0.301219453760E+03    0.40422E-03   -0.39574E-03  4755   0.902E-01    0.357E-01
DAV:   8    -0.301219531791E+03   -0.78031E-04   -0.92185E-04  4410   0.218E-01    0.270E-01
DAV:   9    -0.301219678443E+03   -0.14665E-03   -0.36851E-04  4560   0.334E-01    0.177E-01
DAV:  10    -0.301219577035E+03    0.10141E-03   -0.34179E-04  4365   0.368E-01    0.862E-02
DAV:  11    -0.301219583996E+03   -0.69614E-05   -0.80526E-05  3750   0.108E-01    0.605E-02
DAV:  12    -0.301219574762E+03    0.92338E-05   -0.17051E-05  2655   0.509E-02    0.342E-02
DAV:  13    -0.301219586962E+03   -0.12199E-04   -0.18242E-05  2460   0.506E-02    0.153E-02
DAV:  14    -0.301219585619E+03    0.13422E-05   -0.81199E-06  2070   0.450E-02
   1 F= -.30121959E+03 E0= -.30121959E+03  d E =-.297790E-16

 k-point     7 :       0.0000    0.5000    0.5000
  band No.  band energies     occupation 
     98       0.6811      2.00000
     99       0.7595      2.00000
    100       0.8288      2.00000
    101       3.6103      0.00000
    102       3.6437      0.00000
    103       3.6520      0.00000

 k-point     9 :       0.5000    0.5000    0.5000
  band No.  band energies     occupation 
     98       0.5637      2.00000
     99       0.7642      2.00000
    100       0.7750      2.00000
    101       3.3487      0.00000
    102       3.8134      0.00000
    103       3.8217      0.00000
```

The thin slab in HSE06, with its cycles, its levels at the two edges and its planar average:

```
       N       E                     dE             d eps       ncg     rms          rms(c)
DAV:   1    -0.254874062927E+03   -0.25487E+03   -0.81824E+00  3060   0.544E+01    0.794E+00
DAV:   2    -0.253886338521E+03    0.98772E+00   -0.27532E+00  3105   0.288E+01    0.303E+00
DAV:   3    -0.254167770146E+03   -0.28143E+00   -0.56223E-01  3240   0.792E+00    0.401E+00
DAV:   4    -0.254193343395E+03   -0.25573E-01   -0.78803E-02  3240   0.260E+00    0.433E+00
DAV:   5    -0.254052315159E+03    0.14103E+00   -0.97605E-02  2805   0.730E+00    0.330E+00
DAV:   6    -0.254112824277E+03   -0.60509E-01   -0.38779E-02  3240   0.193E+00    0.330E+00
DAV:   7    -0.265941530667E+03   -0.11829E+02   -0.19245E+01  3030   0.802E+01    0.269E+01
DAV:   8    -0.259957549126E+03    0.59840E+01   -0.39044E+00  3165   0.198E+01    0.230E+01
DAV:   9    -0.260334808501E+03   -0.37726E+00   -0.39972E-01  3210   0.550E+00    0.234E+01
DAV:  10    -0.258897974132E+03    0.14368E+01   -0.87582E-02  3150   0.526E+00    0.219E+01
DAV:  11    -0.259288535449E+03   -0.39056E+00   -0.14579E-02  3105   0.111E+00    0.219E+01
DAV:  12    -0.256445030015E+03    0.28435E+01   -0.43711E-01  3150   0.120E+01    0.180E+01
DAV:  13    -0.253024865885E+03    0.34202E+01   -0.28501E+00  3225   0.281E+01    0.824E+00
DAV:  14    -0.253822858626E+03   -0.79799E+00   -0.10477E+00  3240   0.120E+01    0.431E+00
DAV:  15    -0.253999904719E+03   -0.17705E+00   -0.50845E-01  3240   0.962E+00    0.230E+00
DAV:  16    -0.254096859247E+03   -0.96955E-01   -0.33459E-01  3225   0.420E+00    0.247E+00
DAV:  17    -0.254084564385E+03    0.12295E-01   -0.46376E-02  3240   0.155E+00    0.230E+00
DAV:  18    -0.254045609436E+03    0.38955E-01   -0.29806E-02  3150   0.284E+00    0.166E+00
DAV:  19    -0.254055523639E+03   -0.99142E-02   -0.17522E-02  3210   0.126E+00    0.143E+00
DAV:  20    -0.254076793034E+03   -0.21269E-01   -0.26855E-02  3090   0.360E+00    0.197E+00
DAV:  21    -0.254153118784E+03   -0.76326E-01   -0.61478E-02  3225   0.375E+00    0.318E+00
DAV:  22    -0.254139645405E+03    0.13473E-01   -0.11367E-02  3135   0.107E+00    0.334E+00
DAV:  23    -0.254134636036E+03    0.50094E-02   -0.13662E-03  3225   0.302E-01    0.341E+00
DAV:  24    -0.254081884176E+03    0.52752E-01   -0.57300E-03  3060   0.179E+00    0.286E+00
DAV:  25    -0.254030323397E+03    0.51561E-01   -0.36795E-02  3195   0.369E+00    0.175E+00
DAV:  26    -0.254044908993E+03   -0.14586E-01   -0.24375E-02  3225   0.186E+00    0.146E+00
DAV:  27    -0.254051126972E+03   -0.62180E-02   -0.62123E-03  3240   0.996E-01    0.133E+00
DAV:  28    -0.254053209946E+03   -0.20830E-02   -0.21733E-03  3225   0.428E-01    0.135E+00
DAV:  29    -0.254053971815E+03   -0.76187E-03   -0.41315E-04  2970   0.218E-01    0.135E+00
DAV:  30    -0.254053995149E+03   -0.23334E-04   -0.15294E-04  3090   0.960E-02    0.136E+00
DAV:  31    -0.254054098215E+03   -0.10307E-03   -0.27027E-05  2205   0.508E-02    0.136E+00
DAV:  32    -0.254053964548E+03    0.13367E-03   -0.14649E-05  1965   0.372E-02    0.136E+00
DAV:  33    -0.254053123273E+03    0.84128E-03   -0.68310E-05  2730   0.153E-01    0.134E+00
DAV:  34    -0.254051762906E+03    0.13604E-02   -0.40444E-04  3225   0.365E-01    0.128E+00
DAV:  35    -0.254050826931E+03    0.93598E-03   -0.34963E-04  3240   0.340E-01    0.120E+00
DAV:  36    -0.254050213224E+03    0.61371E-03   -0.47290E-04  3150   0.359E-01    0.111E+00
DAV:  37    -0.254049757620E+03    0.45560E-03   -0.37516E-04  3045   0.189E-01    0.104E+00
DAV:  38    -0.254049666327E+03    0.91293E-04   -0.10049E-04  2955   0.193E-01    0.102E+00
DAV:  39    -0.254049234192E+03    0.43213E-03   -0.41091E-04  3105   0.362E-01    0.972E-01
DAV:  40    -0.254048831224E+03    0.40297E-03   -0.17658E-04  3075   0.105E-01    0.935E-01
DAV:  41    -0.254048005551E+03    0.82567E-03   -0.84823E-05  3015   0.165E-01    0.890E-01
DAV:  42    -0.254047039386E+03    0.96616E-03   -0.38697E-04  3240   0.243E-01    0.798E-01
DAV:  43    -0.254045990072E+03    0.10493E-02   -0.75328E-04  3240   0.200E-01    0.638E-01
DAV:  44    -0.254045394669E+03    0.59540E-03   -0.89605E-04  3060   0.237E-01    0.476E-01
DAV:  45    -0.254045167734E+03    0.22693E-03   -0.57531E-04  3240   0.177E-01    0.358E-01
DAV:  46    -0.254045112578E+03    0.55157E-04   -0.21891E-04  2970   0.102E-01    0.314E-01
DAV:  47    -0.254044390751E+03    0.72183E-03   -0.16110E-03  3165   0.758E-01    0.179E-01
DAV:  48    -0.254045060516E+03   -0.66976E-03   -0.91724E-04  3240   0.290E-01    0.241E-01
DAV:  49    -0.254045171629E+03   -0.11111E-03   -0.15342E-04  2865   0.124E-01    0.265E-01
DAV:  50    -0.254045540210E+03   -0.36858E-03   -0.10951E-04  2595   0.149E-01    0.324E-01
DAV:  51    -0.254045395556E+03    0.14465E-03   -0.26889E-05  2730   0.505E-02    0.332E-01
DAV:  52    -0.254044215885E+03    0.11797E-02   -0.73024E-04  3150   0.550E-01    0.126E-01
DAV:  53    -0.254044534004E+03   -0.31812E-03   -0.32086E-04  3225   0.188E-01    0.118E-01
DAV:  54    -0.254044776128E+03   -0.24212E-03   -0.84848E-05  3120   0.125E-01    0.159E-01
DAV:  55    -0.254045022388E+03   -0.24626E-03   -0.15582E-04  2970   0.148E-01    0.218E-01
DAV:  56    -0.254045278316E+03   -0.25593E-03   -0.10368E-04  2835   0.151E-01    0.273E-01
DAV:  57    -0.254045216690E+03    0.61626E-04   -0.22603E-05  2475   0.579E-02    0.285E-01
DAV:  58    -0.254044409390E+03    0.80730E-03   -0.27405E-04  3240   0.300E-01    0.180E-01
DAV:  59    -0.254044377995E+03    0.31395E-04   -0.69510E-04  3240   0.317E-01    0.966E-02
DAV:  60    -0.254044567066E+03   -0.18907E-03   -0.18487E-04  3060   0.124E-01    0.921E-02
DAV:  61    -0.254044556588E+03    0.10478E-04   -0.19649E-05  2295   0.906E-02    0.756E-02
DAV:  62    -0.254044562016E+03   -0.54284E-05   -0.57214E-06  1590   0.609E-02    0.685E-02
DAV:  63    -0.254044570000E+03   -0.79840E-05   -0.97609E-06  1755   0.310E-02    0.626E-02
DAV:  64    -0.254044572897E+03   -0.28969E-05   -0.21299E-06  1260   0.284E-02    0.610E-02
DAV:  65    -0.254044573818E+03   -0.92077E-06   -0.97450E-06  1710   0.342E-02
   1 F= -.25404457E+03 E0= -.25404457E+03  d E =-.194076E-39

 k-point     4 :       0.0000    0.5000    0.0000
  band No.  band energies     occupation 
     98      -6.9190      2.00000
     99      -6.9067      2.00000
    100      -6.7966      2.00000
    101      -2.8718      0.00000
    102      -2.7762      0.00000
    103      -2.6553      0.00000

 k-point     6 :       0.5000    0.5000    0.0000
  band No.  band energies     occupation 
     98      -7.0621      2.00000
     99      -6.9680      2.00000
    100      -6.9480      2.00000
    101      -2.9036      0.00000
    102      -2.7245      0.00000
    103      -2.5937      0.00000

−10.90 2.428; −10.40 2.428; −9.90 2.428; −9.40 2.428; −8.90 2.428; −8.40 2.428; −7.90 2.428; −7.40 2.428; −6.90 2.428; −6.40 2.428; −5.90 2.427; −5.40 2.423; −4.90 2.398; −4.40 2.221; −3.90 0.779; −3.40 −1.024; −2.90 0.121; −2.40 −3.122; −1.90 −7.649; −1.40 −5.530; −0.90 −4.767; −0.40 −8.598; 0.10 −13.727; 0.60 −9.180; 1.10 −6.450; 1.60 −7.273; 2.10 −7.690; 2.60 −1.618; 3.10 0.391; 3.60 −0.603; 4.10 2.105; 4.60 2.670; 5.10 2.750; 5.60 2.762; 6.10 2.764; 6.60 2.764; 7.10 2.764; 7.60 2.764; 8.10 2.764; 8.60 2.764; 9.10 2.764; 9.60 2.764; 10.10 2.764; 10.60 2.764; 11.10 2.764
```

The crystal in HSE06:

```
       N       E                     dE             d eps       ncg     rms          rms(c)
DAV:   1    -0.256706436521E+03   -0.25671E+03   -0.79422E+00  4230   0.582E+01    0.933E+00
DAV:   2    -0.255212475030E+03    0.14940E+01   -0.34840E+00  4380   0.365E+01    0.303E+00
DAV:   3    -0.255696283964E+03   -0.48381E+00   -0.98083E-01  4860   0.966E+00    0.475E+00
DAV:   4    -0.255919627686E+03   -0.22334E+00   -0.18782E-01  4860   0.613E+00    0.648E+00
DAV:   5    -0.256082143794E+03   -0.16252E+00   -0.82365E-02  4860   0.427E+00    0.793E+00
DAV:   6    -0.255845546267E+03    0.23660E+00   -0.28584E-02  4545   0.263E+00    0.683E+00
DAV:   7    -0.255349486364E+03    0.49606E+00   -0.51028E-01  4665   0.128E+01    0.278E+00
DAV:   8    -0.255524171028E+03   -0.17468E+00   -0.17008E-01  4845   0.419E+00    0.259E+00
DAV:   9    -0.255546068614E+03   -0.21898E-01   -0.18508E-02  4140   0.253E+00    0.202E+00
DAV:  10    -0.255550608624E+03   -0.45400E-02   -0.19488E-02  4845   0.103E+00    0.179E+00
DAV:  11    -0.255578190251E+03   -0.27582E-01   -0.21594E-02  4785   0.191E+00    0.219E+00
DAV:  12    -0.255575713456E+03    0.24768E-02   -0.75214E-03  4755   0.691E-01    0.224E+00
DAV:  13    -0.255569402608E+03    0.63108E-02   -0.78203E-04  4770   0.257E-01    0.221E+00
DAV:  14    -0.255574109909E+03   -0.47073E-02   -0.28812E-04  4845   0.219E-01    0.230E+00
DAV:  15    -0.255553817193E+03    0.20293E-01   -0.16173E-03  4740   0.862E-01    0.193E+00
DAV:  16    -0.255558605067E+03   -0.47879E-02   -0.19721E-03  4725   0.534E-01    0.190E+00
DAV:  17    -0.255551930924E+03    0.66741E-02   -0.12433E-03  4710   0.484E-01    0.173E+00
DAV:  18    -0.255551131090E+03    0.79983E-03   -0.38447E-04  4695   0.234E-01    0.164E+00
DAV:  19    -0.255552957636E+03   -0.18265E-02   -0.41092E-05  3885   0.861E-02    0.165E+00
DAV:  20    -0.255558211897E+03   -0.52543E-02   -0.34624E-04  4785   0.328E-01    0.176E+00
DAV:  21    -0.255548821563E+03    0.93903E-02   -0.21916E-03  4740   0.484E-01    0.160E+00
DAV:  22    -0.255531139087E+03    0.17682E-01   -0.11228E-02  4845   0.147E+00    0.101E+00
DAV:  23    -0.255529193664E+03    0.19454E-02   -0.85390E-03  4830   0.143E+00    0.474E-01
DAV:  24    -0.255531385740E+03   -0.21921E-02   -0.24835E-03  4860   0.758E-01    0.234E-01
DAV:  25    -0.255531856442E+03   -0.47070E-03   -0.94556E-04  4395   0.434E-01    0.134E-01
DAV:  26    -0.255532304789E+03   -0.44835E-03   -0.21688E-04  4260   0.185E-01    0.174E-01
DAV:  27    -0.255532312172E+03   -0.73826E-05   -0.16519E-04  4605   0.222E-01    0.190E-01
DAV:  28    -0.255532245263E+03    0.66908E-04   -0.10566E-04  4185   0.123E-01    0.188E-01
DAV:  29    -0.255532225616E+03    0.19647E-04   -0.18557E-05  3540   0.454E-02    0.183E-01
DAV:  30    -0.255532223708E+03    0.19080E-05   -0.12907E-06  2025   0.213E-02
   1 F= -.25553222E+03 E0= -.25553222E+03  d E =-.785698E-14

 k-point     7 :       0.0000    0.5000    0.5000
  band No.  band energies     occupation 
     98      -0.0199      2.00000
     99       0.0571      2.00000
    100       0.1676      2.00000
    101       4.0783      0.00000
    102       4.1115      0.00000
    103       4.1273      0.00000

 k-point     9 :       0.5000    0.5000    0.5000
  band No.  band energies     occupation 
     98      -0.0776      2.00000
     99       0.0629      2.00000
    100       0.0986      2.00000
    101       3.7804      0.00000
    102       4.2997      0.00000
    103       4.3112      0.00000
```

| eV | r²SCAN+rVV10 | HSE06 |
| --- | --- | --- |
| Slab (4×2×1): vacuum level | 2.583 | 2.596 |
| Slab: highest filled level | −6.069 | −6.797 |
| Slab: their difference | 8.652 | 9.393 |
| Crystal (4×2×2): highest filled level | 0.829 | 0.168 |
| Crystal: lowest empty level | 3.349 | 3.780 |
| Crystal: gap on that mesh | 2.520 | 3.612 |

HSE06 changes the ionisation energy by 9.393 − 8.652 = +0.741 eV, and the gap by +1.092 eV, to 3.61. The electron affinity therefore changes by −0.351 eV. These changes are applied to every face, which assumes that the thin slab's levels respond as the crystal's do. As a test, the thin slab's own gap goes from 2.763 to 3.893 eV, a change that differs from the crystal's by 0.038 eV. That is taken as the error of the shift, though it tests the gap and not the valence top alone.

### The alignment

| Face | Ionisation energy, r²SCAN+rVV10 (eV) | Electron affinity (eV) | Ionisation energy, shifted by HSE06 (eV) | Electron affinity (eV) |
| --- | --- | --- | --- | --- |
| (3 1 −1) | 7.94 | 5.42 | 8.68 | 5.07 |

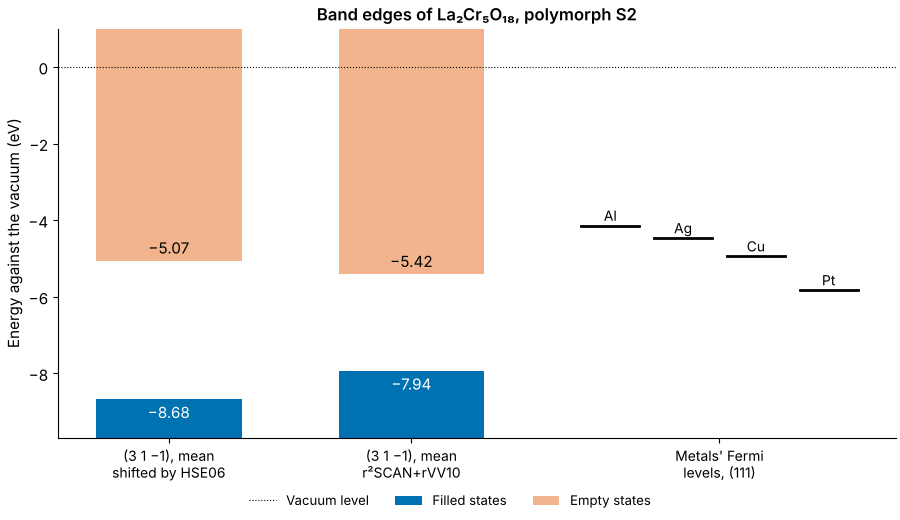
The band edges against the vacuum, face by face, beside the Fermi levels of metals as calculated in r²SCAN+rVV10. A mean is that of a slab's two unlike sides.

In r²SCAN+rVV10 the (3 1 −1) slab has a filled level 0.42 eV above the valence top, with 34% of it on the outer 32% of the atoms.

By the Schottky–Mott rule a metal of work function Φ has a barrier of Φ less the affinity for electrons, and of the ionisation energy less Φ for holes. A negative barrier means that carriers spill in. Real interfaces have states of their own, which draw the barriers toward a common value. The metals' work functions come from (111) slabs, calculated in r²SCAN+rVV10 by the same method. For each, the Fermi level and the planar average were:

```
Al, 9 layers, 20×20×1 mesh

 E-fermi :   4.0038     XC(G=0):  -7.6679     alpha+bet : -9.9940

−14.64 8.146; −13.14 8.146; −11.64 8.032; −10.14 3.371; −8.64 −3.695; −7.14 −11.490; −5.64 3.044; −4.14 −6.661; −2.64 −9.401; −1.14 3.188; 0.36 −9.142; 1.86 −6.858; 3.36 3.047; 4.86 −11.383; 6.36 −4.547; 7.86 2.814; 9.36 −13.411; 10.86 7.278; 12.36 8.130; 13.86 8.147; 15.36 8.145
```

So Al has 8.146 − (4.004) = 4.14 eV.

```
Ag, 9 layers, 20×20×1 mesh

 E-fermi :   3.0705     XC(G=0):  -8.9833     alpha+bet : -6.3007

−15.12 7.538; −13.62 7.537; −12.12 7.489; −10.62 5.384; −9.12 −10.134; −7.62 −4.396; −6.12 2.654; −4.62 −13.264; −3.12 0.235; −1.62 −0.237; −0.12 −13.071; 1.38 2.918; 2.88 −5.026; 4.38 −9.917; 5.88 3.656; 7.38 −9.875; 8.88 −4.741; 10.38 3.585; 11.88 7.450; 13.38 7.536; 14.88 7.538
```

So Ag has 7.538 − (3.070) = 4.47 eV.

```
Cu, 10 layers, 22×22×1 mesh

 E-fermi :   1.7365     XC(G=0):  -9.4817     alpha+bet : -7.3724

−14.81 6.679; −13.31 6.674; −11.81 6.627; −10.31 4.255; −8.81 −5.879; −7.31 −8.695; −5.81 −1.137; −4.31 0.255; −2.81 −7.567; −1.31 −7.301; 0.19 0.661; 1.69 −1.623; 3.19 −9.003; 4.69 −5.147; 6.19 1.355; 7.69 −3.765; 9.19 −9.046; 10.69 5.743; 12.19 6.656; 13.69 6.675; 15.19 6.680
```

So Cu has 6.679 − (1.736) = 4.94 eV.

```
Pt, 9 layers, 20×20×1 mesh

 E-fermi :   4.3449     XC(G=0): -10.1580     alpha+bet : -9.2344

−14.69 10.172; −13.19 10.170; −11.69 10.127; −10.19 6.765; −8.69 −10.223; −7.19 −10.721; −5.69 3.965; −4.19 −12.144; −2.69 −10.215; −1.19 3.995; 0.31 −12.902; 1.81 −9.117; 3.31 3.831; 4.81 −13.684; 6.31 −8.427; 7.81 4.113; 9.31 −14.334; 10.81 9.616; 12.31 10.164; 13.81 10.171; 15.31 10.172
```

So Pt has 10.172 − (4.345) = 5.83 eV.

The barriers are those on (3 1 −1), as the mean of its two sides, in the HSE06-shifted levels, whose ionisation energy is 8.68 eV and affinity 5.07 eV.

| Metal | Φ on (111) (eV) | Barrier for electrons (eV) | Barrier for holes (eV) |
| --- | --- | --- | --- |
| Al | 4.14 | −0.92 | 4.54 |
| Ag | 4.47 | −0.60 | 4.21 |
| Cu | 4.94 | −0.12 | 3.73 |
| Pt | 5.83 | 0.76 | 2.85 |

### Result

On (3 1 −1), the lowest of the faces that give band edges in DFT, the ionisation energy is 8.68 ± 0.16 eV and the electron affinity 5.07 ± 0.16 eV in the HSE06-shifted levels, with a gap of 3.61 eV. These are the means of its two unlike sides. The error in eV is 0.152 for the inner cores' scatter, 0.029 for the field inside, 0.001 for the last step of the relaxation, 0.001 for the mesh and 0.038 for the hybrid's shift, which combine as √(0.152² + 0.029² + 0.001² + 0.001² + 0.038²) = 0.159, and leaves out the functional's own. In r²SCAN+rVV10 they are 7.94 and 5.42 eV, which shows how much the functional matters.

By the Schottky–Mott rule, which ignores the interface's own states, the barrier for electrons from Al is none, and that for holes from Pt is 2.85 eV. Water's redox levels weren't simulated, so nothing is claimed about splitting it.

### Limits

The faces are clean and in vacuum. Water, adsorbates or another termination add dipoles, which would move these levels. Spin–orbit coupling is left out, and would move an edge that lies on a heavy element. (100) gives no band edges, since its two sides differ, and its middle holds a field of about 0.1 V/Å, in a slab 19 Å thick. (021) gives no band edges, since its two sides differ, and its middle holds a field of about 0.06 V/Å, in a slab 13 Å thick.

HSE06's shift comes from a thin slab of (100), a face whose full slab holds an electric field, so it is less sure on the other faces than the ± says.

## Adsorption of small molecules on La₂Cr₅O₁₈, polymorph S2

### Set-up

The slabs are cut from polymorph S2, as DFT relaxed it. Its indices are those of the surface energies.

The adsorption energy is E = E_both − E_slab − E_molecule, which is negative where the molecule binds. It bears on how the crystal takes to air, and on its use as a sensor or a catalyst.

The face is (0 −2 −1), on its best cut. It is the upper side of the (021) slab, whose other side differs and isn't searched. It is in a slab of 75 atoms whose surface cell is 9.00 by 11.44 Å at 76.5°, with one molecule in it. The sites are searched in PET-MAD, an open machine-learned potential trained on r²SCAN, with the D3 dispersion correction added. D3 alone treats Cr as Cu. In each try the molecule is turned at random, lowered at a random place until it touches, and relaxed together with 19 of the slab's atoms. Those over 4 Å under the top are held. Water is also started split, as OH and H. A molecule counts as split if its own bonds have changed. After each try the molecule is taken away and the face relaxed again. If that lies over 0.05 eV under the clean face, the molecule has also set off a change of the face, and E_slab is the changed face's energy. A try doesn't count if it gains over 6 eV, if it only swaps an H with the slab, or if the molecule or a piece of it ends over 4.5 Å from the slab.

### The search

PET-MAD returned −656.1841 eV for the clean slab, and the following for the molecules alone.

| Molecule | Energy (eV) | Bonds (Å) |
| --- | --- | --- |
| H₂O | −15.3019 | O–H 0.96, O–H 0.96 |
| CO₂ | −24.7570 | C–O 1.16, C–O 1.16 |
| CO | −16.0395 | O–C 1.13 |
| NH₃ | −20.7768 | N–H 1.01, N–H 1.01, N–H 1.01 |

#### H₂O

The contacts are the shortest distance from each of the molecule's elements to the slab, and name the molecule's atom first. The height is its mean above the face's outermost atom.

| Started | Ended | Energy (eV) | E_slab (eV) | Adsorption energy (eV) | Its bonds (Å) | Closest contacts (Å) | Height (Å) | Face's largest move (Å) | Counts |
| --- | --- | --- | --- | --- | --- | --- | --- | --- | --- |
| whole | whole | −672.9579 | −656.3241 | −1.332 | O–H 0.96, O–H 0.99 | H–O 1.78, O–La 2.50 | −2.03 | 0.43 | yes |
| whole | whole | −672.9583 | −656.3273 | −1.329 | O–H 0.96, O–H 0.99 | H–O 1.78, O–La 2.50 | −2.03 | 0.46 | yes |
| split | whole | −672.9575 | −656.3291 | −1.326 | O–H 0.96, O–H 0.99 | H–O 1.78, O–La 2.50 | −2.06 | 0.45 | yes |
| split | whole | −672.9569 | −656.3324 | −1.323 | O–H 0.96, O–H 0.99 | H–O 1.78, O–La 2.50 | −2.07 | 0.42 | yes |
| whole | whole | −672.9594 | −656.3479 | −1.310 | O–H 0.96, O–H 0.99 | H–O 1.75, O–La 2.49 | −2.00 | 0.60 | yes |
| split | whole | −672.7862 | −656.1841 | −1.300 | O–H 0.96, O–H 1.00 | H–O 1.66, O–La 2.51 | −1.34 | 1.44 | yes |
| whole | whole | −672.5823 | −656.1841 | −1.096 | O–H 0.96, O–H 0.99 | H–O 1.77, O–La 2.55 | 0.08 | 0.76 | yes |
| split | whole | −672.5813 | −656.1841 | −1.095 | O–H 0.96, O–H 0.99 | H–O 1.77, O–La 2.55 | 0.07 | 0.75 | yes |
| whole | whole | −672.5739 | −656.1841 | −1.088 | O–H 0.96, O–H 0.99 | H–O 1.76, O–La 2.55 | 0.11 | 0.83 | yes |
| split | whole | −672.5393 | −656.1841 | −1.053 | O–H 0.97, O–H 0.98 | H–O 1.83, O–La 2.59 | −0.24 | 0.83 | yes |
| whole | whole | −672.4839 | −656.1841 | −0.998 | O–H 0.97, O–H 0.97 | H–O 2.37, O–La 2.59 | −0.95 | 0.75 | yes |
| whole | whole | −672.4799 | −656.1841 | −0.994 | O–H 0.96, O–H 0.97 | H–O 2.33, O–La 2.58 | −0.33 | 0.35 | yes |
| whole | whole | −672.6333 | −656.3502 | −0.981 | O–H 0.96, O–H 0.97 | H–O 2.24, O–La 2.61 | 0.27 | 1.90 | yes |
| split | whole | −672.6324 | −656.3505 | −0.980 | O–H 0.96, O–H 0.97 | H–O 2.23, O–La 2.61 | 0.28 | 1.89 | yes |
| whole | whole | −672.6318 | −656.3503 | −0.980 | O–H 0.96, O–H 0.97 | H–O 2.20, O–La 2.61 | 0.30 | 1.90 | yes |
| whole | whole | −672.4452 | −656.1841 | −0.959 | O–H 0.97, O–H 0.97 | H–O 2.10, O–La 2.59 | −1.45 | 0.51 | yes |
| whole | whole | −672.5350 | −656.2750 | −0.958 | O–H 0.97, O–H 0.98 | H–O 1.84, O–La 2.59 | −0.09 | 1.01 | yes |
| whole | whole | −672.4290 | −656.1841 | −0.943 | O–H 0.96, O–H 0.96 | O–La 2.58, H–O 2.88 | −0.24 | 0.22 | yes |
| split | split | −672.4869 | −656.2461 | −0.939 | O–H 0.99 | H–O 1.01, O–Cr 1.78 | −2.06 | 3.20 | yes |
| whole | whole | −672.5309 | −656.3202 | −0.909 | O–H 0.96, O–H 0.97 | H–O 2.38, O–La 2.56 | −0.92 | 0.37 | yes |
| whole | whole | −672.5386 | −656.3480 | −0.889 | O–H 0.96, O–H 0.96 | H–O 2.41, O–La 2.58 | 0.73 | 1.84 | yes |
| split | split | −671.9713 | −656.1841 | −0.485 | O–H 0.96 | H–O 1.01, O–La 2.12 | −1.17 | 1.11 | yes |
| split | split | −671.8881 | −656.1841 | −0.402 | O–H 0.96 | H–O 0.97, O–La 2.14 | −1.26 | 1.37 | yes |
| split | split | −671.6440 | −656.3394 | −0.003 | O–H 0.96 | H–O 1.02, O–La 2.14 | −0.62 | 1.07 | yes |
| split | split | −671.1132 | −656.1841 | 0.373 | O–H 0.97 | H–O 0.96, O–Cr 2.00 | −2.16 | 1.05 | yes |
| split | split | −670.8543 | −656.1841 | 0.632 | O–H 0.96 | H–O 1.02, O–La 2.13 | −0.96 | 0.81 | yes |
| split | split | −669.4671 | −656.1841 | 2.019 | O–H 0.98 | H–O 0.98, O–O 1.42 | −1.22 | 0.32 | yes |
| split | split | −666.2254 | −656.1841 | 5.261 | O–H 0.98 | O–O 1.42, H–O 1.75 | −0.05 | 0.26 | yes, though still falling |

#### CO₂

| Started | Ended | Energy (eV) | E_slab (eV) | Adsorption energy (eV) | Its bonds (Å) | Closest contacts (Å) | Height (Å) | Face's largest move (Å) | Counts |
| --- | --- | --- | --- | --- | --- | --- | --- | --- | --- |
| whole | whole | −681.8905 | −656.1841 | −0.949 | C–O 1.15, C–O 1.16 | O–La 2.73, C–O 3.09 | −1.45 | 0.18 | yes |
| whole | whole | −681.8877 | −656.1841 | −0.947 | C–O 1.15, C–O 1.16 | O–La 2.74, C–O 3.01 | −1.47 | 0.20 | yes |
| whole | whole | −681.7109 | −656.1841 | −0.770 | C–O 1.15, C–O 1.17 | O–La 2.63, C–O 3.06 | −0.52 | 0.21 | yes |
| whole | whole | −681.6899 | −656.1841 | −0.749 | C–O 1.15, C–O 1.17 | O–La 2.66, C–O 2.86 | −0.33 | 0.15 | yes |
| whole | whole | −681.6831 | −656.1841 | −0.742 | C–O 1.15, C–O 1.17 | O–La 2.68, C–O 2.78 | −0.39 | 0.11 | yes |
| whole | whole | −681.7469 | −656.3503 | −0.640 | C–O 1.15, C–O 1.17 | O–La 2.72, C–O 2.99 | 1.35 | 1.86 | yes |
| whole | whole | −681.5755 | −656.1841 | −0.634 | C–O 1.15, C–O 1.17 | O–La 2.72, C–O 2.92 | 0.71 | 0.59 | yes |
| whole | whole | −681.7416 | −656.3505 | −0.634 | C–O 1.15, C–O 1.17 | O–La 2.70, C–O 3.06 | 1.42 | 1.85 | yes |
| whole | whole | −681.5746 | −656.1841 | −0.633 | C–O 1.15, C–O 1.17 | O–La 2.70, C–O 3.20 | 0.45 | 0.24 | yes |
| whole | whole | −681.7405 | −656.3504 | −0.633 | C–O 1.15, C–O 1.17 | O–La 2.70, C–O 3.09 | 1.31 | 1.89 | yes |
| whole | whole | −681.5402 | −656.1841 | −0.599 | C–O 1.15, C–O 1.17 | O–La 2.70, C–O 3.36 | 0.94 | 0.42 | yes |
| whole | whole | −681.7015 | −656.3498 | −0.595 | C–O 1.15, C–O 1.17 | O–La 2.71, C–O 3.31 | 1.52 | 1.84 | yes |
| whole | whole | −681.6327 | −656.3357 | −0.540 | C–O 1.15, C–O 1.17 | O–La 2.67, C–O 3.18 | −0.25 | 0.24 | yes |
| whole | whole | −681.2511 | −656.3495 | −0.145 | C–O 1.16, C–O 1.16 | C–O 4.24, O–O 4.26 | 3.91 | 1.79 | yes |

#### CO

| Started | Ended | Energy (eV) | E_slab (eV) | Adsorption energy (eV) | Its bonds (Å) | Closest contacts (Å) | Height (Å) | Face's largest move (Å) | Counts |
| --- | --- | --- | --- | --- | --- | --- | --- | --- | --- |
| whole | whole | −672.8545 | −656.1841 | −0.631 | O–C 1.12 | C–La 2.98, O–O 3.23 | −1.45 | 0.20 | yes |
| whole | whole | −672.9323 | −656.3497 | −0.543 | O–C 1.12 | C–La 2.95, O–O 3.90 | 0.28 | 1.94 | yes |
| whole | whole | −672.7531 | −656.1841 | −0.529 | O–C 1.12 | C–O 2.83, O–O 3.42 | −0.33 | 0.09 | yes |
| whole | whole | −672.7370 | −656.1841 | −0.513 | O–C 1.12 | C–La 2.93, O–O 3.77 | −0.23 | 0.23 | yes |
| whole | whole | −672.7333 | −656.1841 | −0.510 | O–C 1.13 | C–O 2.83, O–O 2.92 | −1.68 | 0.09 | yes |
| whole | whole | −672.7328 | −656.1841 | −0.509 | O–C 1.13 | C–O 2.80, O–O 2.93 | −1.63 | 0.21 | yes |
| whole | whole | −672.8395 | −656.3493 | −0.451 | O–C 1.12 | C–La 2.96, O–O 3.72 | 1.24 | 1.82 | yes |
| whole | whole | −672.8335 | −656.3490 | −0.445 | O–C 1.12 | C–O 2.90, O–O 3.51 | 1.31 | 1.84 | yes |
| whole | whole | −672.5365 | −656.1841 | −0.313 | O–C 1.13 | O–O 2.98, C–O 3.24 | 0.30 | 0.19 | yes |
| whole | whole | −672.6778 | −656.3492 | −0.289 | O–C 1.13 | O–O 2.90, C–O 3.21 | 1.15 | 1.86 | yes |
| whole | whole | −672.6543 | −656.3494 | −0.265 | O–C 1.13 | O–La 2.98, C–O 3.47 | 1.21 | 1.84 | yes |
| whole | whole | −672.6520 | −656.3498 | −0.263 | O–C 1.13 | O–La 2.99, C–O 3.45 | 1.28 | 1.85 | yes |
| whole | whole | −672.5780 | −656.3506 | −0.188 | O–C 1.13 | O–O 3.17, C–O 3.49 | 2.03 | 1.88 | yes |
| whole | whole | −672.4646 | −656.3505 | −0.075 | O–C 1.13 | C–O 3.68, O–O 3.96 | 3.41 | 1.68 | yes |

#### NH₃

| Started | Ended | Energy (eV) | E_slab (eV) | Adsorption energy (eV) | Its bonds (Å) | Closest contacts (Å) | Height (Å) | Face's largest move (Å) | Counts |
| --- | --- | --- | --- | --- | --- | --- | --- | --- | --- |
| whole | whole | −678.4304 | −656.1841 | −1.469 | N–H 1.01, N–H 1.01, N–H 1.02 | H–O 2.06, N–La 2.65 | −1.72 | 0.22 | yes, though still falling |
| whole | whole | −678.4377 | −656.3434 | −1.318 | N–H 1.01, N–H 1.02, N–H 1.02 | H–O 2.06, N–La 2.65 | −1.73 | 0.38 | yes |
| whole | whole | −678.4348 | −656.3438 | −1.314 | N–H 1.01, N–H 1.02, N–H 1.02 | H–O 2.01, N–La 2.65 | −1.68 | 0.44 | yes |
| whole | whole | −678.4310 | −656.3429 | −1.311 | N–H 1.01, N–H 1.02, N–H 1.02 | H–O 2.06, N–La 2.65 | −1.73 | 0.39 | yes |
| whole | whole | −678.1504 | −656.1841 | −1.189 | N–H 1.01, N–H 1.01, N–H 1.02 | H–O 2.20, N–La 2.68 | −0.08 | 0.91 | yes |
| whole | whole | −678.1498 | −656.1841 | −1.189 | N–H 1.01, N–H 1.01, N–H 1.02 | H–O 2.27, N–La 2.69 | −0.11 | 0.65 | yes |
| whole | whole | −678.1496 | −656.1841 | −1.189 | N–H 1.01, N–H 1.01, N–H 1.02 | H–O 2.24, N–La 2.69 | −0.12 | 0.61 | yes |
| whole | whole | −678.1099 | −656.1841 | −1.149 | N–H 1.01, N–H 1.01, N–H 1.02 | H–O 2.64, N–La 2.68 | −0.26 | 0.18 | yes |
| whole | whole | −678.2396 | −656.3488 | −1.114 | N–H 1.01, N–H 1.01, N–H 1.01 | N–La 2.67, H–O 2.69 | 0.53 | 1.76 | yes |
| whole | whole | −678.2390 | −656.3486 | −1.114 | N–H 1.01, N–H 1.01, N–H 1.02 | H–O 2.66, N–La 2.68 | 0.49 | 1.75 | yes |
| whole | whole | −678.2352 | −656.3503 | −1.108 | N–H 1.01, N–H 1.01, N–H 1.01 | N–La 2.68, H–O 2.68 | 0.52 | 1.70 | yes |
| whole | whole | −678.0603 | −656.1841 | −1.099 | N–H 1.01, N–H 1.02, N–H 1.02 | H–O 2.21, N–La 2.71 | −1.25 | 0.44 | yes |
| whole | whole | −678.2115 | −656.3501 | −1.085 | N–H 1.01, N–H 1.01, N–H 1.01 | N–La 2.68, H–O 2.70 | 0.52 | 1.67 | yes |
| whole | whole | −677.2686 | −656.1841 | −0.308 | N–H 1.00, N–H 1.00, N–H 1.01 | H–O 2.57, N–O 3.35 | −0.15 | 0.11 | yes, though still falling |

For the most strongly bound try, NH₃, E = −678.4304 − (−656.1841) − (−20.7768) = −1.469 eV.

### The check in DFT

These lowest tries are run as they are in r²SCAN+rVV10, with a dipole correction, a 600 eV cutoff and a 2×2×1 mesh. Forces remain, since DFT relaxes nothing here and the held atoms never moved. For the clean slab VASP printed:

```
       N       E                     dE             d eps       ncg     rms          rms(c)
DAV:   1    -0.897610323229E+03   -0.89761E+03   -0.13138E+01  5696   0.274E+01    0.565E+00
DAV:   2    -0.897729635068E+03   -0.11931E+00   -0.29238E+00  5072   0.235E+01    0.615E+00
DAV:   3    -0.897445456986E+03    0.28418E+00   -0.14587E+00  5600   0.183E+01    0.304E+00
DAV:   4    -0.897478985808E+03   -0.33529E-01   -0.56753E-01  5704   0.739E+00    0.244E+00
DAV:   5    -0.897488090036E+03   -0.91042E-02   -0.22761E-01  5424   0.594E+00    0.139E+00
DAV:   6    -0.897481592835E+03    0.64972E-02   -0.93696E-02  5416   0.433E+00    0.506E-01
DAV:   7    -0.897483342163E+03   -0.17493E-02   -0.48242E-02  5568   0.274E+00    0.330E-01
DAV:   8    -0.897484794706E+03   -0.14525E-02   -0.22718E-02  5744   0.143E+00    0.264E-01
DAV:   9    -0.897485728853E+03   -0.93415E-03   -0.99514E-03  5552   0.829E-01    0.293E-01
DAV:  10    -0.897486263907E+03   -0.53505E-03   -0.50384E-03  4912   0.587E-01    0.368E-01
DAV:  11    -0.897486531582E+03   -0.26767E-03   -0.27204E-03  4552   0.445E-01    0.300E-01
DAV:  12    -0.897486782769E+03   -0.25119E-03   -0.83794E-03  5736   0.850E-01    0.573E-01
DAV:  13    -0.897486985449E+03   -0.20268E-03   -0.41351E-03  5400   0.615E-01    0.539E-01
DAV:  14    -0.897486830519E+03    0.15493E-03   -0.78618E-04  3808   0.281E-01    0.457E-01
DAV:  15    -0.897486924592E+03   -0.94073E-04   -0.27403E-04  2728   0.218E-01    0.469E-01
DAV:  16    -0.897486658231E+03    0.26636E-03   -0.37823E-04  3336   0.250E-01    0.378E-01
DAV:  17    -0.897486559137E+03    0.99094E-04   -0.19563E-03  4984   0.324E-01    0.196E-01
DAV:  18    -0.897486670861E+03   -0.11172E-03   -0.85576E-04  4136   0.275E-01    0.155E-01
DAV:  19    -0.897486676407E+03   -0.55458E-05   -0.13461E-04  2520   0.156E-01
   1 F= -.89748668E+03 E0= -.89748668E+03  d E =-.276481E-12

  FREE ENERGIE OF THE ION-ELECTRON SYSTEM (eV)
  ---------------------------------------------------
  free  energy   TOTEN  =      -897.48667641 eV

  energy  without entropy=     -897.48667641  energy(sigma->0) =     -897.48667641

 dipolmoment           0.000000      0.000000      0.421567 electrons x Angstroem
```

With NH₃:

```
       N       E                     dE             d eps       ncg     rms          rms(c)
DAV:   1    -0.919232548836E+03   -0.91923E+03   -0.13391E+01  5824   0.276E+01    0.591E+00
DAV:   2    -0.919394527840E+03   -0.16198E+00   -0.30874E+00  5136   0.248E+01    0.678E+00
DAV:   3    -0.919017634322E+03    0.37689E+00   -0.14983E+00  5680   0.192E+01    0.309E+00
DAV:   4    -0.919058116053E+03   -0.40482E-01   -0.62245E-01  5888   0.761E+00    0.248E+00
DAV:   5    -0.919065014830E+03   -0.68988E-02   -0.23602E-01  5632   0.624E+00    0.140E+00
DAV:   6    -0.919059928292E+03    0.50865E-02   -0.10042E-01  5584   0.427E+00    0.528E-01
DAV:   7    -0.919060914454E+03   -0.98616E-03   -0.44893E-02  5568   0.281E+00    0.341E-01
DAV:   8    -0.919062530813E+03   -0.16164E-02   -0.26858E-02  5848   0.157E+00    0.234E-01
DAV:   9    -0.919063600624E+03   -0.10698E-02   -0.11077E-02  5904   0.863E-01    0.236E-01
DAV:  10    -0.919064085112E+03   -0.48449E-03   -0.53001E-03  5208   0.576E-01    0.276E-01
DAV:  11    -0.919064559414E+03   -0.47430E-03   -0.30564E-03  4728   0.524E-01    0.175E-01
DAV:  12    -0.919064575696E+03   -0.16283E-04   -0.18156E-03  4448   0.427E-01    0.110E-01
DAV:  13    -0.919064660416E+03   -0.84720E-04   -0.11711E-03  4472   0.310E-01    0.101E-01
DAV:  14    -0.919064714232E+03   -0.53816E-04   -0.34642E-04  2872   0.214E-01
   1 F= -.91906471E+03 E0= -.91906471E+03  d E =-.150764E-25

  FREE ENERGIE OF THE ION-ELECTRON SYSTEM (eV)
  ---------------------------------------------------
  free  energy   TOTEN  =      -919.06471423 eV

  energy  without entropy=     -919.06471423  energy(sigma->0) =     -919.06471423

 dipolmoment           0.000000      0.000000      0.215850 electrons x Angstroem

 POSITION                                       TOTAL-FORCE (eV/Angst)
 -----------------------------------------------------------------------------------
      5.40152     10.44478     19.66561        -0.074325     -0.005350     -0.004126
      4.15215      0.12614     19.92814        -0.007546      0.088253     -0.000426
      6.42458      9.95689     20.83920        -0.056036      0.026718      0.064147
      6.38350     10.33160     19.89684         0.151083     -0.159562     -0.107869
      1.32373      1.30274      7.76529        -0.110550     -0.004273     -0.015125
      9.17852      3.23368      9.01618        -0.008094     -0.013703     -0.078054
      5.57332      9.91382      9.21541        -0.007279     -0.083344     -0.011179
      8.76669      5.94571     10.21218         0.058542      0.077618     -0.028094
      0.39542      0.84383     10.31066        -0.008072      0.026650     -0.051134
      2.66835      2.49786      9.70372         0.050146      0.015561     -0.027815
      4.44137      0.36385     10.60659        -0.008967      0.040939      0.010684
      7.39450      8.83815     10.77314        -0.034912     -0.039046      0.011319
     10.02020     10.26561     10.88811        -0.019500     -0.025761     -0.007102
      6.93702      1.73051     11.11282        -0.078899      0.041595      0.004399
      2.94710      8.37574     11.48180        -0.042107      0.005236      0.027503
      6.34361      4.64514     10.90940        -0.138390     -0.139147      0.046989
      3.17896      4.31319     11.81938         0.047882     -0.075162     -0.077233
      8.70071      3.85954     11.85246        -0.015237     -0.025912      0.008276
      5.15031     10.00778     11.89652         0.108314      0.089492     -0.111570
      7.86057      6.27460     12.56798        -0.352247     -0.123992      0.116525
      5.03569      7.43909     12.75401         0.135695     -0.085828      0.128451
      8.53249      0.46824     12.84570        -0.212189     -0.015183     -0.509045
      1.73761      6.18541     12.95351         0.052852     -0.073588     -0.097200
      4.40750      1.91682     12.96232        -0.231287     -0.029860     -0.330163
      9.51373      8.74221     13.74559         0.025552      0.257666     -0.312377
      3.48995      9.24793     13.91424        -0.005375     -0.012748     -0.080653
      1.58653      3.60897     13.95272         0.246490      0.062276     -0.173798
      3.81166      5.14266     14.21078        -0.152352     -0.067844     -0.002055
      6.03609      3.33756     14.45182         0.025928      0.026925     -0.203156
      6.11394      0.69448     14.57585        -0.272750      0.256237     -0.086651
      8.51020      2.21586     15.00427         0.022632      0.134682     -0.014828
      8.35402      4.83044     15.03938         0.093649     -0.067181     -0.026234
      1.79717      0.43330     15.24611         0.101478      0.117551      0.057190
      7.57425      7.63995     15.44246         0.007412     -0.041361      0.112711
      4.66811      7.38970     15.60053         0.248962     -0.292018     -0.389074
     10.12969      6.95468     15.60330        -0.087395      0.073372     -0.096022
      3.99514      2.02329     15.67567         0.265647      0.194700     -0.266299
      9.39088      9.38646     16.33851        -0.070696     -0.365677     -0.399612
      6.56599     10.55095     16.52455        -0.062741      0.161866     -0.069382
      1.06227      3.58010     16.61624         0.075337      0.041257     -0.202250
      3.26791      9.29727     16.72404        -0.109601      0.048880     -0.355105
      5.93780      5.02868     16.73286         0.017153      0.198632     -0.228984
      8.38611      0.68662     17.50303         0.317329      0.146573     -0.228716
      2.36125      1.19549     17.70871        -0.056349      0.103358      0.177995
      3.10066      6.78329     17.76698         0.026964     -0.077103     -0.078539
      5.33359      8.33148     17.96915         0.073143      0.027698      0.002198
      7.07693      6.39801     18.68910         0.017131      0.032028     -0.013849
      7.55488      3.81838     18.42690         0.138972     -0.162154      0.001175
     10.21352      5.14210     18.97366        -0.031992     -0.095742     -0.002702
      9.68150      7.71983     18.81660        -0.071550      0.107725      0.010613
      2.77261      3.04024     19.93015        -0.177413     -0.039709     -0.058576
      9.11621     10.60731     19.01108        -0.080060     -0.076693     -0.024968
      2.66173      9.92007     19.30938        -0.015198      0.007579     -0.048486
      5.09323      4.57494     19.26925         0.063786      0.093017     -0.053097
      8.35232      1.23164     20.05176         0.110549      0.104596     -0.031552
      5.15587      1.92594     20.05847         0.054163     -0.015703     -0.056092
      2.57149      6.84510     20.41760        -0.083553     -0.039653      0.046440
      4.50734      3.70844     21.80142         0.047818      0.003585     -0.012588
      1.16173      2.01169      9.15590         0.089830     -0.102402      0.153063
      6.33234     10.06579     10.57392        -0.057484     -0.038616      0.165394
      8.03392      0.55040     11.30086         0.192651      0.011915      0.162629
      7.89142      5.10689     11.32209         0.133959      0.186164      0.162199
      4.12552      8.75478     12.52972         0.032965     -0.284078     -0.202299
      2.57567      4.84147     13.22150         0.013808      0.210017     -0.088879
      5.17139      1.99177     14.37989         0.192811     -0.248746      0.791345
      9.34550      3.57370     15.17315        -0.301726      0.048959     -0.063121
      9.14337      8.12882     15.23867         0.113061     -0.049189      0.562441
      2.97645      0.74432     16.30026         0.117389     -0.682764      0.156045
      4.10598      7.95333     16.99203        -0.549336      0.288502      0.656676
      6.43459      4.97454     18.27430        -0.175943      0.025488      0.112827
      1.86712      6.62376     19.03796         0.100980      0.085651     -0.138844
      8.00383      0.00094     18.99750        -0.073716     -0.177292      0.080295
      4.36899      3.28012     20.29758         0.070121      0.025031      0.101579
      4.72783      2.76458     10.73901        -0.037448     -0.001478     -0.009477
      9.48495      7.88283     11.50954        -0.017162     -0.019010      0.008413
      6.16483      5.86573     14.37372         0.141298      0.373594      0.565587
     11.05452     10.88683     15.20511         0.160141     -0.083274      0.433685
      7.70468      8.88517     18.11084         0.026813      0.009396      0.292960
      0.71258      2.74280     18.84449        -0.074960      0.063161      0.242648
 -----------------------------------------------------------------------------------
    total drift:                               -0.003837      0.008857     -0.002764
```

For NH₃ alone:

```
  FREE ENERGIE OF THE ION-ELECTRON SYSTEM (eV)
  ---------------------------------------------------
  free  energy   TOTEN  =       -20.19720939 eV

  energy  without entropy=      -20.19720939  energy(sigma->0) =      -20.19720939
```

So E = −919.0647 − (−897.4867) − (−20.1972) = −1.381 eV, against PET-MAD's −1.469. The largest force on the molecule's atoms is 0.24 eV/Å.

With H₂O:

```
       N       E                     dE             d eps       ncg     rms          rms(c)
DAV:   1    -0.914020312358E+03   -0.91402E+03   -0.13363E+01  5816   0.271E+01    0.565E+00
DAV:   2    -0.914155492800E+03   -0.13518E+00   -0.29617E+00  5280   0.229E+01    0.627E+00
DAV:   3    -0.913865525911E+03    0.28997E+00   -0.14406E+00  5760   0.178E+01    0.320E+00
DAV:   4    -0.913895343297E+03   -0.29817E-01   -0.53410E-01  5920   0.719E+00    0.258E+00
DAV:   5    -0.913907662862E+03   -0.12320E-01   -0.21743E-01  5456   0.615E+00    0.152E+00
DAV:   6    -0.913896652516E+03    0.11010E-01   -0.98608E-02  5568   0.453E+00    0.553E-01
DAV:   7    -0.913898045517E+03   -0.13930E-02   -0.49845E-02  5632   0.274E+00    0.320E-01
DAV:   8    -0.913899943549E+03   -0.18980E-02   -0.25843E-02  5920   0.142E+00    0.255E-01
DAV:   9    -0.913900971482E+03   -0.10279E-02   -0.10728E-02  5728   0.851E-01    0.280E-01
DAV:  10    -0.913901659575E+03   -0.68809E-03   -0.55227E-03  5216   0.580E-01    0.332E-01
DAV:  11    -0.913901851306E+03   -0.19173E-03   -0.27693E-03  4712   0.438E-01    0.330E-01
DAV:  12    -0.913901597484E+03    0.25382E-03   -0.16416E-03  4376   0.402E-01    0.239E-01
DAV:  13    -0.913902319376E+03   -0.72189E-03   -0.83848E-03  5536   0.582E-01    0.335E-01
DAV:  14    -0.913903129925E+03   -0.81055E-03   -0.50983E-03  5320   0.548E-01    0.419E-01
DAV:  15    -0.913903338444E+03   -0.20852E-03   -0.17916E-03  4840   0.355E-01    0.477E-01
DAV:  16    -0.913903249065E+03    0.89379E-04   -0.57441E-04  3768   0.246E-01    0.474E-01
DAV:  17    -0.913902791770E+03    0.45729E-03   -0.11273E-04  2480   0.207E-01    0.439E-01
DAV:  18    -0.913901249485E+03    0.15423E-02   -0.35639E-03  5208   0.518E-01    0.378E-01
DAV:  19    -0.913901614142E+03   -0.36466E-03   -0.23243E-03  4944   0.386E-01    0.398E-01
DAV:  20    -0.913901712263E+03   -0.98121E-04   -0.54658E-04  3832   0.198E-01    0.401E-01
DAV:  21    -0.913901702297E+03    0.99656E-05   -0.11201E-04  2512   0.139E-01
   1 F= -.91390170E+03 E0= -.91390170E+03  d E =-.145767E-38

  FREE ENERGIE OF THE ION-ELECTRON SYSTEM (eV)
  ---------------------------------------------------
  free  energy   TOTEN  =      -913.90170230 eV

  energy  without entropy=     -913.90170230  energy(sigma->0) =     -913.90170230

 dipolmoment           0.000000      0.000000      0.360782 electrons x Angstroem

 POSITION                                       TOTAL-FORCE (eV/Angst)
 -----------------------------------------------------------------------------------
      5.53786     10.49805     19.70030        -0.071712     -0.010632      0.006356
      4.21513      0.17582     19.83396        -0.000697     -0.038507     -0.002140
      1.32373      1.30274      7.76529        -0.109447     -0.008306     -0.026002
      9.17852      3.23368      9.01618        -0.013521     -0.004851     -0.082296
      5.57332      9.91382      9.21541        -0.010034     -0.083279     -0.018733
      8.76669      5.94571     10.21218         0.067335      0.085346     -0.030957
      0.39542      0.84383     10.31066        -0.006546      0.026122     -0.056075
      2.66835      2.49786      9.70372         0.068442      0.023721     -0.026226
      4.44137      0.36385     10.60659        -0.005151      0.053763      0.005905
      7.39450      8.83815     10.77314        -0.021586     -0.050652      0.009601
     10.02020     10.26561     10.88811        -0.022206     -0.039962     -0.013919
      6.93702      1.73051     11.11282        -0.090366      0.050827     -0.002111
      2.94710      8.37574     11.48180        -0.057053     -0.000108      0.016950
      6.34361      4.64514     10.90940        -0.150452     -0.147379      0.041409
      3.17896      4.31319     11.81938         0.062744     -0.085019     -0.100756
      8.70071      3.85954     11.85246        -0.017686     -0.023559      0.006094
      5.15031     10.00778     11.89652         0.104836      0.090932     -0.112612
      7.86057      6.27460     12.56798        -0.354218     -0.117786      0.126181
      5.03569      7.43909     12.75401         0.146395     -0.102792      0.136465
      8.53249      0.46824     12.84570        -0.210592     -0.018296     -0.494244
      1.73761      6.18541     12.95351         0.037357     -0.050371     -0.108457
      4.40750      1.91682     12.96232        -0.232208     -0.021412     -0.361682
      9.51373      8.74221     13.74559         0.030682      0.257416     -0.314975
      3.48995      9.24793     13.91424        -0.014500     -0.003977     -0.070426
      1.58653      3.60897     13.95272         0.253818      0.065300     -0.184974
      3.81166      5.14266     14.21078        -0.121700     -0.060272      0.009521
      6.03609      3.33756     14.45182         0.034908      0.059133     -0.203748
      6.11394      0.69448     14.57585        -0.241086      0.233584     -0.078667
      8.51020      2.21586     15.00427         0.003616      0.105316     -0.012841
      8.35402      4.83044     15.03938         0.062352     -0.042160     -0.027363
      1.79717      0.43330     15.24611         0.062793      0.101615      0.048933
      7.57425      7.63995     15.44246        -0.008563     -0.053068      0.126639
      4.66811      7.38970     15.60053         0.294259     -0.283939     -0.364695
     10.12969      6.95468     15.60330        -0.082390      0.069463     -0.091214
      3.99514      2.02329     15.67567         0.276632      0.203397     -0.269837
      9.39088      9.38646     16.33851        -0.102016     -0.379653     -0.354342
      6.56599     10.55095     16.52455        -0.086416      0.183728     -0.102713
      1.06227      3.58010     16.61624         0.059748     -0.009930     -0.260158
      3.26791      9.29727     16.72404        -0.115133      0.029011     -0.361030
      5.93780      5.02868     16.73286        -0.012362      0.137757     -0.236823
      8.38611      0.68662     17.50303         0.304505      0.147002     -0.140530
      2.36125      1.19549     17.70871        -0.110178      0.183915      0.307106
      3.10066      6.78329     17.76698         0.048306     -0.006281     -0.107340
      5.32331      8.33608     17.98368         0.165553      0.057285     -0.000893
      7.03195      6.36451     18.71690         0.006270      0.053094      0.027497
      7.52026      3.79086     18.44718         0.149426     -0.168250     -0.028750
     10.16029      5.13353     18.85057        -0.080451     -0.152436      0.005270
      9.66243      7.71408     18.82883        -0.083611      0.161860     -0.037328
      2.66498      3.15296     20.03266        -0.187632     -0.039733     -0.094706
      9.10782     10.60293     19.00014        -0.116296     -0.085225     -0.032882
      2.65365      9.92159     19.31438         0.004433     -0.031669     -0.049895
      5.03811      4.51457     19.24731         0.060762      0.099006     -0.057705
      8.32782      1.22550     20.05649         0.100460      0.120535     -0.054066
      4.91949      1.81040     19.91689         0.074220     -0.061166     -0.048528
      2.50793      6.72570     20.40979        -0.023846     -0.018822      0.049625
      4.57715      3.57512     21.77549         0.085143     -0.015579      0.007554
      6.49623     10.40633     19.70081         0.072407     -0.007819     -0.077666
      1.16173      2.01169      9.15590         0.080155     -0.115424      0.169851
      6.33234     10.06579     10.57392        -0.051135     -0.031626      0.172356
      8.03392      0.55040     11.30086         0.184744      0.010287      0.168499
      7.89142      5.10689     11.32209         0.133414      0.176660      0.172214
      4.12552      8.75478     12.52972         0.027469     -0.279863     -0.196694
      2.57567      4.84147     13.22150         0.003965      0.187047     -0.086176
      5.17139      1.99177     14.37989         0.180808     -0.245885      0.805566
      9.34550      3.57370     15.17315        -0.275656      0.038190     -0.042727
      9.14337      8.12882     15.23867         0.093301     -0.025646      0.589653
      2.97645      0.74432     16.30026         0.186539     -0.718256      0.142374
      4.10598      7.95333     16.99203        -0.635245      0.291294      0.758031
      6.39906      4.94603     18.28393        -0.146134      0.058686      0.093605
      1.83470      6.59491     19.00501         0.113310      0.102869     -0.088797
     10.67253     11.11966     18.99738        -0.038324     -0.150185      0.030783
      4.29552      3.23360     20.27306         0.051871      0.018849      0.073987
      4.72783      2.76458     10.73901        -0.032181      0.006962     -0.019440
      9.48495      7.88283     11.50954        -0.004978     -0.020841     -0.000091
      6.16483      5.86573     14.37372         0.148467      0.346274      0.561419
     11.05452     10.88683     15.20511         0.142321     -0.078118      0.408122
      7.69824      8.88616     18.12184         0.047049     -0.042278      0.241538
      0.67977      2.73231     18.83619        -0.087512      0.094768      0.215126
 -----------------------------------------------------------------------------------
    total drift:                               -0.008047      0.011736     -0.065690
```

For H₂O alone:

```
  FREE ENERGIE OF THE ION-ELECTRON SYSTEM (eV)
  ---------------------------------------------------
  free  energy   TOTEN  =       -15.06444121 eV

  energy  without entropy=      -15.06444121  energy(sigma->0) =      -15.06444121
```

So E = −913.9017 − (−897.4867) − (−15.0644) = −1.351 eV, against PET-MAD's −1.472. Both include the face's own change, which gains 0.140 eV in PET-MAD. Without that, DFT's value is −1.211 eV. The largest force on the molecule's atoms is 0.11 eV/Å.

With CO₂:

```
       N       E                     dE             d eps       ncg     rms          rms(c)
DAV:   1    -0.923545985905E+03   -0.92355E+03   -0.13594E+01  5816   0.277E+01    0.592E+00
DAV:   2    -0.923723825612E+03   -0.17784E+00   -0.33177E+00  5264   0.248E+01    0.676E+00
DAV:   3    -0.923349187130E+03    0.37464E+00   -0.15256E+00  5712   0.188E+01    0.315E+00
DAV:   4    -0.923384491677E+03   -0.35305E-01   -0.60829E-01  5936   0.736E+00    0.253E+00
DAV:   5    -0.923394597736E+03   -0.10106E-01   -0.23627E-01  5632   0.611E+00    0.147E+00
DAV:   6    -0.923386572285E+03    0.80255E-02   -0.99015E-02  5632   0.440E+00    0.532E-01
DAV:   7    -0.923387768234E+03   -0.11959E-02   -0.46788E-02  5680   0.276E+00    0.352E-01
DAV:   8    -0.923389364741E+03   -0.15965E-02   -0.26494E-02  5872   0.145E+00    0.264E-01
DAV:   9    -0.923390397934E+03   -0.10332E-02   -0.11075E-02  5912   0.847E-01    0.295E-01
DAV:  10    -0.923391073950E+03   -0.67602E-03   -0.53403E-03  5096   0.582E-01    0.398E-01
DAV:  11    -0.923391251657E+03   -0.17771E-03   -0.31021E-03  4784   0.524E-01    0.204E-01
DAV:  12    -0.923391322445E+03   -0.70788E-04   -0.48912E-03  5608   0.548E-01    0.283E-01
DAV:  13    -0.923391472975E+03   -0.15053E-03   -0.20422E-03  5120   0.424E-01    0.241E-01
DAV:  14    -0.923391479728E+03   -0.67527E-05   -0.29636E-04  2760   0.205E-01
   1 F= -.92339148E+03 E0= -.92339148E+03  d E =-.284614E-58

  FREE ENERGIE OF THE ION-ELECTRON SYSTEM (eV)
  ---------------------------------------------------
  free  energy   TOTEN  =      -923.39147973 eV

  energy  without entropy=     -923.39147973  energy(sigma->0) =     -923.39147973

 dipolmoment           0.000000      0.000000      0.292421 electrons x Angstroem

 POSITION                                       TOTAL-FORCE (eV/Angst)
 -----------------------------------------------------------------------------------
      5.52257     10.79943     20.35923         0.066392      0.020425     -0.082022
      1.32373      1.30274      7.76529        -0.110786     -0.007440     -0.023305
      9.17852      3.23368      9.01618        -0.011799     -0.008754     -0.080435
      5.57332      9.91382      9.21541        -0.008105     -0.083787     -0.014107
      8.76669      5.94571     10.21218         0.066888      0.089768     -0.033530
      0.39542      0.84383     10.31066        -0.008289      0.025998     -0.050850
      2.66835      2.49786      9.70372         0.055337      0.017037     -0.028915
      4.44137      0.36385     10.60659        -0.008929      0.043051      0.009950
      7.39450      8.83815     10.77314        -0.025041     -0.046745      0.013609
     10.02020     10.26561     10.88811        -0.024869     -0.039984     -0.009840
      6.93702      1.73051     11.11282        -0.084076      0.044808      0.003247
      2.94710      8.37574     11.48180        -0.046927      0.004996      0.024792
      6.34361      4.64514     10.90940        -0.145353     -0.142856      0.043593
      3.17896      4.31319     11.81938         0.058091     -0.083777     -0.092669
      8.70071      3.85954     11.85246        -0.019180     -0.023252      0.004626
      5.15031     10.00778     11.89652         0.106446      0.089213     -0.109827
      7.86057      6.27460     12.56798        -0.351582     -0.107003      0.124804
      5.03569      7.43909     12.75401         0.138360     -0.085604      0.131143
      8.53249      0.46824     12.84570        -0.210243     -0.020824     -0.500633
      1.73761      6.18541     12.95351         0.035302     -0.044480     -0.103804
      4.40750      1.91682     12.96232        -0.233505     -0.028599     -0.345114
      9.51373      8.74221     13.74559         0.018300      0.249823     -0.261171
      3.48995      9.24793     13.91424        -0.013722     -0.005861     -0.065748
      1.58653      3.60897     13.95272         0.295941      0.088334     -0.220891
      3.81166      5.14266     14.21078        -0.133587     -0.060972      0.004204
      6.03609      3.33756     14.45182         0.017080      0.023480     -0.205258
      6.11394      0.69448     14.57585        -0.259287      0.237891     -0.083312
      8.51020      2.21586     15.00427         0.000297      0.078249     -0.025142
      8.35402      4.83044     15.03938         0.046568     -0.009565     -0.034607
      1.79717      0.43330     15.24611         0.104778      0.112765      0.065325
      7.57425      7.63995     15.44246         0.011515     -0.006728      0.171915
      4.66811      7.38970     15.60053         0.273893     -0.269717     -0.361047
     10.12969      6.95468     15.60330        -0.108025      0.097046     -0.087304
      3.99514      2.02329     15.67567         0.244758      0.170246     -0.261197
      9.39088      9.38646     16.33851        -0.091206     -0.400541     -0.364310
      6.56599     10.55095     16.52455        -0.049079      0.098365     -0.055776
      1.06227      3.58010     16.61624         0.002767     -0.071652     -0.164840
      3.26791      9.29727     16.72404        -0.139736      0.045034     -0.294660
      5.93780      5.02868     16.73286         0.024835      0.161130     -0.307420
      8.38611      0.68662     17.50303         0.198474      0.150658     -0.195180
      2.36125      1.19549     17.70871        -0.048332      0.151564      0.186109
      3.10066      6.78329     17.76698         0.032417      0.028760     -0.100765
      5.32811      8.34421     17.97574         0.196159      0.054735      0.020703
      7.15609      6.42248     18.61778         0.039415      0.074844      0.024738
      7.54978      3.81516     18.44137         0.137364     -0.158211     -0.029881
     10.10773      5.17632     18.83091        -0.073903     -0.145479      0.004425
      9.68113      7.76780     18.83816        -0.091549      0.175749     -0.056419
      2.72486      3.29441     19.91395        -0.197626     -0.070084     -0.130873
      8.95745     10.69153     18.91801        -0.122752     -0.104409     -0.035182
      2.46581      9.94461     19.36673         0.009390     -0.002520     -0.075765
      5.13447      4.70220     19.29523         0.071441      0.083818     -0.054149
      8.18483      1.27956     20.02939         0.114795      0.138773     -0.065037
      5.04867      2.04341     20.02789        -0.023249     -0.044588     -0.037651
      2.50642      6.71661     20.40613        -0.057090     -0.052846      0.030266
      4.48334      3.81242     21.81161         0.061409     -0.009956     -0.023912
      6.31478      9.97197     20.15478         0.086321     -0.092096     -0.030394
      2.05874      0.49297     20.57503        -0.158755      0.171774      0.091815
      1.16173      2.01169      9.15590         0.090837     -0.114870      0.175987
      6.33234     10.06579     10.57392        -0.053958     -0.030117      0.161230
      8.03392      0.55040     11.30086         0.189366      0.016112      0.168229
      7.89142      5.10689     11.32209         0.131158      0.177430      0.171050
      4.12552      8.75478     12.52972         0.031779     -0.290627     -0.210772
      2.57567      4.84147     13.22150        -0.001541      0.165048     -0.064333
      5.17139      1.99177     14.37989         0.198394     -0.228741      0.796421
      9.34550      3.57370     15.17315        -0.234277      0.019656      0.112927
      9.14337      8.12882     15.23867         0.171925     -0.101712      0.424503
      2.97645      0.74432     16.30026         0.124441     -0.612907      0.152336
      4.10598      7.95333     16.99203        -0.644073      0.265815      0.730590
      6.46521      5.00198     18.26493        -0.168170      0.036944      0.132711
      1.82421      6.61218     19.00227         0.140492      0.065609     -0.133105
      7.86785      0.04759     18.98004         0.006247     -0.127537      0.060051
      4.33198      3.42488     20.29714         0.102645      0.016024      0.132782
      4.72783      2.76458     10.73901        -0.038436      0.005558     -0.003505
      9.48495      7.88283     11.50954        -0.011233     -0.034060     -0.020126
      6.16483      5.86573     14.37372         0.136254      0.299976      0.584599
     11.05452     10.88683     15.20511         0.179150     -0.007510      0.431644
      7.71703      8.87188     18.08957         0.048276     -0.076070      0.180651
      0.70714      2.72131     18.87572        -0.057427      0.055981      0.163811
 -----------------------------------------------------------------------------------
    total drift:                                0.004502      0.002246     -0.009204
```

For CO₂ alone:

```
  FREE ENERGIE OF THE ION-ELECTRON SYSTEM (eV)
  ---------------------------------------------------
  free  energy   TOTEN  =       -25.19075556 eV

  energy  without entropy=      -25.19075556  energy(sigma->0) =      -25.19075556
```

So E = −923.3915 − (−897.4867) − (−25.1908) = −0.714 eV, against PET-MAD's −0.949. The largest force on the molecule's atoms is 0.25 eV/Å.

With H₂O, split:

```
       N       E                     dE             d eps       ncg     rms          rms(c)
DAV:   1    -0.913547772409E+03   -0.91355E+03   -0.13362E+01  5792   0.272E+01    0.563E+00
DAV:   2    -0.913650510336E+03   -0.10274E+00   -0.29262E+00  5248   0.229E+01    0.600E+00
DAV:   3    -0.913394588288E+03    0.25592E+00   -0.14615E+00  5696   0.179E+01    0.310E+00
DAV:   4    -0.913424519808E+03   -0.29932E-01   -0.54085E-01  5840   0.722E+00    0.246E+00
DAV:   5    -0.913434911411E+03   -0.10392E-01   -0.22426E-01  5536   0.604E+00    0.139E+00
DAV:   6    -0.913428520725E+03    0.63907E-02   -0.10381E-01  5408   0.442E+00    0.553E-01
DAV:   7    -0.913429098284E+03   -0.57756E-03   -0.51750E-02  5680   0.276E+00    0.263E-01
DAV:   8    -0.913431029366E+03   -0.19311E-02   -0.25578E-02  5904   0.142E+00    0.210E-01
DAV:   9    -0.913431926442E+03   -0.89708E-03   -0.10225E-02  5688   0.841E-01    0.195E-01
DAV:  10    -0.913432347684E+03   -0.42124E-03   -0.48260E-03  5032   0.559E-01    0.168E-01
DAV:  11    -0.913432562439E+03   -0.21475E-03   -0.32941E-03  4824   0.486E-01    0.879E-02
DAV:  12    -0.913432747976E+03   -0.18554E-03   -0.15176E-03  4272   0.428E-01    0.512E-02
DAV:  13    -0.913432798153E+03   -0.50177E-04   -0.77899E-04  3800   0.304E-01
   1 F= -.91343280E+03 E0= -.91343280E+03  d E =-.255380E-23

  FREE ENERGIE OF THE ION-ELECTRON SYSTEM (eV)
  ---------------------------------------------------
  free  energy   TOTEN  =      -913.43279815 eV

  energy  without entropy=     -913.43279815  energy(sigma->0) =     -913.43279815

 dipolmoment           0.000000      0.000000      0.248152 electrons x Angstroem

 POSITION                                       TOTAL-FORCE (eV/Angst)
 -----------------------------------------------------------------------------------
      5.23426      2.96026     19.64042         0.001078      0.101919     -0.040603
      6.96345      1.78951     20.00259        -0.129281      0.023677      0.016894
      1.32373      1.30274      7.76529        -0.110031     -0.007109     -0.020414
      9.17852      3.23368      9.01618        -0.009687     -0.011303     -0.079232
      5.57332      9.91382      9.21541        -0.009647     -0.084081     -0.014989
      8.76669      5.94571     10.21218         0.067379      0.087128     -0.037371
      0.39542      0.84383     10.31066        -0.015331      0.020501     -0.041493
      2.66835      2.49786      9.70372         0.046719      0.014692     -0.029488
      4.44137      0.36385     10.60659        -0.007338      0.041234      0.010678
      7.39450      8.83815     10.77314        -0.030922     -0.043588      0.011034
     10.02020     10.26561     10.88811        -0.017494     -0.021187     -0.006828
      6.93702      1.73051     11.11282        -0.069358      0.033059      0.005772
      2.94710      8.37574     11.48180        -0.038930      0.007392      0.028011
      6.34361      4.64514     10.90940        -0.145899     -0.143000      0.040695
      3.17896      4.31319     11.81938         0.051728     -0.081513     -0.085422
      8.70071      3.85954     11.85246        -0.010555     -0.034731      0.011337
      5.15031     10.00778     11.89652         0.097750      0.084554     -0.105164
      7.86057      6.27460     12.56798        -0.326121     -0.120227      0.094463
      5.03569      7.43909     12.75401         0.106954     -0.048557      0.114609
      8.53249      0.46824     12.84570        -0.206016     -0.035245     -0.436002
      1.73761      6.18541     12.95351         0.042458     -0.055205     -0.099230
      4.40750      1.91682     12.96232        -0.239565     -0.027174     -0.359619
      9.51373      8.74221     13.74559         0.042608      0.274346     -0.316713
      3.48995      9.24793     13.91424        -0.044933      0.021423     -0.020193
      1.58653      3.60897     13.95272         0.212447      0.048598     -0.149022
      3.81166      5.14266     14.21078        -0.200459     -0.067889     -0.028563
      6.03609      3.33756     14.45182        -0.003241     -0.046996     -0.220809
      6.11394      0.69448     14.57585        -0.191744      0.191287     -0.053993
      8.51020      2.21586     15.00427         0.004948      0.059415      0.001821
      8.35402      4.83044     15.03938         0.240645     -0.173639     -0.048457
      1.79717      0.43330     15.24611        -0.040782      0.064880     -0.000981
      7.57425      7.63995     15.44246         0.038726      0.012900      0.101564
      4.66811      7.38970     15.60053         0.228483     -0.138441     -0.182724
     10.12969      6.95468     15.60330        -0.075287      0.071166     -0.119917
      3.99514      2.02329     15.67567         0.276978      0.194478     -0.275424
      9.39088      9.38646     16.33851        -0.135720     -0.342806     -0.195811
      6.56599     10.55095     16.52455        -0.043745      0.103632     -0.104172
      1.06227      3.58010     16.61624         0.294088      0.067169      0.088914
      3.26791      9.29727     16.72404        -0.392026      0.205359     -0.221464
      5.93780      5.02868     16.73286         0.239378      0.231655     -0.526445
      8.38611      0.68662     17.50303         0.069918      0.086761     -0.018565
      2.36125      1.19549     17.70871        -0.136947      0.279758     -0.138895
      3.10066      6.78329     17.76698         0.098306     -0.171118     -0.156119
      5.29745      8.35551     17.99217         0.187839      0.046783      0.030707
      7.13109      6.52264     18.62617         0.006622      0.126197     -0.065190
      7.81003      3.90974     18.37884         0.165068     -0.161049     -0.034565
      1.63829      5.00993     19.31012        -0.035947     -0.157423      0.025889
      9.67392      7.48781     18.79705        -0.065640      0.072552     -0.066464
      2.65022      1.85362     20.28457        -0.103526      0.027883     -0.030151
      9.41422     10.29479     19.06180        -0.037580      0.031232     -0.036313
      3.00906     10.40007     19.51812         0.090764     -0.037216      0.003246
      5.39752      4.58013     19.25984         0.030369      0.003105      0.053482
      7.93115      1.48980     20.03828         0.260440     -0.038704     -0.060529
      6.70664     10.71447     19.51116        -0.009603     -0.040446     -0.104884
      2.68835      7.15866     20.40356        -0.051440      0.026867      0.053998
      4.33759      0.62639     21.87481        -0.072985     -0.007030      0.062166
      5.38428      1.98918     19.79696        -0.012403     -0.112495     -0.028392
      1.16173      2.01169      9.15590         0.100445     -0.098132      0.164935
      6.33234     10.06579     10.57392        -0.048572     -0.032821      0.167330
      8.03392      0.55040     11.30086         0.181375      0.018294      0.132982
      7.89142      5.10689     11.32209         0.129059      0.193687      0.179399
      4.12552      8.75478     12.52972         0.061597     -0.305906     -0.241110
      2.57567      4.84147     13.22150         0.055878      0.225344     -0.083203
      5.17139      1.99177     14.37989         0.200849     -0.146197      0.801481
      9.34550      3.57370     15.17315        -0.458504      0.152400     -0.128416
      9.14337      8.12882     15.23867         0.033827     -0.079105      0.646158
      2.97645      0.74432     16.30026         0.164176     -0.672233      0.200719
      4.10598      7.95333     16.99203        -0.409215      0.227407      0.415018
      6.56684      5.01981     18.24813        -0.108384      0.019330      0.164096
      1.99354      6.61158     19.11742         0.058876      0.032028     -0.009343
      8.07625      0.05879     19.00499        -0.117809      0.003290      0.127125
      4.03338      0.98063     20.38334         0.179683      0.002934     -0.066231
      4.72783      2.76458     10.73901        -0.043054      0.005113      0.014824
      9.48495      7.88283     11.50954        -0.024044     -0.037546      0.006419
      6.16483      5.86573     14.37372         0.137501      0.158141      0.912709
     11.05452     10.88683     15.20511         0.181786     -0.144844     -0.028875
      7.65235      8.84319     18.12854        -0.060112     -0.062657      0.264741
      0.83821      2.85987     18.88410        -0.096869      0.088042      0.164570
 -----------------------------------------------------------------------------------
    total drift:                               -0.008973      0.011982     -0.017623
```

So E = −913.4328 − (−897.4867) − (−15.0644) = −0.882 eV, against PET-MAD's −1.001. Both include the face's own change, which gains 0.062 eV in PET-MAD. Without that, DFT's value is −0.820 eV. The largest force on the molecule's atoms is 0.13 eV/Å.

### Result

| Molecule | PET-MAD (eV) | DFT at that geometry, where checked (eV) | Closest contacts (Å) |
| --- | --- | --- | --- |
| NH₃ | −1.47 or lower | −1.38 | H–O 2.06, N–La 2.65 |
| H₂O | −1.33 | −1.21 | H–O 1.78, O–La 2.50 |
| CO₂ | −0.95 | −0.71 | O–La 2.73, C–O 3.09 |
| H₂O, split | −0.94 | −0.82 | H–O 1.01, O–Cr 1.78 |
| CO | −0.63 |  | C–La 2.98, O–O 3.23 |

DFT differs from PET-MAD by +0.09, +0.12, +0.24 and +0.12 eV. The largest in size, 0.24 eV, is taken as PET-MAD's error bar for the molecules that were checked.

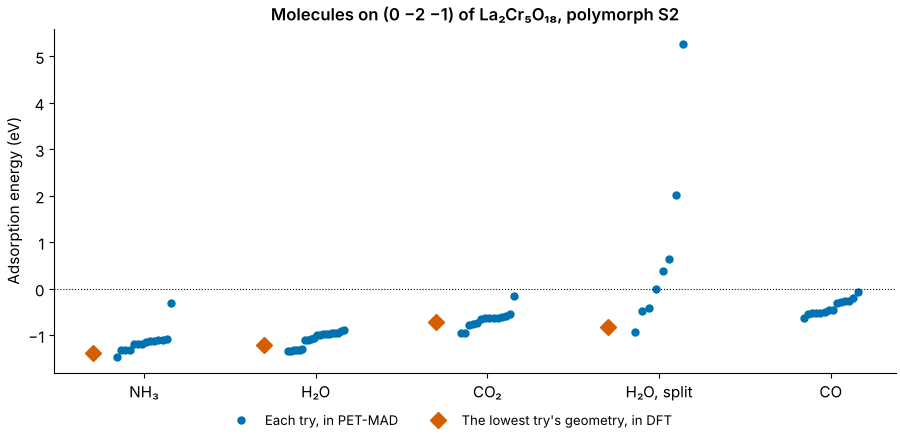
The adsorption energy at the end of each try that counts. Below zero the molecule is bound.

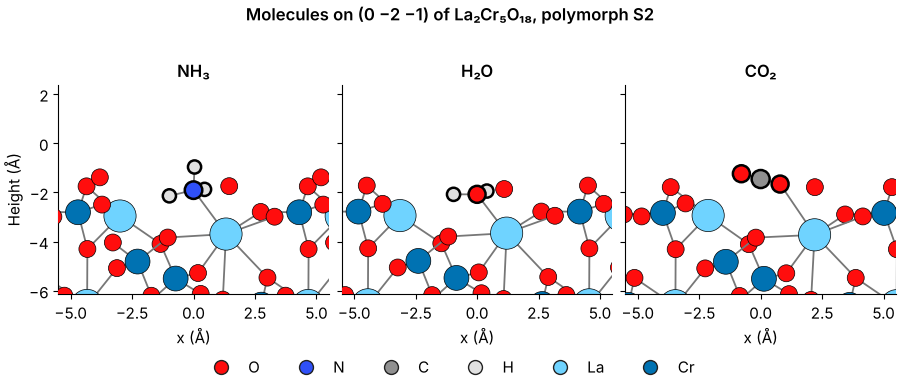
The geometries of the most strongly bound molecules in PET-MAD, seen along y, with a slice of the slab 7.2 Å deep. The molecule's atoms have heavy outlines and are drawn in front, and heights are from the face's outermost atom, which can lie outside the slice.

### Limits

These are static energies at 0 K for one molecule in each cell, with no zero-point energy or entropy. No barrier to splitting was calculated, and a search from random starts can miss the lowest site. Molecules with a spin, such as O₂, were left out, as PET-MAD has none. CO₂ was only started straight, and its lowest try stayed nearly so. Bent and bonded to the face, it might bind far more strongly. The lowest try of NH₃ hadn't finished relaxing, so its energy is an upper bound in PET-MAD. Under H₂O, split, an atom of the face moves 3.2 Å.
